# Simulated properties of K3TaNbRuO9, polymorph F1 (part 3 of 4)

The nominal charges in K3TaNbRuO9 are K +1, Ta +5, Nb +5, Ru +5 and O -2. A structure search gave the polymorphs and their orderings their names. “The learned potential” is the interatomic potential of that search. Our DFT code, like VASP, is a plane-wave DFT code. These logs supplement a report on the compound, whose other calculations supply the inputs that aren't derived here.

S67, an ordering of polymorph F1, as relaxed in r²SCAN+rVV10 with no U, in fractional coordinates:
P1; a 8.832, b 8.852, c 11.170, α 108.4, β 108.5, γ 101.5
K 0.166 0.996 0.914
K 0.500 0.998 0.750
K 0.998 0.498 0.251
K 0.334 0.497 0.083
K 0.336 0.500 0.585
K 0.169 0.999 0.419
K 0.666 0.497 0.913
K 0.996 0.500 0.747
K 0.502 0.001 0.251
K 0.831 0.999 0.081
K 0.833 0.997 0.584
K 0.670 0.500 0.421
Ta 0.252 0.246 0.249
Ta 0.083 0.746 0.082
Ta 0.913 0.245 0.915
Ta 0.750 0.744 0.250
Nb 0.417 0.746 0.914
Nb 0.252 0.242 0.751
Nb 0.417 0.746 0.419
Nb 0.917 0.246 0.418
Ru 0.082 0.746 0.583
Ru 0.750 0.747 0.750
Ru 0.584 0.247 0.084
Ru 0.582 0.246 0.582
O 0.999 0.499 0.999
O 0.582 0.752 0.335
O 0.084 0.251 0.083
O 0.167 0.000 0.665
O 0.748 0.250 0.000
O 0.418 0.251 0.918
O 0.665 0.499 0.166
O 0.586 0.752 0.832
O 0.584 0.752 0.585
O 0.832 0.998 0.832
O 0.247 0.751 0.502
O 0.249 0.751 0.250
O 0.001 0.505 0.501
O 0.916 0.751 0.166
O 0.248 0.752 0.747
O 0.334 0.503 0.335
O 0.918 0.754 0.667
O 0.918 0.751 0.418
O 0.502 0.007 0.001
O 0.083 0.252 0.333
O 0.584 0.752 0.084
O 0.669 0.506 0.667
O 0.251 0.752 0.999
O 0.915 0.750 0.915
O 0.167 0.000 0.167
O 0.083 0.250 0.832
O 0.083 0.252 0.583
O 0.334 0.503 0.833
O 0.747 0.251 0.501
O 0.747 0.251 0.247
O 0.501 0.007 0.503
O 0.418 0.251 0.166
O 0.747 0.251 0.748
O 0.833 0.001 0.334
O 0.419 0.252 0.666
O 0.419 0.252 0.419
K has 12 O at 2.74–2.85 Å; Ta has 6 O at 1.94–2.04 Å; Nb has 6 O at 1.92–2.07 Å; Ru has 6 O at 1.89–2.06 Å.
By those neighbours, the K polyhedra share corners and faces with one another and form a three-dimensional network; the Ta polyhedra share corners with one another and form chains; the Nb polyhedra share corners with one another and form isolated groups; the Ru polyhedra share corners with one another and form isolated groups. All the bonds between cations and anions together form a three-dimensional network.

F1-11, an ordering of polymorph F1, as relaxed in r²SCAN+rVV10 with no U, in fractional coordinates:
P1; a 8.826, b 8.857, c 8.857, α 66.4, β 66.3, γ 66.5
K 0.999 0.001 0.003
K 0.109 0.784 0.445
K 0.217 0.558 0.895
K 0.326 0.334 0.336
K 0.440 0.114 0.781
K 0.551 0.893 0.226
K 0.664 0.672 0.667
K 0.779 0.447 0.115
K 0.892 0.225 0.553
Ta 0.052 0.394 0.721
Ta 0.383 0.730 0.055
Ta 0.605 0.283 0.946
Nb 0.716 0.066 0.390
Nb 0.832 0.839 0.833
Nb 0.495 0.513 0.501
Ru 0.940 0.618 0.279
Ru 0.162 0.173 0.166
Ru 0.274 0.951 0.612
O 0.945 0.110 0.281
O 0.835 0.826 0.337
O 0.666 0.165 0.170
O 0.057 0.889 0.726
O 0.946 0.608 0.783
O 0.779 0.941 0.617
O 0.163 0.666 0.172
O 0.057 0.381 0.228
O 0.890 0.718 0.065
O 0.279 0.443 0.615
O 0.168 0.164 0.670
O 0.999 0.500 0.504
O 0.385 0.222 0.061
O 0.275 0.947 0.115
O 0.111 0.275 0.951
O 0.498 0.999 0.504
O 0.387 0.724 0.560
O 0.223 0.051 0.397
O 0.610 0.777 0.949
O 0.498 0.502 0.003
O 0.331 0.836 0.834
O 0.724 0.556 0.391
O 0.612 0.276 0.447
O 0.443 0.612 0.280
O 0.832 0.332 0.839
O 0.722 0.054 0.894
O 0.556 0.387 0.725
K has 12 O at 2.72–2.86 Å; Ta has 6 O at 1.93–2.06 Å; Nb has 6 O at 1.89–2.11 Å; Ru has 6 O at 1.87–2.08 Å.
By those neighbours, the K polyhedra share corners and faces with one another and form a three-dimensional network; the Ta polyhedra share corners with one another and form isolated groups; the Nb polyhedra share corners with one another and form isolated groups; the Ru polyhedra share corners with one another and form isolated groups. All the bonds between cations and anions together form a three-dimensional network.

A calculation below may use another cell or other axes, or relax the structure again.

## Thermal expansion and heat capacity of polymorph F1

The phonons here are calculated in the learned interatomic potential that was used for the structure search.

A harmonic crystal doesn't expand. A real one does because its frequencies change with strain, so that straining it can lower the phonons' free energy at the cost of some elastic energy. Two routes are taken. The first expands to first order about the static structure, which gives every direction. The second finds the least of the free energy over several volumes, which also gives the bulk modulus against temperature, but it keeps the static shape of the cell at each volume. Neither includes the change of frequency that the phonons' own amplitudes bring.

Polymorph F1 is an ensemble of orderings. The values are for ordering S67 (P1, 60 atoms) and ordering F1-11 (P1, 45 atoms), which stand for 50% and 50% of its weight at 300 K, each for itself and for any uncalculated orderings that are assigned to it. Its values are their averages with those weights, scaled to add up to one, at every temperature, and a spread is their weighted standard deviation. Each is a periodic ordering, so disorder within a crystal isn't included.

### Ordering S67

The ordering (P1, 60 atoms) was taken from DFT and relaxed again in the learned potential, since phonons need a structure at rest in the forces that are used. Its volume went from 12.356 to 12.242 Å³ per atom, a change of −0.9%, and the furthest that an atom moved within the cell was 0.063 Å. The conventional cell is then a = 8.802, b = 8.821 and c = 11.141 Å, with α = 108.5°, β = 108.3° and γ = 101.6°.

The force constants come from moving each of the 60 atoms of the primitive cell by ±0.02 Å along three axes, in a supercell of 3240 atoms whose shortest repeat is 36.1 Å. On a mesh of 6×6×6 wave vectors, which avoids Γ, the frequencies reach 27.92 THz and average 9.95 THz. The lowest is 0.60 THz, so none is imaginary.

The mesh's modes are spread as follows, per atom of the crystal. Each mode is divided among the elements by their shares of its kinetic energy.

| Frequency (THz) | All | O | K | Nb | Ru | Ta |
| --- | --- | --- | --- | --- | --- | --- |
| 0.00 to 0.93 | 0.0011 | 0.0002 | 0.0002 | 0.0002 | 0.0002 | 0.0003 |
| 0.93 to 1.86 | 0.0375 | 0.0016 | 0.0024 | 0.0084 | 0.0041 | 0.0209 |
| 1.86 to 2.79 | 0.0647 | 0.0034 | 0.0046 | 0.0143 | 0.0075 | 0.0349 |
| 2.79 to 3.72 | 0.0898 | 0.0081 | 0.0134 | 0.0245 | 0.0108 | 0.0330 |
| 3.72 to 4.65 | 0.1128 | 0.0197 | 0.0461 | 0.0160 | 0.0140 | 0.0170 |
| 4.65 to 5.58 | 0.4340 | 0.0691 | 0.3030 | 0.0218 | 0.0182 | 0.0219 |
| 5.58 to 6.51 | 0.2924 | 0.0981 | 0.1462 | 0.0128 | 0.0227 | 0.0127 |
| 6.51 to 7.44 | 0.2670 | 0.1431 | 0.0604 | 0.0206 | 0.0231 | 0.0197 |
| 7.44 to 8.38 | 0.1878 | 0.1203 | 0.0146 | 0.0226 | 0.0153 | 0.0150 |
| 8.38 to 9.31 | 0.1318 | 0.0955 | 0.0037 | 0.0140 | 0.0105 | 0.0082 |
| 9.31 to 10.24 | 0.2181 | 0.1669 | 0.0028 | 0.0178 | 0.0238 | 0.0067 |
| 10.24 to 11.17 | 0.1253 | 0.1076 | 0.0007 | 0.0039 | 0.0117 | 0.0014 |
| 11.17 to 12.10 | 0.1350 | 0.1205 | 0.0004 | 0.0040 | 0.0081 | 0.0020 |
| 12.10 to 13.03 | 0.1340 | 0.1209 | 0.0004 | 0.0036 | 0.0075 | 0.0016 |
| 13.03 to 13.96 | 0.1560 | 0.1362 | 0.0005 | 0.0052 | 0.0113 | 0.0027 |
| 13.96 to 14.89 | 0.0506 | 0.0445 | 0.0001 | 0.0019 | 0.0037 | 0.0004 |
| 14.89 to 15.82 | 0.1198 | 0.1146 | 0.0001 | 0.0021 | 0.0026 | 0.0003 |
| 15.82 to 16.75 | 0.1298 | 0.1260 | 0.0001 | 0.0019 | 0.0016 | 0.0002 |
| 16.75 to 17.68 | 0.1102 | 0.1065 | 0.0001 | 0.0023 | 0.0010 | 0.0002 |
| 17.68 to 18.61 | 0.0040 | 0.0039 | 0.0000 | 0.0001 | 0.0001 | 0.0000 |
| 18.61 to 19.54 | 0.0023 | 0.0022 | 0.0000 | 0.0000 | 0.0000 | 0.0000 |
| 19.54 to 20.47 | 0.0128 | 0.0125 | 0.0000 | 0.0001 | 0.0002 | 0.0000 |
| 20.47 to 21.40 | 0.0184 | 0.0180 | 0.0000 | 0.0001 | 0.0002 | 0.0001 |
| 21.40 to 22.33 | 0.0150 | 0.0146 | 0.0000 | 0.0002 | 0.0001 | 0.0000 |
| 22.33 to 23.27 | 0.0165 | 0.0160 | 0.0000 | 0.0003 | 0.0001 | 0.0001 |
| 23.27 to 24.20 | 0.0002 | 0.0002 | 0.0000 | 0.0000 | 0.0000 | 0.0000 |
| 24.20 to 25.13 | 0.0073 | 0.0070 | 0.0000 | 0.0001 | 0.0001 | 0.0001 |
| 25.13 to 26.06 | 0.0491 | 0.0476 | 0.0001 | 0.0004 | 0.0008 | 0.0003 |
| 26.06 to 26.99 | 0.0451 | 0.0440 | 0.0001 | 0.0004 | 0.0004 | 0.0002 |
| 26.99 to 27.92 | 0.0319 | 0.0314 | 0.0000 | 0.0002 | 0.0002 | 0.0001 |

#### Heat capacity and entropy

With x = hν/kT, a mode adds k·x²eˣ/(eˣ − 1)² to the heat capacity, k[x/(eˣ − 1) − ln(1 − e⁻ˣ)] to the entropy, and hν/2 + kT ln(1 − e⁻ˣ) to the free energy. These are averaged over the mesh, and given per atom. The mean square frequency is 130.92 THz², which corresponds to a Debye temperature of (h/k)·√(5⟨ν²⟩/3) = 709 K.

| T (K) | Free energy (meV) | Energy (meV) | Entropy (k) | Cv (k) | Cv (J/(g K)) |
| --- | --- | --- | --- | --- | --- |
| 0 | 61.75 | 61.75 | 0.0000 | 0.0000 | 0.0000 |
| 30 | 61.73 | 61.80 | 0.0273 | 0.0779 | 0.0153 |
| 40 | 61.69 | 61.90 | 0.0607 | 0.1646 | 0.0323 |
| 50 | 61.62 | 62.09 | 0.1097 | 0.2836 | 0.0556 |
| 75 | 61.20 | 63.08 | 0.2914 | 0.6428 | 0.1260 |
| 100 | 60.33 | 64.85 | 0.5254 | 0.9951 | 0.1951 |
| 125 | 58.92 | 67.34 | 0.7813 | 1.3017 | 0.2552 |
| 150 | 56.96 | 70.43 | 1.0421 | 1.5585 | 0.3055 |
| 200 | 51.37 | 78.03 | 1.5470 | 1.9451 | 0.3813 |
| 250 | 43.69 | 87.01 | 2.0111 | 2.2078 | 0.4328 |
| 300 | 34.10 | 96.94 | 2.4307 | 2.3896 | 0.4684 |
| 350 | 22.80 | 107.53 | 2.8093 | 2.5186 | 0.4937 |
| 400 | 9.94 | 118.59 | 3.1520 | 2.6125 | 0.5121 |
| 450 | −4.32 | 130.01 | 3.4640 | 2.6824 | 0.5258 |
| 500 | −19.87 | 141.68 | 3.7495 | 2.7356 | 0.5363 |
| 600 | −54.41 | 165.60 | 4.2553 | 2.8094 | 0.5507 |
| 700 | −93.01 | 190.03 | 4.6921 | 2.8566 | 0.5600 |
| 800 | −135.13 | 214.79 | 5.0758 | 2.8885 | 0.5662 |
| 900 | −180.37 | 239.78 | 5.4174 | 2.9109 | 0.5706 |
| 1000 | −228.40 | 264.94 | 5.7250 | 2.9272 | 0.5738 |

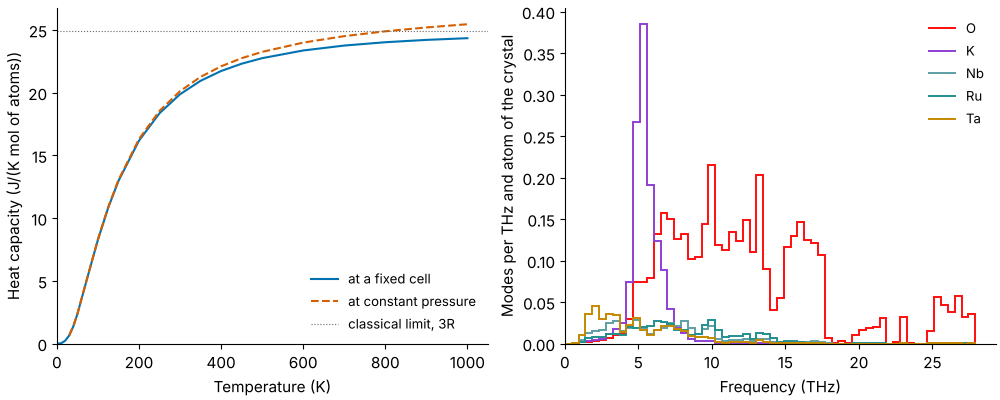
The lattice's heat capacity in ordering S67 (left), and the density of the phonons from which it comes, divided among the elements by their shares of each mode's kinetic energy (right).

#### Stiffness

The cell was strained by ±0.6% in each of the six Voigt directions, with shears as engineering strains, and its atoms were relaxed each time. x, y and z are the Cartesian axes in which the conventional cell's unit vectors are a = (1.000, 0.000, 0.000), b = (−0.201, 0.980, 0.000), c = (−0.314, −0.388, 0.867). Stresses are in GPa, and positive in tension.

| Strain | xx | yy | zz | yz | xz | xy | Energy (meV/atom) | Largest shift (Å) |
| --- | --- | --- | --- | --- | --- | --- | --- | --- |
| +xx | 1.852 | 0.550 | 0.566 | −0.003 | −0.040 | 0.018 | 0.471 | 0.046 |
| −xx | −2.341 | −0.520 | −0.667 | 0.079 | 0.222 | −0.102 | 0.533 | 0.007 |
| +yy | 0.493 | 1.334 | 0.457 | −0.182 | 0.024 | −0.008 | 0.312 | 0.034 |
| −yy | −0.537 | −1.669 | −0.553 | 0.075 | −0.033 | 0.004 | 0.358 | 0.035 |
| +zz | 0.591 | 0.499 | 1.817 | −0.025 | −0.013 | 0.009 | 0.431 | 0.032 |
| −zz | −0.665 | −0.500 | −2.029 | 0.135 | −0.088 | 0.035 | 0.462 | 0.019 |
| +yz | −0.079 | −0.182 | −0.140 | 0.595 | −0.023 | 0.009 | 0.138 | 0.017 |
| −yz | 0.044 | 0.148 | 0.041 | −0.563 | −0.024 | 0.011 | 0.132 | 0.029 |
| +xz | −0.233 | 0.038 | 0.016 | 0.021 | 0.773 | −0.063 | 0.181 | 0.020 |
| −xz | 0.137 | −0.007 | −0.092 | 0.033 | −0.776 | 0.075 | 0.182 | 0.017 |
| +xy | 0.089 | −0.014 | −0.033 | 0.007 | −0.077 | 0.660 | 0.153 | 0.006 |
| −xy | −0.103 | 0.002 | 0.016 | 0.000 | 0.071 | −0.657 | 0.152 | 0.008 |

Each column of the stiffness is the difference between two such stresses over 0.012. So C₁₁ = (1.852 − (−2.341))/0.012 = 349.4 GPa. Making the matrix symmetric and giving it the relaxed structure's symmetry changes no entry by more than 4.5 GPa.

| C (GPa) | xx | yy | zz | yz | xz | xy |
| --- | --- | --- | --- | --- | --- | --- |
| xx | 349.4 | 87.5 | 103.7 | −8.6 | −26.3 | 13.0 |
| yy | 87.5 | 250.3 | 83.7 | −24.5 | 4.3 | −1.1 |
| zz | 103.7 | 83.7 | 320.5 | −14.2 | 7.6 | −3.1 |
| yz | −8.6 | −24.5 | −14.2 | 96.5 | −0.5 | 0.2 |
| xz | −26.3 | 4.3 | 7.6 | −0.5 | 129.0 | −11.9 |
| xy | 13.0 | −1.1 | −3.1 | 0.2 | −11.9 | 109.7 |

Its least eigenvalue is 92.5 GPa, so it resists every strain. Its inverse is the compliance S, and one over the sum of S's upper left nine entries is the static bulk modulus under even pressure, 156.0 GPa.

#### Grüneisen parameters

The force constants were calculated again in each of the twelve strained cells. A mode with eigenvector e and angular frequency ω then has γᵢ = −⟨e|∂D/∂εᵢ|e⟩/(2ω²) = −∂ln ω/∂εᵢ, where D is the dynamical matrix, and its volume parameter is the mean of γ along x, y and z. The optical modes at Γ are these. Modes within 0.005 THz share their mean. No separate long-range electric term is added to the phonons, so the splitting of longitudinal from transverse optical modes is missing at Γ and rough near it.

| Mode | THz | Mostly | γ xx | γ yy | γ zz | γ volume |
| --- | --- | --- | --- | --- | --- | --- |
| 4 | 1.46 | Ta 56% | 24.29 | −20.46 | 11.73 | 5.19 |
| 5 | 1.51 | Ta 52% | 18.33 | −16.55 | 9.67 | 3.82 |
| 6 | 1.97 | Ta 74% | 6.96 | −4.40 | 24.06 | 8.87 |
| 7 | 2.15 | Ta 59% | 5.06 | −26.47 | −5.64 | −9.02 |
| 8 | 2.33 | O 40% | 39.65 | −21.51 | 8.05 | 8.73 |
| 9 | 2.76 | Nb 44% | −1.53 | −0.55 | −1.92 | −1.33 |
| 10 | 3.22 | Ta 39% | 2.47 | −16.70 | 0.07 | −4.72 |
| 11 | 3.58 | Ta 59% | 6.79 | −4.71 | 0.37 | 0.82 |
| 12 | 3.75 | Ta 50% | −0.39 | 1.61 | 0.75 | 0.66 |
| 13 | 3.84 | Nb 45% | 0.21 | −3.41 | −2.22 | −1.81 |
| 14 | 4.00 | Nb 36% | 3.07 | −0.87 | −0.55 | 0.55 |
| 15 | 4.15 | Nb 38% | −0.99 | −5.06 | −4.59 | −3.55 |
| 16 | 4.35 | K 49% | 1.50 | 0.48 | 1.64 | 1.20 |
| 17 | 4.50 | K 47% | 1.08 | 0.78 | 1.66 | 1.17 |
| 18 | 4.53 | K 56% | 0.92 | 3.54 | 2.74 | 2.40 |
| 19 | 4.60 | K 52% | 1.76 | 0.54 | 1.27 | 1.19 |
| 20 | 4.66 | K 59% | 1.27 | 1.45 | 2.29 | 1.67 |
| 21 | 4.71 | K 57% | 1.31 | 1.65 | 1.64 | 1.54 |
| 22 | 4.82 | O 50% | −0.42 | 2.18 | 1.37 | 1.04 |
| 23 | 4.90 | K 67% | 1.66 | 1.64 | 2.49 | 1.93 |
| 24 | 4.93 | K 58% | 1.41 | 1.84 | 0.91 | 1.39 |
| 25 | 4.94 | K 69% | 1.56 | 2.45 | 1.94 | 1.98 |
| 26 | 4.95 | K 47% | 1.83 | 1.50 | 1.12 | 1.48 |
| 27 | 5.01 | K 73% | 1.92 | 0.92 | 1.54 | 1.46 |
| 28 | 5.03 | K 73% | 1.90 | 1.70 | 1.97 | 1.86 |
| 29 | 5.05 | K 72% | 0.82 | 1.83 | 1.63 | 1.43 |
| 30 | 5.07 | K 71% | 1.17 | 1.59 | 1.47 | 1.41 |
| 31 | 5.09 | K 82% | 1.51 | 1.54 | 1.52 | 1.52 |
| 32 | 5.12 | K 72% | 1.40 | 1.17 | 1.40 | 1.33 |
| 33 | 5.15 | K 75% | 1.72 | 1.71 | 1.73 | 1.72 |
| 34 | 5.20 | K 82% | 1.74 | 1.73 | 1.63 | 1.70 |
| 35 | 5.23 | K 80% | 2.21 | 1.33 | 1.13 | 1.56 |
| 36 | 5.28 | K 84% | 1.41 | 1.50 | 2.04 | 1.65 |
| 37 | 5.29 | K 83% | 1.92 | 1.78 | 0.82 | 1.51 |
| 38 | 5.29 | K 88% | 1.72 | 1.09 | 2.15 | 1.65 |
| 39 | 5.31 | K 70% | 1.44 | 1.96 | 1.17 | 1.52 |
| 40 | 5.33 | K 73% | 1.59 | 1.53 | 0.91 | 1.34 |
| 41 | 5.34 | K 85% | 1.45 | 1.50 | 2.42 | 1.79 |
| 42 | 5.40 | K 79% | 1.59 | −0.14 | 1.17 | 0.88 |
| 43 | 5.47 | K 85% | 1.55 | 1.78 | 1.59 | 1.64 |
| 44 | 5.54 | K 78% | 2.16 | −0.31 | 1.00 | 0.95 |
| 45 | 5.62 | K 85% | 2.15 | 2.08 | 1.13 | 1.79 |
| 46 | 5.72 | K 71% | 2.08 | 1.17 | 0.80 | 1.35 |
| 47 | 5.84 | K 70% | 1.65 | 2.62 | 1.12 | 1.79 |
| 48 | 5.87 | K 56% | 3.18 | 1.47 | 0.77 | 1.81 |
| 49 | 5.94 | K 73% | 1.19 | 1.70 | 2.02 | 1.64 |
| 50 | 6.00 | K 60% | 1.78 | 1.84 | 2.60 | 2.07 |
| 51 | 6.00 | K 60% | 1.78 | 1.84 | 2.60 | 2.07 |
| 52 | 6.04 | K 61% | 1.58 | 1.83 | 1.22 | 1.54 |
| 53 | 6.07 | K 62% | 1.76 | 1.64 | 1.62 | 1.67 |
| 54 | 6.12 | O 50% | 1.81 | 1.05 | 0.68 | 1.18 |
| 55 | 6.16 | K 55% | 2.01 | 0.99 | 1.06 | 1.35 |
| 56 | 6.17 | K 49% | 1.30 | 0.63 | 2.16 | 1.36 |
| 57 | 6.20 | O 50% | 0.67 | 0.80 | 1.70 | 1.06 |
| 58 | 6.23 | O 44% | 0.96 | 0.98 | 1.82 | 1.25 |
| 59 | 6.26 | O 48% | 1.94 | 0.69 | 1.56 | 1.40 |
| 60 | 6.29 | O 72% | 0.13 | 1.36 | −0.24 | 0.42 |
| 61 | 6.33 | O 75% | 0.38 | 0.04 | 1.04 | 0.48 |
| 62 | 6.35 | O 67% | 0.38 | 1.00 | 0.77 | 0.71 |
| 63 | 6.41 | O 61% | 0.59 | 0.49 | 0.55 | 0.55 |
| 64 | 6.46 | O 52% | 0.50 | 0.35 | 0.40 | 0.42 |
| 65 | 6.48 | O 79% | 0.52 | −0.05 | −0.75 | −0.09 |
| 66 | 6.53 | O 73% | −0.41 | 1.37 | 0.29 | 0.42 |
| 67 | 6.59 | O 57% | 0.96 | 1.12 | 1.19 | 1.09 |
| 68 | 6.72 | O 63% | 1.54 | −1.19 | 0.32 | 0.22 |
| 69 | 6.74 | O 55% | 0.99 | 0.80 | 1.92 | 1.24 |
| 70 | 6.82 | O 48% | 2.39 | 0.02 | 0.70 | 1.04 |
| 71 | 6.84 | O 45% | 1.14 | 0.69 | 0.83 | 0.89 |
| 72 | 6.87 | O 52% | 0.56 | −0.03 | 0.31 | 0.28 |
| 73 | 6.91 | O 48% | 1.03 | 0.79 | 1.61 | 1.14 |
| 74 | 6.97 | O 53% | 1.12 | 1.17 | 0.85 | 1.05 |
| 75 | 7.09 | O 67% | 1.30 | −0.20 | 0.05 | 0.39 |
| 76 | 7.14 | O 43% | 1.50 | 2.92 | 1.62 | 2.01 |
| 77 | 7.20 | O 47% | 1.89 | 1.27 | 1.67 | 1.61 |
| 78 | 7.31 | O 63% | 0.50 | 1.04 | 1.14 | 0.89 |
| 79 | 7.34 | O 55% | 0.69 | 0.15 | 1.77 | 0.87 |
| 80 | 7.40 | O 59% | 0.48 | 0.49 | 1.75 | 0.91 |
| 81 | 7.48 | O 53% | 1.83 | 0.73 | 0.15 | 0.90 |
| 82 | 7.62 | O 59% | 2.59 | −0.04 | 0.87 | 1.14 |
| 83 | 7.65 | O 64% | 0.21 | 0.48 | 0.68 | 0.46 |
| 84 | 7.74 | O 70% | 0.63 | −0.75 | 0.80 | 0.23 |
| 85 | 7.79 | O 77% | 0.50 | −1.42 | 0.76 | −0.05 |
| 86 | 7.91 | O 86% | 0.67 | 0.08 | 0.76 | 0.50 |
| 87 | 8.11 | O 34% | 1.51 | 2.11 | 1.15 | 1.59 |
| 88 | 8.23 | O 82% | 0.79 | 0.42 | 0.56 | 0.59 |
| 89 | 8.27 | O 53% | 1.72 | −1.54 | 1.91 | 0.70 |
| 90 | 8.37 | O 50% | 1.71 | −0.43 | 0.99 | 0.76 |
| 91 | 8.46 | O 48% | 0.99 | 1.22 | 1.37 | 1.19 |
| 92 | 8.53 | O 42% | 2.67 | 0.43 | 1.67 | 1.59 |
| 93 | 8.61 | O 45% | 0.77 | 2.32 | 1.00 | 1.36 |
| 94 | 8.76 | O 46% | 0.58 | 0.31 | 1.21 | 0.70 |
| 95 | 8.88 | O 43% | 0.77 | 0.68 | 2.26 | 1.23 |
| 96 | 8.91 | O 52% | 0.71 | 0.33 | 1.43 | 0.83 |
| 97 | 9.20 | O 52% | 1.23 | 1.05 | 1.40 | 1.23 |
| 98 | 9.29 | O 64% | 0.79 | 0.63 | 1.43 | 0.95 |
| 99 | 9.44 | O 74% | 1.01 | 0.38 | 0.70 | 0.70 |
| 100 | 9.46 | O 90% | 0.92 | 0.79 | 0.50 | 0.74 |
| 101 | 9.50 | O 63% | 0.66 | 0.65 | 0.63 | 0.65 |
| 102 | 9.66 | O 60% | 0.70 | 0.91 | 1.24 | 0.95 |
| 103 | 9.78 | O 71% | 0.94 | 1.32 | 0.90 | 1.05 |
| 104 | 9.81 | O 86% | 0.64 | 1.39 | 1.03 | 1.02 |
| 105 | 9.95 | O 79% | 1.09 | 1.65 | 1.07 | 1.27 |
| 106 | 9.99 | O 77% | 0.79 | 1.19 | 1.44 | 1.14 |
| 107 | 10.01 | O 82% | 0.52 | 0.90 | 0.79 | 0.74 |
| 108 | 10.08 | O 90% | 0.70 | 1.20 | 0.48 | 0.79 |
| 109 | 10.10 | O 94% | 0.46 | 0.77 | 0.37 | 0.53 |
| 110 | 10.11 | O 97% | 0.53 | 0.70 | 0.29 | 0.51 |
| 111 | 10.15 | O 90% | 0.64 | 0.88 | 0.69 | 0.74 |
| 112 | 10.21 | O 89% | 0.76 | 0.94 | 0.68 | 0.79 |
| 113 | 10.28 | O 96% | 0.36 | −0.10 | 0.53 | 0.26 |
| 114 | 10.29 | O 87% | 0.69 | 0.73 | 1.06 | 0.83 |
| 115 | 10.36 | O 86% | 0.88 | 0.46 | 0.71 | 0.69 |
| 116 | 10.54 | O 93% | 0.51 | 0.62 | 0.79 | 0.64 |
| 117 | 11.13 | O 98% | 0.55 | 0.47 | 0.84 | 0.62 |
| 118 | 11.22 | O 90% | 0.66 | 0.77 | 0.88 | 0.77 |
| 119 | 11.41 | O 95% | 0.66 | 0.61 | 0.96 | 0.74 |
| 120 | 11.54 | O 93% | 0.47 | 1.07 | 0.37 | 0.64 |
| 121 | 11.60 | O 95% | 0.61 | 0.86 | 0.80 | 0.76 |
| 122 | 11.71 | O 91% | 0.63 | 0.48 | 0.89 | 0.67 |
| 123 | 11.81 | O 93% | 0.71 | 0.94 | 0.82 | 0.83 |
| 124 | 11.83 | O 87% | 0.51 | 1.26 | 0.74 | 0.84 |
| 125 | 11.89 | O 88% | 1.14 | 1.09 | 0.75 | 0.99 |
| 126 | 12.04 | O 89% | 0.82 | 2.01 | 0.82 | 1.22 |
| 127 | 12.09 | O 88% | 0.82 | 0.90 | 0.56 | 0.76 |
| 128 | 12.19 | O 93% | 0.74 | 0.95 | 0.87 | 0.85 |
| 129 | 12.25 | O 85% | 1.06 | 1.23 | 0.69 | 0.99 |
| 130 | 12.33 | O 89% | 1.04 | 0.82 | 0.74 | 0.87 |
| 131 | 12.47 | O 86% | 0.92 | 0.91 | 0.80 | 0.88 |
| 132 | 12.56 | O 95% | 0.60 | 0.95 | 0.66 | 0.74 |
| 133 | 12.61 | O 93% | 0.73 | 0.81 | 0.85 | 0.80 |
| 134 | 12.99 | O 92% | 0.70 | 0.91 | 1.07 | 0.89 |
| 135 | 13.10 | O 91% | 0.83 | 1.16 | 1.07 | 1.02 |
| 136 | 13.18 | O 90% | 0.76 | 0.55 | 1.40 | 0.90 |
| 137 | 13.22 | O 90% | 0.73 | 0.76 | 1.09 | 0.86 |
| 138 | 13.35 | O 91% | 0.54 | 0.80 | 0.68 | 0.67 |
| 139 | 13.40 | O 98% | 0.68 | 1.04 | 0.58 | 0.77 |
| 140 | 13.44 | O 83% | 1.30 | 1.25 | 1.10 | 1.22 |
| 141 | 13.54 | O 88% | 0.47 | 0.79 | 0.71 | 0.66 |
| 142 | 13.62 | O 82% | 0.88 | 1.62 | 0.91 | 1.14 |
| 143 | 13.77 | O 84% | 1.52 | 1.43 | 1.73 | 1.56 |
| 144 | 13.92 | O 76% | 1.26 | 0.95 | 0.88 | 1.03 |
| 145 | 14.02 | O 83% | 1.43 | 1.67 | 1.74 | 1.61 |
| 146 | 14.78 | O 94% | 3.40 | 0.54 | 1.79 | 1.91 |
| 147 | 14.98 | O 95% | 1.82 | 1.64 | 3.11 | 2.19 |
| 148 | 15.15 | O 97% | 1.35 | 1.64 | 1.58 | 1.52 |
| 149 | 15.20 | O 96% | 2.90 | 0.12 | 1.85 | 1.62 |
| 150 | 15.26 | O 93% | 2.73 | 1.01 | 1.88 | 1.87 |
| 151 | 15.38 | O 97% | 1.09 | 1.33 | 1.27 | 1.23 |
| 152 | 15.56 | O 96% | 1.84 | −0.86 | 2.05 | 1.01 |
| 153 | 15.74 | O 96% | 3.10 | 0.33 | 1.52 | 1.65 |
| 154 | 15.83 | O 92% | 2.02 | −2.53 | 0.94 | 0.14 |
| 155 | 15.90 | O 98% | 2.31 | 0.09 | 1.20 | 1.20 |
| 156 | 15.96 | O 96% | 2.54 | −1.18 | 1.56 | 0.97 |
| 157 | 16.17 | O 98% | 1.78 | −0.76 | 1.70 | 0.91 |
| 158 | 16.23 | O 99% | 2.46 | 0.50 | 2.04 | 1.67 |
| 159 | 16.25 | O 99% | 1.30 | −0.91 | 1.14 | 0.51 |
| 160 | 16.44 | O 98% | 2.15 | −1.09 | 1.36 | 0.81 |
| 161 | 16.54 | O 95% | 1.87 | −2.88 | 1.01 | 0.00 |
| 162 | 16.61 | O 98% | 1.79 | −1.98 | 0.68 | 0.16 |
| 163 | 16.83 | O 96% | 2.26 | −1.76 | 0.70 | 0.40 |
| 164 | 17.00 | O 96% | 1.18 | 0.34 | 0.25 | 0.59 |
| 165 | 17.21 | O 97% | 1.62 | −0.08 | 1.09 | 0.87 |
| 166 | 17.26 | O 97% | 1.46 | 0.22 | 0.00 | 0.56 |
| 167 | 17.31 | O 97% | 2.74 | 0.34 | 1.29 | 1.46 |
| 168 | 17.53 | O 99% | 2.15 | −0.83 | 1.25 | 0.86 |
| 169 | 17.61 | O 96% | 1.08 | −1.89 | −0.92 | −0.58 |
| 170 | 20.80 | O 99% | 1.88 | 1.35 | 1.83 | 1.69 |
| 171 | 21.65 | O 98% | 2.04 | −0.11 | 1.31 | 1.08 |
| 172 | 23.18 | O 97% | 1.38 | 0.14 | 0.86 | 0.79 |
| 173 | 25.19 | O 97% | 1.36 | 0.88 | 1.54 | 1.26 |
| 174 | 25.50 | O 98% | 1.56 | 0.89 | 1.43 | 1.30 |
| 175 | 25.74 | O 98% | 1.44 | 0.74 | 1.12 | 1.10 |
| 176 | 26.02 | O 98% | 1.76 | 0.88 | 1.37 | 1.33 |
| 177 | 26.51 | O 97% | 1.14 | 0.69 | 0.93 | 0.92 |
| 178 | 26.96 | O 97% | 1.16 | 0.77 | 1.34 | 1.09 |
| 179 | 27.24 | O 98% | 1.36 | 0.92 | 1.37 | 1.22 |
| 180 | 27.60 | O 98% | 1.26 | 0.98 | 1.08 | 1.11 |

Over the whole mesh, with the branches numbered by frequency at each wave vector:

| Branch | Range (THz) | Mean γ | Its standard deviation | Heat capacity at 300 K (k) | Mostly |
| --- | --- | --- | --- | --- | --- |
| 1 | 0.60 to 1.94 | 3.38 | 5.41 | 0.996 | Ta 56% |
| 2 | 0.66 to 2.14 | 2.60 | 3.40 | 0.994 | Ta 55% |
| 3 | 1.09 to 2.30 | 0.66 | 4.87 | 0.992 | Ta 60% |
| 4 | 1.51 to 2.57 | −0.61 | 4.49 | 0.990 | Ta 54% |
| 5 | 1.84 to 3.09 | 0.27 | 3.52 | 0.988 | Ta 53% |
| 6 | 1.98 to 3.25 | 1.95 | 3.51 | 0.986 | Ta 53% |
| 7 | 2.24 to 3.34 | −0.98 | 4.32 | 0.983 | Ta 50% |
| 8 | 2.45 to 3.44 | −0.41 | 3.49 | 0.981 | Ta 38% |
| 9 | 2.77 to 3.50 | −0.65 | 2.52 | 0.979 | Ta 33% |
| 10 | 3.04 to 3.61 | 0.60 | 1.55 | 0.976 | Ta 35% |
| 11 | 3.16 to 3.73 | 0.60 | 1.39 | 0.974 | Ta 32% |
| 12 | 3.40 to 3.93 | 0.81 | 1.33 | 0.972 | Nb 27% |
| 13 | 3.69 to 4.26 | 1.12 | 1.32 | 0.967 | K 31% |
| 14 | 3.91 to 4.37 | 1.25 | 1.04 | 0.964 | K 37% |
| 15 | 4.01 to 4.48 | 1.52 | 0.60 | 0.962 | K 42% |
| 16 | 4.18 to 4.58 | 1.44 | 0.60 | 0.960 | K 44% |
| 17 | 4.26 to 4.65 | 1.51 | 0.47 | 0.958 | K 46% |
| 18 | 4.38 to 4.71 | 1.54 | 0.44 | 0.956 | K 51% |
| 19 | 4.43 to 4.77 | 1.51 | 0.39 | 0.955 | K 52% |
| 20 | 4.53 to 4.84 | 1.54 | 0.35 | 0.954 | K 56% |
| 21 | 4.64 to 4.87 | 1.51 | 0.36 | 0.953 | K 58% |
| 22 | 4.69 to 4.94 | 1.51 | 0.30 | 0.952 | K 60% |
| 23 | 4.77 to 4.98 | 1.49 | 0.32 | 0.951 | K 62% |
| 24 | 4.82 to 5.01 | 1.43 | 0.35 | 0.950 | K 62% |
| 25 | 4.88 to 5.04 | 1.45 | 0.38 | 0.949 | K 65% |
| 26 | 4.92 to 5.08 | 1.54 | 0.31 | 0.949 | K 68% |
| 27 | 4.95 to 5.09 | 1.44 | 0.44 | 0.948 | K 67% |
| 28 | 4.98 to 5.12 | 1.44 | 0.37 | 0.947 | K 68% |
| 29 | 5.00 to 5.14 | 1.44 | 0.29 | 0.947 | K 69% |
| 30 | 5.03 to 5.17 | 1.48 | 0.24 | 0.946 | K 71% |
| 31 | 5.04 to 5.19 | 1.47 | 0.31 | 0.946 | K 72% |
| 32 | 5.07 to 5.24 | 1.44 | 0.28 | 0.945 | K 71% |
| 33 | 5.11 to 5.26 | 1.46 | 0.28 | 0.944 | K 73% |
| 34 | 5.15 to 5.29 | 1.42 | 0.28 | 0.944 | K 73% |
| 35 | 5.18 to 5.33 | 1.37 | 0.29 | 0.943 | K 73% |
| 36 | 5.21 to 5.37 | 1.36 | 0.24 | 0.942 | K 75% |
| 37 | 5.25 to 5.40 | 1.37 | 0.28 | 0.942 | K 77% |
| 38 | 5.25 to 5.42 | 1.38 | 0.25 | 0.941 | K 77% |
| 39 | 5.28 to 5.47 | 1.32 | 0.26 | 0.941 | K 77% |
| 40 | 5.31 to 5.50 | 1.30 | 0.27 | 0.940 | K 77% |
| 41 | 5.33 to 5.53 | 1.29 | 0.30 | 0.939 | K 75% |
| 42 | 5.37 to 5.55 | 1.34 | 0.22 | 0.939 | K 76% |
| 43 | 5.41 to 5.59 | 1.33 | 0.25 | 0.938 | K 75% |
| 44 | 5.45 to 5.64 | 1.33 | 0.28 | 0.937 | K 76% |
| 45 | 5.50 to 5.68 | 1.30 | 0.26 | 0.936 | K 74% |
| 46 | 5.54 to 5.73 | 1.23 | 0.34 | 0.935 | K 70% |
| 47 | 5.58 to 5.84 | 1.31 | 0.37 | 0.934 | K 68% |
| 48 | 5.63 to 5.91 | 1.29 | 0.37 | 0.933 | K 65% |
| 49 | 5.66 to 5.95 | 1.35 | 0.33 | 0.932 | K 65% |
| 50 | 5.69 to 6.01 | 1.28 | 0.42 | 0.930 | K 58% |
| 51 | 5.74 to 6.07 | 1.24 | 0.44 | 0.929 | K 55% |
| 52 | 5.78 to 6.10 | 1.32 | 0.40 | 0.928 | K 51% |
| 53 | 5.82 to 6.14 | 1.30 | 0.46 | 0.927 | K 47% |
| 54 | 5.86 to 6.22 | 1.33 | 0.44 | 0.925 | K 45% |
| 55 | 5.91 to 6.25 | 1.24 | 0.48 | 0.924 | K 42% |
| 56 | 5.93 to 6.36 | 1.37 | 0.43 | 0.923 | K 43% |
| 57 | 6.09 to 6.41 | 1.29 | 0.39 | 0.921 | O 40% |
| 58 | 6.12 to 6.47 | 1.28 | 0.39 | 0.920 | O 41% |
| 59 | 6.16 to 6.52 | 1.28 | 0.35 | 0.919 | O 43% |
| 60 | 6.25 to 6.55 | 1.25 | 0.35 | 0.917 | O 45% |
| 61 | 6.30 to 6.59 | 1.15 | 0.38 | 0.916 | O 48% |
| 62 | 6.37 to 6.62 | 1.16 | 0.38 | 0.915 | O 48% |
| 63 | 6.42 to 6.65 | 1.20 | 0.35 | 0.914 | O 49% |
| 64 | 6.44 to 6.70 | 1.20 | 0.35 | 0.912 | O 48% |
| 65 | 6.52 to 6.74 | 1.13 | 0.40 | 0.911 | O 50% |
| 66 | 6.56 to 6.81 | 1.14 | 0.36 | 0.909 | O 48% |
| 67 | 6.65 to 6.86 | 1.15 | 0.27 | 0.908 | O 49% |
| 68 | 6.70 to 6.93 | 1.15 | 0.31 | 0.907 | O 51% |
| 69 | 6.76 to 6.96 | 1.08 | 0.34 | 0.905 | O 52% |
| 70 | 6.80 to 7.06 | 1.07 | 0.32 | 0.904 | O 54% |
| 71 | 6.86 to 7.12 | 1.05 | 0.33 | 0.902 | O 55% |
| 72 | 6.91 to 7.22 | 1.01 | 0.31 | 0.901 | O 56% |
| 73 | 6.96 to 7.29 | 1.01 | 0.32 | 0.900 | O 56% |
| 74 | 6.99 to 7.31 | 1.02 | 0.30 | 0.898 | O 56% |
| 75 | 7.04 to 7.40 | 1.00 | 0.31 | 0.896 | O 56% |
| 76 | 7.09 to 7.46 | 0.98 | 0.28 | 0.894 | O 58% |
| 77 | 7.14 to 7.53 | 0.96 | 0.36 | 0.893 | O 58% |
| 78 | 7.25 to 7.60 | 0.81 | 0.37 | 0.891 | O 62% |
| 79 | 7.32 to 7.68 | 0.83 | 0.36 | 0.889 | O 61% |
| 80 | 7.40 to 7.82 | 0.85 | 0.33 | 0.886 | O 62% |
| 81 | 7.44 to 7.88 | 0.79 | 0.39 | 0.884 | O 63% |
| 82 | 7.50 to 7.96 | 0.80 | 0.41 | 0.882 | O 63% |
| 83 | 7.55 to 8.02 | 0.78 | 0.40 | 0.879 | O 63% |
| 84 | 7.68 to 8.12 | 0.81 | 0.35 | 0.877 | O 63% |
| 85 | 7.78 to 8.16 | 0.82 | 0.42 | 0.874 | O 64% |
| 86 | 7.87 to 8.23 | 0.79 | 0.38 | 0.872 | O 65% |
| 87 | 7.97 to 8.30 | 0.76 | 0.37 | 0.870 | O 65% |
| 88 | 8.11 to 8.36 | 0.80 | 0.32 | 0.867 | O 65% |
| 89 | 8.17 to 8.45 | 0.75 | 0.32 | 0.865 | O 67% |
| 90 | 8.27 to 8.65 | 0.75 | 0.35 | 0.862 | O 67% |
| 91 | 8.38 to 8.74 | 0.74 | 0.34 | 0.859 | O 68% |
| 92 | 8.48 to 8.81 | 0.75 | 0.26 | 0.856 | O 70% |
| 93 | 8.55 to 8.93 | 0.71 | 0.28 | 0.852 | O 74% |
| 94 | 8.73 to 9.06 | 0.70 | 0.22 | 0.848 | O 75% |
| 95 | 8.79 to 9.16 | 0.70 | 0.23 | 0.844 | O 75% |
| 96 | 8.90 to 9.25 | 0.70 | 0.22 | 0.841 | O 75% |
| 97 | 9.06 to 9.36 | 0.79 | 0.21 | 0.836 | O 75% |
| 98 | 9.14 to 9.49 | 0.85 | 0.22 | 0.833 | O 75% |
| 99 | 9.31 to 9.60 | 0.91 | 0.23 | 0.829 | O 71% |
| 100 | 9.42 to 9.72 | 0.90 | 0.21 | 0.826 | O 73% |
| 101 | 9.51 to 9.83 | 0.87 | 0.21 | 0.824 | O 75% |
| 102 | 9.55 to 9.87 | 0.87 | 0.20 | 0.822 | O 74% |
| 103 | 9.63 to 9.91 | 0.88 | 0.16 | 0.819 | O 73% |
| 104 | 9.67 to 10.01 | 0.87 | 0.20 | 0.817 | O 74% |
| 105 | 9.75 to 10.05 | 0.84 | 0.18 | 0.815 | O 76% |
| 106 | 9.79 to 10.09 | 0.84 | 0.17 | 0.813 | O 78% |
| 107 | 9.91 to 10.11 | 0.78 | 0.16 | 0.811 | O 80% |
| 108 | 9.98 to 10.15 | 0.76 | 0.15 | 0.809 | O 81% |
| 109 | 10.01 to 10.20 | 0.74 | 0.18 | 0.808 | O 81% |
| 110 | 10.10 to 10.29 | 0.76 | 0.13 | 0.805 | O 81% |
| 111 | 10.17 to 10.39 | 0.82 | 0.17 | 0.803 | O 80% |
| 112 | 10.25 to 10.63 | 0.82 | 0.17 | 0.799 | O 81% |
| 113 | 10.30 to 10.66 | 0.76 | 0.14 | 0.796 | O 83% |
| 114 | 10.36 to 10.86 | 0.72 | 0.13 | 0.792 | O 86% |
| 115 | 10.44 to 10.96 | 0.64 | 0.12 | 0.786 | O 89% |
| 116 | 10.49 to 11.14 | 0.65 | 0.10 | 0.782 | O 91% |
| 117 | 10.86 to 11.37 | 0.66 | 0.10 | 0.777 | O 90% |
| 118 | 10.94 to 11.44 | 0.71 | 0.11 | 0.772 | O 90% |
| 119 | 11.05 to 11.49 | 0.73 | 0.09 | 0.768 | O 90% |
| 120 | 11.10 to 11.56 | 0.75 | 0.10 | 0.764 | O 90% |
| 121 | 11.23 to 11.68 | 0.75 | 0.09 | 0.761 | O 90% |
| 122 | 11.28 to 11.76 | 0.75 | 0.11 | 0.757 | O 89% |
| 123 | 11.48 to 11.89 | 0.79 | 0.10 | 0.753 | O 89% |
| 124 | 11.56 to 12.00 | 0.80 | 0.12 | 0.749 | O 89% |
| 125 | 11.76 to 12.07 | 0.89 | 0.14 | 0.744 | O 88% |
| 126 | 11.97 to 12.24 | 0.90 | 0.16 | 0.740 | O 88% |
| 127 | 12.05 to 12.36 | 0.85 | 0.10 | 0.736 | O 88% |
| 128 | 12.11 to 12.45 | 0.84 | 0.12 | 0.732 | O 89% |
| 129 | 12.20 to 12.64 | 0.86 | 0.12 | 0.729 | O 89% |
| 130 | 12.24 to 12.67 | 0.85 | 0.12 | 0.726 | O 89% |
| 131 | 12.38 to 12.79 | 0.82 | 0.11 | 0.722 | O 90% |
| 132 | 12.46 to 12.83 | 0.83 | 0.11 | 0.718 | O 94% |
| 133 | 12.53 to 12.91 | 0.78 | 0.06 | 0.715 | O 93% |
| 134 | 12.91 to 13.10 | 0.89 | 0.11 | 0.706 | O 90% |
| 135 | 12.97 to 13.18 | 0.92 | 0.13 | 0.703 | O 91% |
| 136 | 13.00 to 13.23 | 0.85 | 0.11 | 0.701 | O 91% |
| 137 | 13.14 to 13.31 | 0.87 | 0.09 | 0.697 | O 91% |
| 138 | 13.21 to 13.39 | 0.87 | 0.08 | 0.694 | O 90% |
| 139 | 13.31 to 13.45 | 0.93 | 0.12 | 0.692 | O 89% |
| 140 | 13.37 to 13.51 | 0.90 | 0.11 | 0.689 | O 86% |
| 141 | 13.45 to 13.59 | 0.83 | 0.13 | 0.687 | O 85% |
| 142 | 13.50 to 13.63 | 0.87 | 0.15 | 0.685 | O 84% |
| 143 | 13.58 to 13.86 | 0.94 | 0.13 | 0.679 | O 79% |
| 144 | 13.86 to 14.15 | 1.20 | 0.11 | 0.668 | O 76% |
| 145 | 14.04 to 14.75 | 2.07 | 0.13 | 0.655 | O 90% |
| 146 | 14.42 to 14.92 | 1.94 | 0.48 | 0.642 | O 94% |
| 147 | 14.74 to 15.06 | 1.66 | 0.49 | 0.635 | O 95% |
| 148 | 14.89 to 15.26 | 1.55 | 0.37 | 0.629 | O 95% |
| 149 | 15.00 to 15.31 | 1.65 | 0.31 | 0.625 | O 96% |
| 150 | 15.09 to 15.46 | 1.47 | 0.37 | 0.620 | O 96% |
| 151 | 15.29 to 15.60 | 1.30 | 0.29 | 0.615 | O 96% |
| 152 | 15.41 to 15.73 | 0.98 | 0.32 | 0.611 | O 96% |
| 153 | 15.50 to 15.85 | 1.07 | 0.34 | 0.606 | O 96% |
| 154 | 15.66 to 15.96 | 0.97 | 0.42 | 0.602 | O 96% |
| 155 | 15.79 to 16.09 | 1.03 | 0.30 | 0.598 | O 97% |
| 156 | 15.86 to 16.15 | 1.03 | 0.30 | 0.594 | O 97% |
| 157 | 16.02 to 16.26 | 0.98 | 0.37 | 0.589 | O 97% |
| 158 | 16.14 to 16.37 | 0.80 | 0.34 | 0.585 | O 97% |
| 159 | 16.25 to 16.48 | 0.72 | 0.23 | 0.581 | O 97% |
| 160 | 16.34 to 16.60 | 0.50 | 0.32 | 0.577 | O 97% |
| 161 | 16.51 to 16.81 | 0.69 | 0.36 | 0.572 | O 97% |
| 162 | 16.66 to 16.87 | 0.59 | 0.36 | 0.567 | O 97% |
| 163 | 16.77 to 17.00 | 0.50 | 0.32 | 0.563 | O 97% |
| 164 | 16.87 to 17.17 | 0.69 | 0.39 | 0.558 | O 97% |
| 165 | 17.03 to 17.29 | 0.94 | 0.39 | 0.552 | O 97% |
| 166 | 17.18 to 17.44 | 0.59 | 0.51 | 0.547 | O 96% |
| 167 | 17.33 to 17.64 | 0.63 | 0.38 | 0.540 | O 97% |
| 168 | 17.53 to 17.76 | 0.10 | 0.32 | 0.536 | O 96% |
| 169 | 17.60 to 20.43 | 1.36 | 0.43 | 0.463 | O 97% |
| 170 | 20.64 to 21.34 | 1.41 | 0.17 | 0.423 | O 98% |
| 171 | 21.28 to 21.64 | 0.94 | 0.15 | 0.404 | O 98% |
| 172 | 22.66 to 23.27 | 0.72 | 0.06 | 0.357 | O 97% |
| 173 | 25.04 to 25.24 | 1.24 | 0.04 | 0.301 | O 96% |
| 174 | 25.26 to 25.61 | 1.30 | 0.03 | 0.293 | O 97% |
| 175 | 25.55 to 25.79 | 1.21 | 0.05 | 0.287 | O 97% |
| 176 | 25.93 to 26.27 | 1.19 | 0.07 | 0.277 | O 97% |
| 177 | 26.33 to 26.74 | 1.06 | 0.09 | 0.266 | O 97% |
| 178 | 26.72 to 26.95 | 1.05 | 0.04 | 0.259 | O 98% |
| 179 | 26.94 to 27.26 | 1.12 | 0.06 | 0.253 | O 98% |
| 180 | 27.60 to 27.92 | 1.14 | 0.01 | 0.238 | O 99% |

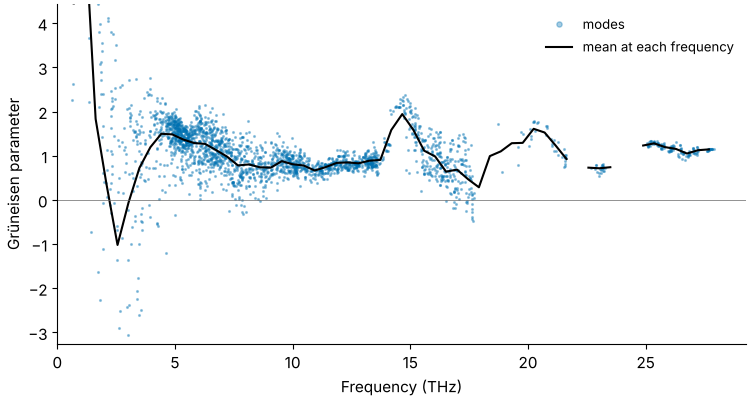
The volume Grüneisen parameters of 2,500 modes of ordering S67 picked at random from the mesh, of which 43 lie outside the plot. A positive one softens as the crystal swells. Modes with a negative one hold 3.5% of the heat capacity at 300 K.

#### Expansion to first order

Warming at a fixed cell builds up a thermal pressure, positive in compression, whose slope with temperature is Σ c·γᵢ/V over the modes, where c is a mode's heat capacity. Letting the cell yield turns that into α = S·Σ c·γ/V. At 300 K, Cv = 2.3896 k per atom and V = 12.242 Å³ per atom, so Cv/V = 2.6950 MPa/K.

| Direction | γ, weighted by heat capacity | Thermal pressure's slope (MPa/K) | α (10⁻⁶/K) |
| --- | --- | --- | --- |
| xx | 1.605 | 4.325 | 10.21 |
| yy | 0.239 | 0.645 | −5.40 |
| zz | 1.274 | 3.433 | 8.20 |
| yz | −0.684 | −1.844 | −18.41 |
| xz | −0.419 | −1.130 | −6.71 |
| xy | 0.218 | 0.588 | 3.63 |

The first three add up to a volume coefficient of 13.0×10⁻⁶/K, and the shears are engineering strains. The tensor's principal values are −10.0, 7.5, 15.6×10⁻⁶/K. Zero-point motion alone swells the static cell by 0.43% in volume. The heat capacity at constant pressure adds T·V·α·C·α, which is 0.0299 k per atom at 300 K.

| T (K) | γ = αBV/Cv | α along a (10⁻⁶/K) | along b | along c | α volume | Volume over the static one (%) | Cp (J/(K mol of atoms)) |
| --- | --- | --- | --- | --- | --- | --- | --- |
| 30 | −1.492 | 2.00 | −4.02 | 3.70 | −0.84 | 0.427 | 0.650 |
| 40 | −0.669 | 2.84 | −5.34 | 5.06 | −0.80 | 0.426 | 1.373 |
| 50 | −0.128 | 3.56 | −6.06 | 6.16 | −0.26 | 0.425 | 2.367 |
| 75 | 0.432 | 4.98 | −6.48 | 8.22 | 2.01 | 0.427 | 5.365 |
| 100 | 0.606 | 6.05 | −6.25 | 9.68 | 4.36 | 0.435 | 8.310 |
| 125 | 0.676 | 6.91 | −5.96 | 10.81 | 6.36 | 0.449 | 10.877 |
| 150 | 0.709 | 7.63 | −5.74 | 11.72 | 7.99 | 0.467 | 13.035 |
| 200 | 0.737 | 8.78 | −5.53 | 13.12 | 10.36 | 0.513 | 16.301 |
| 250 | 0.747 | 9.61 | −5.48 | 14.11 | 11.93 | 0.569 | 18.543 |
| 300 | 0.753 | 10.21 | −5.49 | 14.81 | 13.00 | 0.632 | 20.117 |
| 350 | 0.756 | 10.64 | −5.51 | 15.31 | 13.76 | 0.699 | 21.253 |
| 400 | 0.758 | 10.97 | −5.53 | 15.68 | 14.32 | 0.769 | 22.097 |
| 450 | 0.759 | 11.21 | −5.55 | 15.96 | 14.73 | 0.842 | 22.742 |
| 500 | 0.760 | 11.39 | −5.56 | 16.17 | 15.04 | 0.916 | 23.247 |
| 600 | 0.762 | 11.66 | −5.59 | 16.47 | 15.48 | 1.069 | 23.985 |
| 700 | 0.763 | 11.82 | −5.60 | 16.66 | 15.75 | 1.225 | 24.501 |
| 800 | 0.763 | 11.94 | −5.61 | 16.79 | 15.94 | 1.384 | 24.887 |
| 900 | 0.764 | 12.02 | −5.62 | 16.88 | 16.08 | 1.544 | 25.194 |
| 1000 | 0.764 | 12.07 | −5.63 | 16.94 | 16.17 | 1.705 | 25.450 |

Under 30 K the mesh is too coarse for the few modes that count.

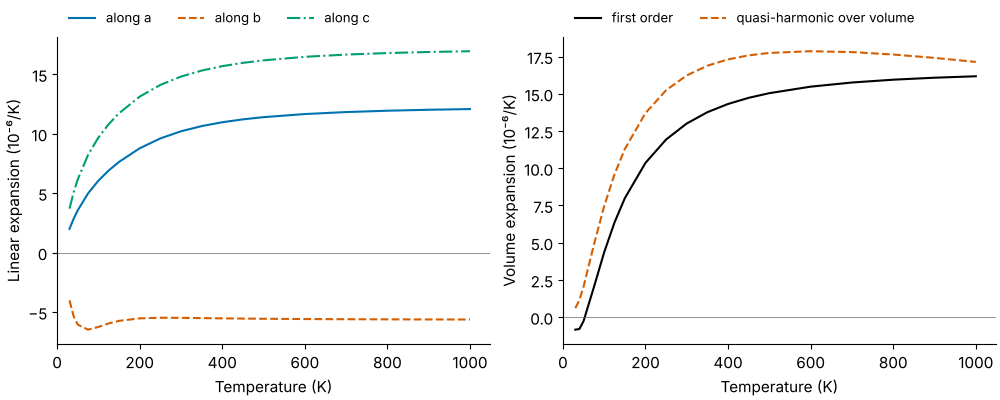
The coefficients of thermal expansion of ordering S67, along the conventional cell's axes to first order (left) and of its volume (right). The quasi-harmonic curve ends where its least free energy leaves the volumes in the fit, or at 1,000 K.

#### The quasi-harmonic approximation over volume

At each of these volumes the cell's shape and the atoms were relaxed in the static potential, and the phonons were calculated again. Energies are in meV per atom, the static one being measured from the static minimum.

| Change (%) | Volume (Å³/atom) | Static energy | Static pressure (GPa) | Lowest mode (THz) | Mean (THz) | Phonons' free energy at 0 K | 300 K | 600 K | 900 K | In the fit |
| --- | --- | --- | --- | --- | --- | --- | --- | --- | --- | --- |
| −3.5 | 11.814 | 8.82 | 7.095 | 0.63 | 10.462 | 64.90 | 39.17 | −45.79 | −167.89 | no |
| −2.0 | 11.997 | 2.68 | 3.709 | 0.63 | 10.207 | 63.32 | 36.68 | −50.00 | −173.97 | no |
| −1.0 | 12.120 | 0.63 | 1.703 | 0.62 | 10.058 | 62.39 | 35.15 | −52.62 | −177.77 | yes |
| 0.0 | 12.242 | 0.00 | 0.000 | 0.61 | 9.953 | 61.75 | 34.10 | −54.42 | −180.37 | yes |
| 1.0 | 12.365 | 0.56 | −1.433 | 0.60 | 9.882 | 61.30 | 33.39 | −55.65 | −182.17 | yes |
| 2.0 | 12.487 | 2.16 | −2.730 | 0.55 | 9.809 | 60.85 | 32.60 | −57.05 | −184.21 | yes |
| 3.5 | 12.671 | 6.28 | −4.409 | 0.47 | 9.706 | 60.21 | 31.40 | −59.21 | −187.39 | yes |
| 5.0 | 12.854 | 12.07 | −5.622 | 0.33 | 9.661 | 59.93 | 30.85 | −60.27 | −188.96 | yes |
| 7.0 | 13.099 | 21.45 | −6.567 | 0.24 | 9.580 | 59.43 | 29.37 | −63.20 | −193.34 | no |
| 9.5 | 13.405 | 34.53 | −7.075 | 0.30 | 9.401 | 58.32 | 26.36 | −69.00 | −201.98 | no |

Modes that are imaginary or under 0.1 THz are left out of the sums, and take their entropy with them. So the fit uses the longest run of volumes round the static one in which a real lowest mode keeps a third of its frequency, the share that is left out changes by under 0.05%, the cell relaxed, and the results lie on smooth curves.

The static energy is fitted by a third-order Birch–Murnaghan curve, which gives the calculated pressures within 0.07 GPa, and the phonons' free energy by a parabola, which misses it at 300 K by at most 0.148 meV per atom. Their sum F is least at the equilibrium volume. There B = V·∂²F/∂V², α = (∂s/∂V)/B with s the entropy, and Cp = Cv + T·V·B·α².

| T (K) | Volume (Å³/atom) | B (GPa) | α volume (10⁻⁶/K) | The same to first order | Cp (J/(K mol of atoms)) |
| --- | --- | --- | --- | --- | --- |
| 0 | 12.2994 | 157.4 | 0.0 | 0.0 | 0.000 |
| 50 | 12.2997 | 157.6 | 2.1 | −0.3 | 2.381 |
| 75 | 12.3006 | 157.7 | 4.9 | 2.0 | 5.387 |
| 100 | 12.3027 | 157.6 | 7.5 | 4.4 | 8.328 |
| 125 | 12.3052 | 157.5 | 9.6 | 6.4 | 10.887 |
| 150 | 12.3085 | 157.2 | 11.3 | 8.0 | 13.032 |
| 200 | 12.3162 | 156.7 | 13.7 | 10.4 | 16.265 |
| 250 | 12.3252 | 156.3 | 15.2 | 11.9 | 18.470 |
| 300 | 12.3350 | 155.8 | 16.2 | 13.0 | 20.002 |
| 350 | 12.3451 | 155.5 | 16.9 | 13.8 | 21.096 |
| 400 | 12.3557 | 155.2 | 17.3 | 14.3 | 21.896 |
| 450 | 12.3666 | 154.9 | 17.6 | 14.7 | 22.497 |
| 500 | 12.3774 | 154.7 | 17.7 | 15.0 | 22.958 |
| 600 | 12.3994 | 154.4 | 17.9 | 15.5 | 23.606 |
| 700 | 12.4217 | 154.2 | 17.8 | 15.8 | 24.030 |
| 800 | 12.4437 | 154.2 | 17.6 | 15.9 | 24.324 |
| 900 | 12.4655 | 154.2 | 17.4 | 16.1 | 24.536 |
| 1000 | 12.4870 | 154.4 | 17.1 | 16.2 | 24.695 |

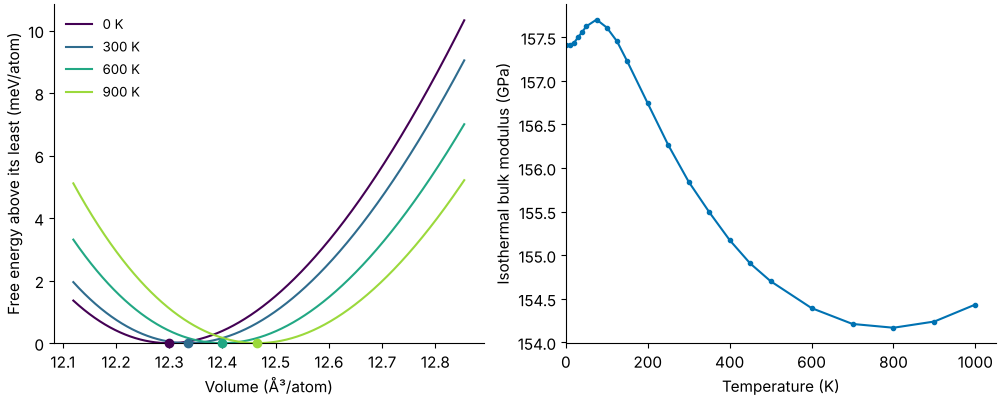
The fitted quasi-harmonic free energy of ordering S67 against volume, each curve measured from its own lowest value, with a dot on each minimum that lies inside the range (left). The bulk modulus is the curvature at the minimum (right).

#### Error bars

The first-order calculation was repeated with a supercell of 1560 atoms, a mesh of 6×6×4 and strains of ±1.0%. Its lowest mode is 0.65 THz. At 300 K the two runs give the following.

| Run | α along a (10⁻⁶/K) | along b | along c | α volume | γ = αBV/Cv | Static B (GPa) | Cp (J/(K mol of atoms)) | Entropy (J/(K mol of atoms)) |
| --- | --- | --- | --- | --- | --- | --- | --- | --- |
| Main | 10.21 | −5.49 | 14.81 | 13.00 | 0.75 | 155.99 | 20.12 | 20.21 |
| Repeated | 5.93 | −0.73 | 11.33 | 13.29 | 0.79 | 159.59 | 20.00 | 20.21 |

The fit over volume was repeated without an outer volume.

| Fit | B (GPa) | α volume (10⁻⁶/K) |
| --- | --- | --- |
| All volumes | 155.84 | 16.23 |
| Without the smallest | 156.94 | 16.24 |
| Without the largest | 148.12 | 16.85 |

The potential was tested against r²SCAN+rVV10 (with 2 of the cell's spins up and 2 down, and U = 1.80 eV on Ru, from the calculation of U) in a cell of 60 atoms of ordering S67, at rest and with every atom moved at random by about 0.06 Å along each axis, one way and then the opposite way. The part of the forces that changes sign is harmonic, and the part that keeps its sign is anharmonic.

| Part | DFT's rms force (eV/Å) | The potential's over DFT's, by least squares | Rms miss |
| --- | --- | --- | --- |
| Harmonic | 1.1931 | 0.93 | 12% |
| Anharmonic | 0.3241 | 0.98 | 13% |

Scaling each set of constants to match DFT gives a further row. The expansion goes as the cubic constants over the square of the harmonic ones, γ as their plain ratio, B as the harmonic ones, and the entropy as −1.5R times their logarithm.

| Value | Source | Arithmetic | Change |
| --- | --- | --- | --- |
| Volume expansion, first order (10⁻⁶/K) | supercell, mesh and strain | 13.29 − 13.00 | 0.29 |
| Volume expansion, first order (10⁻⁶/K) | the two theories | 16.23 − 13.00 | 3.23 |
| Volume expansion, first order (10⁻⁶/K) | the potential against DFT | 13.00 × (0.93²/0.98 − 1) | −1.53 |
| Volume expansion, quasi-harmonic over volume (10⁻⁶/K) | the two theories | 13.00 − 16.23 | −3.23 |
| Volume expansion, quasi-harmonic over volume (10⁻⁶/K) | the fit's range | 16.85 − 16.23 | 0.62 |
| Volume expansion, quasi-harmonic over volume (10⁻⁶/K) | the potential against DFT | 16.23 × (0.93²/0.98 − 1) | −1.91 |
| Grüneisen parameter, αBV/Cv | supercell, mesh and strain | 0.79 − 0.75 | 0.04 |
| Grüneisen parameter, αBV/Cv | the two theories | 3.23 × 0.0579, which is BV/Cv in 10⁶ K | 0.19 |
| Grüneisen parameter, αBV/Cv | the potential against DFT | 0.75 × (0.93/0.98 − 1) | −0.04 |
| Cp (J/(K mol of atoms)) | supercell, mesh and strain | 20.00 − 20.12 | −0.12 |
| Cp (J/(K mol of atoms)) | the expansion's bar | 2 × 3.59/33.10 × 0.25, which is Cp − Cv; 33.10 is the sum of the principal expansions without their signs | 0.05 |
| Vibrational entropy (J/(K mol of atoms)) | supercell, mesh and strain | 20.21 − 20.21 | 0.00 |
| Vibrational entropy (J/(K mol of atoms)) | the potential against DFT | 1.5R × ln 0.93 | −0.91 |
| Static bulk modulus (GPa) | supercell, mesh and strain | 159.59 − 155.99 | 3.60 |
| Static bulk modulus (GPa) | the potential against DFT | 155.99 × (1/0.93 − 1) | 11.74 |
| Bulk modulus, quasi-harmonic over volume (GPa) | the fit's range | 148.12 − 155.84 | −7.72 |
| Bulk modulus, quasi-harmonic over volume (GPa) | the potential against DFT | 155.84 × (1/0.93 − 1) | 11.73 |

A value's bar is the root of the sum of the squares of its changes, and at least one in the last place that is printed.

### Ordering F1-11

The ordering (P1, 45 atoms) was taken from DFT and relaxed again in the learned potential, since phonons need a structure at rest in the forces that are used. Its volume went from 12.383 to 12.247 Å³ per atom, a change of −1.1%, and the furthest that an atom moved within the cell was 0.071 Å. The conventional cell is then a = 8.811, b = 8.829 and c = 8.801 Å, with α = 66.3°, β = 66.5° and γ = 66.4°.

The force constants come from moving each of the 45 atoms of the primitive cell by ±0.02 Å along three axes, in a supercell of 3285 atoms whose shortest repeat is 36.6 Å. On a mesh of 8×8×8 wave vectors, which avoids Γ, the frequencies reach 27.82 THz and average 9.95 THz. The lowest is 0.42 THz, so none is imaginary.

The mesh's modes are spread as follows, per atom of the crystal. Each mode is divided among the elements by their shares of its kinetic energy.

| Frequency (THz) | All | O | K | Nb | Ru | Ta |
| --- | --- | --- | --- | --- | --- | --- |
| 0.00 to 0.93 | 0.0010 | 0.0002 | 0.0002 | 0.0002 | 0.0002 | 0.0003 |
| 0.93 to 1.85 | 0.0352 | 0.0016 | 0.0022 | 0.0089 | 0.0055 | 0.0171 |
| 1.85 to 2.78 | 0.0755 | 0.0033 | 0.0052 | 0.0148 | 0.0086 | 0.0437 |
| 2.78 to 3.71 | 0.0764 | 0.0085 | 0.0133 | 0.0181 | 0.0092 | 0.0273 |
| 3.71 to 4.64 | 0.1269 | 0.0213 | 0.0478 | 0.0180 | 0.0151 | 0.0247 |
| 4.64 to 5.56 | 0.4171 | 0.0698 | 0.2879 | 0.0198 | 0.0182 | 0.0215 |
| 5.56 to 6.49 | 0.3049 | 0.0966 | 0.1612 | 0.0118 | 0.0202 | 0.0150 |
| 6.49 to 7.42 | 0.2503 | 0.1390 | 0.0581 | 0.0164 | 0.0208 | 0.0159 |
| 7.42 to 8.35 | 0.1824 | 0.1204 | 0.0141 | 0.0203 | 0.0181 | 0.0094 |
| 8.35 to 9.27 | 0.1458 | 0.0989 | 0.0043 | 0.0197 | 0.0153 | 0.0077 |
| 9.27 to 10.20 | 0.1990 | 0.1521 | 0.0027 | 0.0181 | 0.0193 | 0.0068 |
| 10.20 to 11.13 | 0.1421 | 0.1173 | 0.0011 | 0.0093 | 0.0124 | 0.0020 |
| 11.13 to 12.06 | 0.1358 | 0.1206 | 0.0004 | 0.0049 | 0.0079 | 0.0019 |
| 12.06 to 12.98 | 0.1312 | 0.1180 | 0.0004 | 0.0045 | 0.0066 | 0.0018 |
| 12.98 to 13.91 | 0.1633 | 0.1407 | 0.0006 | 0.0073 | 0.0121 | 0.0026 |
| 13.91 to 14.84 | 0.0457 | 0.0403 | 0.0001 | 0.0014 | 0.0034 | 0.0005 |
| 14.84 to 15.76 | 0.1235 | 0.1199 | 0.0001 | 0.0012 | 0.0019 | 0.0005 |
| 15.76 to 16.69 | 0.1181 | 0.1160 | 0.0001 | 0.0008 | 0.0010 | 0.0003 |
| 16.69 to 17.62 | 0.0977 | 0.0952 | 0.0000 | 0.0009 | 0.0012 | 0.0003 |
| 17.62 to 18.55 | 0.0297 | 0.0271 | 0.0000 | 0.0017 | 0.0008 | 0.0000 |
| 18.55 to 19.47 | 0.0024 | 0.0023 | 0.0000 | 0.0000 | 0.0000 | 0.0000 |
| 19.47 to 20.40 | 0.0112 | 0.0109 | 0.0000 | 0.0001 | 0.0002 | 0.0000 |
| 20.40 to 21.33 | 0.0263 | 0.0257 | 0.0000 | 0.0002 | 0.0003 | 0.0001 |
| 21.33 to 22.26 | 0.0251 | 0.0245 | 0.0000 | 0.0003 | 0.0002 | 0.0001 |
| 24.11 to 25.04 | 0.0048 | 0.0046 | 0.0000 | 0.0000 | 0.0001 | 0.0000 |
| 25.04 to 25.97 | 0.0394 | 0.0380 | 0.0001 | 0.0005 | 0.0006 | 0.0002 |
| 25.97 to 26.89 | 0.0533 | 0.0520 | 0.0001 | 0.0005 | 0.0005 | 0.0002 |
| 26.89 to 27.82 | 0.0359 | 0.0353 | 0.0000 | 0.0003 | 0.0002 | 0.0001 |

#### Heat capacity and entropy

With x = hν/kT, a mode adds k·x²eˣ/(eˣ − 1)² to the heat capacity, k[x/(eˣ − 1) − ln(1 − e⁻ˣ)] to the entropy, and hν/2 + kT ln(1 − e⁻ˣ) to the free energy. These are averaged over the mesh, and given per atom. The mean square frequency is 130.90 THz², which corresponds to a Debye temperature of (h/k)·√(5⟨ν²⟩/3) = 709 K.

| T (K) | Free energy (meV) | Energy (meV) | Entropy (k) | Cv (k) | Cv (J/(g K)) |
| --- | --- | --- | --- | --- | --- |
| 0 | 61.74 | 61.74 | 0.0000 | 0.0000 | 0.0000 |
| 30 | 61.72 | 61.79 | 0.0263 | 0.0777 | 0.0152 |
| 40 | 61.68 | 61.89 | 0.0598 | 0.1654 | 0.0324 |
| 50 | 61.61 | 62.08 | 0.1091 | 0.2852 | 0.0559 |
| 75 | 61.19 | 63.08 | 0.2915 | 0.6446 | 0.1264 |
| 100 | 60.32 | 64.85 | 0.5260 | 0.9961 | 0.1953 |
| 125 | 58.91 | 67.34 | 0.7820 | 1.3021 | 0.2553 |
| 150 | 56.95 | 70.43 | 1.0429 | 1.5586 | 0.3055 |
| 200 | 51.35 | 78.03 | 1.5477 | 1.9450 | 0.3813 |
| 250 | 43.67 | 87.01 | 2.0118 | 2.2077 | 0.4328 |
| 300 | 34.08 | 96.94 | 2.4314 | 2.3895 | 0.4684 |
| 350 | 22.78 | 107.53 | 2.8100 | 2.5186 | 0.4937 |
| 400 | 9.92 | 118.59 | 3.1527 | 2.6125 | 0.5121 |
| 450 | −4.35 | 130.01 | 3.4647 | 2.6824 | 0.5258 |
| 500 | −19.90 | 141.68 | 3.7501 | 2.7356 | 0.5363 |
| 600 | −54.45 | 165.60 | 4.2560 | 2.8094 | 0.5507 |
| 700 | −93.05 | 190.03 | 4.6928 | 2.8566 | 0.5600 |
| 800 | −135.18 | 214.79 | 5.0765 | 2.8885 | 0.5662 |
| 900 | −180.42 | 239.78 | 5.4181 | 2.9109 | 0.5706 |
| 1000 | −228.46 | 264.94 | 5.7256 | 2.9272 | 0.5738 |

#### Stiffness

The cell was strained by ±0.6% in each of the six Voigt directions, with shears as engineering strains, and its atoms were relaxed each time. x, y and z are the Cartesian axes in which the conventional cell's unit vectors are a = (0.399, 0.917, 0.000), b = (0.402, 0.261, 0.878), c = (1.000, 0.000, 0.000). Stresses are in GPa, and positive in tension.

| Strain | xx | yy | zz | yz | xz | xy | Energy (meV/atom) | Largest shift (Å) |
| --- | --- | --- | --- | --- | --- | --- | --- | --- |
| +xx | 1.975 | 0.470 | 0.560 | −0.021 | −0.165 | 0.034 | 0.484 | 0.024 |
| −xx | −2.288 | −0.486 | −0.613 | 0.031 | 0.272 | −0.060 | 0.519 | 0.006 |
| +yy | 0.455 | 2.000 | 0.478 | 0.048 | 0.007 | −0.018 | 0.492 | 0.026 |
| −yy | −0.489 | −2.542 | −0.504 | −0.178 | 0.016 | 0.000 | 0.573 | 0.009 |
| +zz | 0.554 | 0.478 | 1.557 | 0.031 | −0.147 | 0.029 | 0.366 | 0.018 |
| −zz | −0.618 | −0.498 | −1.769 | 0.005 | 0.079 | −0.014 | 0.399 | 0.021 |
| +yz | −0.031 | 0.121 | 0.005 | 0.650 | 0.020 | −0.011 | 0.151 | 0.007 |
| −yz | 0.023 | −0.157 | −0.024 | −0.654 | −0.025 | 0.012 | 0.151 | 0.006 |
| +xz | −0.274 | −0.018 | −0.141 | 0.026 | 0.706 | −0.017 | 0.164 | 0.010 |
| −xz | 0.232 | 0.008 | 0.094 | −0.018 | −0.719 | 0.019 | 0.164 | 0.011 |
| +xy | 0.052 | −0.008 | 0.020 | −0.011 | −0.019 | 0.636 | 0.147 | 0.003 |
| −xy | −0.059 | 0.002 | −0.025 | 0.012 | 0.018 | −0.635 | 0.147 | 0.003 |

Each column of the stiffness is the difference between two such stresses over 0.012. So C₁₁ = (1.975 − (−2.288))/0.012 = 355.3 GPa. Making the matrix symmetric and giving it the relaxed structure's symmetry changes no entry by more than 3.0 GPa.

| C (GPa) | xx | yy | zz | yz | xz | xy |
| --- | --- | --- | --- | --- | --- | --- |
| xx | 355.3 | 79.1 | 97.7 | −4.4 | −39.3 | 8.6 |
| yy | 79.1 | 378.4 | 81.6 | 21.0 | −1.4 | −1.1 |
| zz | 97.7 | 81.6 | 277.2 | 2.3 | −19.2 | 3.7 |
| yz | −4.4 | 21.0 | 2.3 | 108.7 | 3.7 | −1.9 |
| xz | −39.3 | −1.4 | −19.2 | 3.7 | 118.7 | −3.1 |
| xy | 8.6 | −1.1 | 3.7 | −1.9 | −3.1 | 105.9 |

Its least eigenvalue is 104.6 GPa, so it resists every strain. Its inverse is the compliance S, and one over the sum of S's upper left nine entries is the static bulk modulus under even pressure, 163.7 GPa.

#### Grüneisen parameters

The force constants were calculated again in each of the twelve strained cells. A mode with eigenvector e and angular frequency ω then has γᵢ = −⟨e|∂D/∂εᵢ|e⟩/(2ω²) = −∂ln ω/∂εᵢ, where D is the dynamical matrix, and its volume parameter is the mean of γ along x, y and z. The optical modes at Γ are these. Modes within 0.005 THz share their mean. No separate long-range electric term is added to the phonons, so the splitting of longitudinal from transverse optical modes is missing at Γ and rough near it.

| Mode | THz | Mostly | γ xx | γ yy | γ zz | γ volume |
| --- | --- | --- | --- | --- | --- | --- |
| 4 | 2.48 | O 45% | 45.19 | −6.98 | 10.73 | 16.31 |
| 5 | 2.67 | Ta 62% | 5.18 | 0.21 | −2.33 | 1.02 |
| 6 | 2.83 | Ta 60% | 8.97 | 0.61 | 0.10 | 3.23 |
| 7 | 2.99 | Ta 50% | −0.15 | 0.34 | −4.96 | −1.59 |
| 8 | 3.23 | Ta 43% | −2.45 | 19.36 | −4.07 | 4.28 |
| 9 | 3.46 | Ta 49% | 0.89 | 8.40 | 0.17 | 3.15 |
| 10 | 3.59 | Ta 49% | 8.52 | −0.94 | 1.14 | 2.91 |
| 11 | 3.76 | Ta 33% | 0.40 | 7.21 | −2.24 | 1.79 |
| 12 | 4.23 | K 30% | −0.76 | 0.15 | −3.11 | −1.24 |
| 13 | 4.43 | K 34% | 2.89 | 0.43 | 1.13 | 1.48 |
| 14 | 4.46 | K 36% | 0.56 | 2.97 | 0.37 | 1.30 |
| 15 | 4.66 | K 48% | 1.40 | 1.73 | 1.97 | 1.70 |
| 16 | 4.71 | K 61% | 1.12 | 2.17 | 1.78 | 1.69 |
| 17 | 4.77 | K 72% | 1.35 | 1.25 | 2.04 | 1.55 |
| 18 | 4.83 | K 75% | 1.46 | 2.10 | 1.71 | 1.76 |
| 19 | 4.91 | K 64% | 1.66 | 2.05 | 1.73 | 1.81 |
| 20 | 4.98 | K 72% | 1.33 | 2.37 | 2.39 | 2.03 |
| 21 | 4.99 | K 73% | 1.76 | 1.21 | 1.98 | 1.65 |
| 22 | 5.03 | K 73% | 0.71 | 2.15 | 2.29 | 1.72 |
| 23 | 5.06 | K 69% | 2.11 | 1.82 | 1.99 | 1.97 |
| 24 | 5.09 | K 69% | 1.98 | 1.48 | 1.29 | 1.58 |
| 25 | 5.15 | K 84% | 2.23 | 1.71 | 1.42 | 1.79 |
| 26 | 5.22 | K 81% | 1.89 | 1.33 | 1.60 | 1.61 |
| 27 | 5.23 | K 76% | 2.03 | 1.29 | 1.25 | 1.52 |
| 28 | 5.27 | K 71% | 1.76 | 0.70 | 1.43 | 1.30 |
| 29 | 5.28 | K 76% | 1.42 | 1.28 | 1.14 | 1.28 |
| 30 | 5.34 | K 82% | 1.75 | 1.86 | 1.43 | 1.68 |
| 31 | 5.38 | K 77% | 1.31 | 1.42 | 1.08 | 1.27 |
| 32 | 5.46 | K 86% | 2.10 | 1.52 | 1.19 | 1.60 |
| 33 | 5.49 | K 77% | 1.90 | 1.99 | 1.10 | 1.66 |
| 34 | 5.54 | K 89% | 2.06 | 1.69 | 1.25 | 1.67 |
| 35 | 5.56 | K 86% | 1.35 | 0.91 | 1.41 | 1.22 |
| 36 | 5.75 | K 58% | 0.36 | 1.03 | −1.73 | −0.11 |
| 37 | 5.98 | K 68% | 1.14 | 1.76 | 2.76 | 1.89 |
| 38 | 6.12 | K 68% | 2.24 | 1.80 | 1.73 | 1.92 |
| 39 | 6.13 | K 51% | 1.09 | 1.99 | 1.31 | 1.46 |
| 40 | 6.16 | K 58% | 1.18 | 2.06 | 0.89 | 1.37 |
| 41 | 6.21 | K 48% | 0.91 | 0.81 | 1.24 | 0.99 |
| 42 | 6.24 | O 57% | 1.19 | 0.09 | 1.20 | 0.83 |
| 43 | 6.25 | O 63% | −0.03 | 1.57 | −0.38 | 0.39 |
| 44 | 6.33 | O 78% | 0.29 | −0.25 | 0.47 | 0.17 |
| 45 | 6.38 | O 89% | −0.83 | −0.53 | 0.57 | −0.26 |
| 46 | 6.47 | K 43% | 1.56 | 1.68 | 1.73 | 1.66 |
| 47 | 6.53 | K 48% | 0.96 | 1.37 | 2.09 | 1.47 |
| 48 | 6.57 | K 44% | 1.55 | 2.06 | 0.75 | 1.45 |
| 49 | 6.66 | K 44% | 1.43 | 1.16 | 1.28 | 1.29 |
| 50 | 6.83 | O 41% | 1.36 | 3.44 | 0.55 | 1.78 |
| 51 | 6.87 | O 53% | 1.48 | 1.51 | 1.19 | 1.40 |
| 52 | 6.90 | O 69% | −0.35 | 0.97 | 1.05 | 0.56 |
| 53 | 6.97 | O 56% | 2.29 | 1.20 | 0.83 | 1.44 |
| 54 | 6.98 | O 61% | 1.22 | 0.71 | 1.11 | 1.01 |
| 55 | 7.05 | O 66% | 1.11 | 0.85 | 1.26 | 1.07 |
| 56 | 7.09 | O 69% | 0.91 | 0.57 | 1.04 | 0.84 |
| 57 | 7.13 | O 61% | 1.43 | 1.02 | 1.04 | 1.16 |
| 58 | 7.21 | O 50% | 0.63 | 0.79 | 0.85 | 0.76 |
| 59 | 7.39 | O 52% | 0.35 | 0.99 | 1.84 | 1.06 |
| 60 | 7.59 | O 68% | −0.18 | −0.23 | −0.55 | −0.32 |
| 61 | 7.65 | O 66% | 0.59 | 0.40 | −0.35 | 0.22 |
| 62 | 7.81 | O 73% | 1.06 | 0.89 | 0.59 | 0.85 |
| 63 | 7.87 | O 67% | 0.44 | 1.55 | 0.63 | 0.87 |
| 64 | 7.95 | O 75% | 0.89 | 0.26 | 0.27 | 0.47 |
| 65 | 7.97 | O 74% | 0.30 | 1.20 | −0.14 | 0.45 |
| 66 | 8.09 | O 75% | 0.29 | 1.29 | 0.88 | 0.82 |
| 67 | 8.14 | O 80% | 1.17 | 0.84 | 0.30 | 0.77 |
| 68 | 8.32 | O 63% | 1.11 | 0.44 | 0.63 | 0.72 |
| 69 | 8.52 | O 67% | 1.17 | 0.82 | 0.51 | 0.83 |
| 70 | 8.57 | O 66% | 1.08 | 1.37 | 0.10 | 0.85 |
| 71 | 8.70 | O 74% | 0.08 | 0.42 | −0.05 | 0.15 |
| 72 | 8.95 | O 31% | 1.23 | 0.51 | 1.81 | 1.18 |
| 73 | 9.09 | O 42% | 1.35 | 0.84 | 1.09 | 1.09 |
| 74 | 9.12 | O 42% | 1.46 | 0.57 | 1.74 | 1.26 |
| 75 | 9.31 | O 72% | 1.68 | 0.13 | 0.66 | 0.82 |
| 76 | 9.39 | O 73% | 0.83 | 1.35 | 0.51 | 0.90 |
| 77 | 9.61 | O 78% | 0.87 | 0.68 | 1.33 | 0.96 |
| 78 | 9.69 | O 72% | 1.02 | 0.53 | 1.25 | 0.93 |
| 79 | 9.77 | O 89% | 0.84 | 0.56 | 0.69 | 0.70 |
| 80 | 9.93 | O 73% | 1.04 | 0.85 | 1.19 | 1.02 |
| 81 | 10.05 | O 77% | 1.22 | 0.60 | 1.11 | 0.98 |
| 82 | 10.15 | O 67% | 1.36 | 0.49 | 0.49 | 0.78 |
| 83 | 10.22 | O 82% | 0.79 | 0.72 | 0.89 | 0.80 |
| 84 | 10.29 | O 78% | 0.84 | 0.56 | 0.57 | 0.66 |
| 85 | 10.51 | O 89% | 1.04 | 0.17 | 0.39 | 0.53 |
| 86 | 10.68 | O 85% | 0.95 | 0.75 | 0.25 | 0.65 |
| 87 | 10.94 | O 85% | 0.35 | 0.49 | 0.56 | 0.47 |
| 88 | 11.12 | O 84% | 1.36 | 0.92 | 1.27 | 1.18 |
| 89 | 11.35 | O 86% | 1.15 | 0.57 | 0.71 | 0.81 |
| 90 | 11.44 | O 91% | 0.63 | 0.32 | 1.14 | 0.69 |
| 91 | 11.48 | O 91% | 1.07 | 0.52 | 0.82 | 0.80 |
| 92 | 11.54 | O 94% | 0.67 | 0.55 | 0.70 | 0.64 |
| 93 | 11.61 | O 94% | 0.53 | 0.69 | 0.73 | 0.65 |
| 94 | 11.73 | O 94% | 0.92 | 0.42 | 0.97 | 0.77 |
| 95 | 11.88 | O 95% | 0.78 | 0.68 | 0.77 | 0.74 |
| 96 | 11.96 | O 95% | 0.81 | 0.53 | 0.65 | 0.66 |
| 97 | 12.32 | O 98% | 1.00 | 0.62 | 1.02 | 0.88 |
| 98 | 12.42 | O 97% | 0.86 | 0.71 | 0.62 | 0.73 |
| 99 | 12.46 | O 97% | 0.80 | 0.52 | 0.79 | 0.70 |
| 100 | 12.51 | O 98% | 0.81 | 0.70 | 0.81 | 0.77 |
| 101 | 13.03 | O 92% | 0.54 | 0.63 | 0.78 | 0.65 |
| 102 | 13.26 | O 90% | 0.56 | 0.57 | 0.73 | 0.62 |
| 103 | 13.35 | O 85% | 0.98 | 0.55 | 1.14 | 0.89 |
| 104 | 13.46 | O 82% | 1.31 | 0.40 | 1.74 | 1.15 |
| 105 | 13.57 | O 83% | 1.16 | 0.71 | 0.85 | 0.91 |
| 106 | 13.71 | O 77% | 1.31 | 1.42 | 0.57 | 1.10 |
| 107 | 13.78 | O 75% | 0.61 | 1.24 | 0.84 | 0.89 |
| 108 | 13.93 | O 76% | 1.19 | 1.58 | 0.91 | 1.23 |
| 109 | 14.78 | O 96% | 2.91 | 1.68 | 1.79 | 2.13 |
| 110 | 14.94 | O 95% | 3.07 | 2.26 | 1.67 | 2.33 |
| 111 | 15.21 | O 98% | 1.65 | 2.72 | 0.82 | 1.73 |
| 112 | 15.30 | O 96% | 3.26 | 1.33 | 2.19 | 2.26 |
| 113 | 15.36 | O 96% | 2.32 | 1.20 | 2.03 | 1.85 |
| 114 | 15.48 | O 98% | 2.09 | 1.85 | 1.70 | 1.88 |
| 115 | 15.67 | O 97% | 1.53 | 1.61 | 1.13 | 1.42 |
| 116 | 15.89 | O 98% | 3.20 | 1.50 | 1.39 | 2.03 |
| 117 | 16.07 | O 98% | 3.44 | 1.07 | 1.60 | 2.04 |
| 118 | 16.16 | O 99% | 1.67 | 2.51 | 1.09 | 1.76 |
| 119 | 16.31 | O 98% | 1.56 | 2.49 | 0.16 | 1.40 |
| 120 | 16.38 | O 99% | 2.14 | 1.11 | 1.19 | 1.48 |
| 121 | 16.62 | O 99% | 1.35 | 1.17 | 0.90 | 1.14 |
| 122 | 16.84 | O 98% | 1.16 | 1.89 | −0.05 | 1.00 |
| 123 | 16.90 | O 99% | 2.94 | 1.42 | 1.11 | 1.82 |
| 124 | 17.07 | O 97% | 4.55 | 1.97 | 0.41 | 2.31 |
| 125 | 17.36 | O 99% | 1.41 | 3.17 | 0.87 | 1.82 |
| 126 | 17.64 | O 94% | 0.51 | 1.48 | −2.62 | −0.21 |
| 127 | 17.73 | O 89% | 0.95 | 0.38 | −3.18 | −0.62 |
| 128 | 20.95 | O 99% | 2.14 | 1.69 | 1.19 | 1.67 |
| 129 | 21.94 | O 98% | 1.45 | 1.50 | 0.43 | 1.13 |
| 130 | 25.13 | O 98% | 1.07 | 1.82 | 0.98 | 1.29 |
| 131 | 25.98 | O 98% | 1.51 | 1.22 | 0.88 | 1.20 |
| 132 | 26.08 | O 98% | 1.26 | 1.96 | 1.05 | 1.42 |
| 133 | 26.40 | O 98% | 1.44 | 0.82 | 1.10 | 1.12 |
| 134 | 27.18 | O 98% | 1.24 | 1.33 | 1.02 | 1.20 |
| 135 | 27.43 | O 98% | 1.36 | 1.56 | 1.30 | 1.41 |

Over the whole mesh, with the branches numbered by frequency at each wave vector:

| Branch | Range (THz) | Mean γ | Its standard deviation | Heat capacity at 300 K (k) | Mostly |
| --- | --- | --- | --- | --- | --- |
| 1 | 0.42 to 1.96 | 8.84 | 5.78 | 0.995 | Ta 50% |
| 2 | 0.46 to 2.11 | 3.11 | 3.49 | 0.993 | Ta 48% |
| 3 | 0.68 to 2.33 | 0.77 | 3.49 | 0.991 | Ta 62% |
| 4 | 1.83 to 2.71 | 3.40 | 2.64 | 0.988 | Ta 60% |
| 5 | 2.07 to 2.98 | 2.02 | 2.35 | 0.985 | Ta 56% |
| 6 | 2.53 to 3.44 | 0.34 | 1.60 | 0.981 | Ta 39% |
| 7 | 2.87 to 3.60 | 1.89 | 1.88 | 0.977 | Ta 33% |
| 8 | 3.24 to 3.84 | 1.58 | 1.24 | 0.974 | Ta 35% |
| 9 | 3.45 to 4.03 | 1.91 | 0.83 | 0.971 | Ta 33% |
| 10 | 3.62 to 4.27 | 2.02 | 0.94 | 0.967 | K 29% |
| 11 | 3.79 to 4.42 | 1.68 | 0.85 | 0.964 | K 35% |
| 12 | 4.05 to 4.57 | 1.80 | 0.53 | 0.961 | K 39% |
| 13 | 4.23 to 4.65 | 1.89 | 0.36 | 0.959 | K 44% |
| 14 | 4.33 to 4.72 | 1.86 | 0.31 | 0.957 | K 48% |
| 15 | 4.46 to 4.80 | 1.73 | 0.28 | 0.955 | K 53% |
| 16 | 4.53 to 4.88 | 1.60 | 0.27 | 0.953 | K 58% |
| 17 | 4.67 to 4.91 | 1.58 | 0.25 | 0.952 | K 60% |
| 18 | 4.75 to 4.96 | 1.55 | 0.27 | 0.951 | K 62% |
| 19 | 4.83 to 5.00 | 1.53 | 0.37 | 0.950 | K 64% |
| 20 | 4.87 to 5.03 | 1.48 | 0.39 | 0.949 | K 65% |
| 21 | 4.91 to 5.08 | 1.44 | 0.37 | 0.948 | K 65% |
| 22 | 4.93 to 5.12 | 1.47 | 0.32 | 0.947 | K 68% |
| 23 | 4.98 to 5.18 | 1.44 | 0.30 | 0.946 | K 69% |
| 24 | 5.04 to 5.20 | 1.46 | 0.32 | 0.945 | K 71% |
| 25 | 5.11 to 5.24 | 1.48 | 0.25 | 0.945 | K 73% |
| 26 | 5.15 to 5.30 | 1.47 | 0.27 | 0.944 | K 74% |
| 27 | 5.20 to 5.34 | 1.46 | 0.24 | 0.943 | K 75% |
| 28 | 5.23 to 5.39 | 1.48 | 0.25 | 0.942 | K 77% |
| 29 | 5.28 to 5.42 | 1.49 | 0.20 | 0.941 | K 77% |
| 30 | 5.33 to 5.49 | 1.42 | 0.24 | 0.940 | K 75% |
| 31 | 5.36 to 5.54 | 1.35 | 0.28 | 0.939 | K 74% |
| 32 | 5.39 to 5.62 | 1.33 | 0.28 | 0.938 | K 73% |
| 33 | 5.42 to 5.67 | 1.30 | 0.29 | 0.937 | K 73% |
| 34 | 5.48 to 5.76 | 1.32 | 0.29 | 0.936 | K 72% |
| 35 | 5.55 to 5.85 | 1.37 | 0.29 | 0.935 | K 71% |
| 36 | 5.59 to 5.92 | 1.27 | 0.34 | 0.933 | K 67% |
| 37 | 5.60 to 6.01 | 1.34 | 0.36 | 0.932 | K 65% |
| 38 | 5.70 to 6.08 | 1.22 | 0.41 | 0.930 | K 59% |
| 39 | 5.76 to 6.15 | 1.26 | 0.38 | 0.929 | K 56% |
| 40 | 5.81 to 6.19 | 1.25 | 0.42 | 0.927 | K 50% |
| 41 | 5.87 to 6.23 | 1.31 | 0.40 | 0.925 | K 49% |
| 42 | 5.91 to 6.31 | 1.30 | 0.42 | 0.924 | K 46% |
| 43 | 5.97 to 6.40 | 1.28 | 0.43 | 0.922 | K 43% |
| 44 | 6.05 to 6.46 | 1.32 | 0.40 | 0.920 | K 42% |
| 45 | 6.21 to 6.52 | 1.34 | 0.42 | 0.919 | O 44% |
| 46 | 6.26 to 6.58 | 1.31 | 0.39 | 0.917 | O 44% |
| 47 | 6.34 to 6.67 | 1.33 | 0.37 | 0.915 | O 46% |
| 48 | 6.43 to 6.70 | 1.30 | 0.36 | 0.913 | O 47% |
| 49 | 6.49 to 6.78 | 1.30 | 0.35 | 0.911 | O 49% |
| 50 | 6.57 to 6.84 | 1.27 | 0.35 | 0.909 | O 51% |
| 51 | 6.64 to 6.97 | 1.24 | 0.31 | 0.908 | O 52% |
| 52 | 6.65 to 7.04 | 1.18 | 0.31 | 0.906 | O 55% |
| 53 | 6.74 to 7.12 | 1.13 | 0.29 | 0.904 | O 56% |
| 54 | 6.86 to 7.27 | 1.08 | 0.30 | 0.902 | O 57% |
| 55 | 6.92 to 7.31 | 1.01 | 0.32 | 0.899 | O 59% |
| 56 | 7.03 to 7.49 | 0.88 | 0.35 | 0.897 | O 62% |
| 57 | 7.08 to 7.60 | 0.85 | 0.32 | 0.894 | O 62% |
| 58 | 7.19 to 7.70 | 0.71 | 0.40 | 0.891 | O 64% |
| 59 | 7.27 to 7.76 | 0.66 | 0.38 | 0.889 | O 65% |
| 60 | 7.37 to 7.85 | 0.68 | 0.36 | 0.886 | O 66% |
| 61 | 7.42 to 7.96 | 0.69 | 0.34 | 0.883 | O 66% |
| 62 | 7.52 to 8.05 | 0.66 | 0.36 | 0.880 | O 67% |
| 63 | 7.64 to 8.14 | 0.69 | 0.32 | 0.877 | O 66% |
| 64 | 7.79 to 8.25 | 0.74 | 0.32 | 0.873 | O 67% |
| 65 | 7.90 to 8.31 | 0.79 | 0.30 | 0.870 | O 65% |
| 66 | 8.00 to 8.41 | 0.75 | 0.32 | 0.866 | O 66% |
| 67 | 8.16 to 8.65 | 0.79 | 0.27 | 0.863 | O 67% |
| 68 | 8.31 to 8.72 | 0.72 | 0.27 | 0.859 | O 68% |
| 69 | 8.41 to 8.93 | 0.72 | 0.25 | 0.854 | O 70% |
| 70 | 8.56 to 9.01 | 0.73 | 0.24 | 0.850 | O 70% |
| 71 | 8.72 to 9.21 | 0.75 | 0.28 | 0.845 | O 69% |
| 72 | 8.86 to 9.31 | 0.86 | 0.29 | 0.840 | O 66% |
| 73 | 8.98 to 9.42 | 0.94 | 0.28 | 0.836 | O 65% |
| 74 | 9.14 to 9.57 | 0.95 | 0.24 | 0.831 | O 68% |
| 75 | 9.33 to 9.71 | 0.89 | 0.26 | 0.827 | O 70% |
| 76 | 9.40 to 9.82 | 0.79 | 0.21 | 0.824 | O 75% |
| 77 | 9.56 to 9.88 | 0.80 | 0.18 | 0.820 | O 76% |
| 78 | 9.68 to 9.95 | 0.80 | 0.16 | 0.817 | O 76% |
| 79 | 9.80 to 10.01 | 0.74 | 0.15 | 0.814 | O 80% |
| 80 | 9.92 to 10.10 | 0.73 | 0.14 | 0.811 | O 82% |
| 81 | 9.98 to 10.23 | 0.73 | 0.15 | 0.808 | O 83% |
| 82 | 10.09 to 10.28 | 0.73 | 0.13 | 0.805 | O 81% |
| 83 | 10.17 to 10.37 | 0.78 | 0.12 | 0.803 | O 78% |
| 84 | 10.23 to 10.55 | 0.79 | 0.14 | 0.799 | O 75% |
| 85 | 10.30 to 10.78 | 0.82 | 0.16 | 0.795 | O 77% |
| 86 | 10.42 to 10.93 | 0.79 | 0.15 | 0.789 | O 84% |
| 87 | 10.55 to 11.11 | 0.68 | 0.10 | 0.783 | O 90% |
| 88 | 10.74 to 11.29 | 0.71 | 0.10 | 0.777 | O 91% |
| 89 | 10.94 to 11.58 | 0.71 | 0.10 | 0.770 | O 91% |
| 90 | 11.16 to 11.64 | 0.75 | 0.09 | 0.764 | O 90% |
| 91 | 11.35 to 11.76 | 0.75 | 0.09 | 0.759 | O 89% |
| 92 | 11.42 to 11.99 | 0.80 | 0.12 | 0.753 | O 88% |
| 93 | 11.58 to 12.09 | 0.80 | 0.09 | 0.748 | O 88% |
| 94 | 11.68 to 12.27 | 0.78 | 0.10 | 0.743 | O 88% |
| 95 | 11.79 to 12.34 | 0.78 | 0.08 | 0.738 | O 88% |
| 96 | 11.84 to 12.44 | 0.77 | 0.08 | 0.734 | O 88% |
| 97 | 11.99 to 12.55 | 0.79 | 0.09 | 0.730 | O 89% |
| 98 | 12.12 to 12.82 | 0.74 | 0.09 | 0.723 | O 91% |
| 99 | 12.39 to 12.92 | 0.76 | 0.05 | 0.718 | O 93% |
| 100 | 12.48 to 12.95 | 0.73 | 0.07 | 0.715 | O 91% |
| 101 | 12.95 to 13.20 | 0.82 | 0.11 | 0.704 | O 91% |
| 102 | 13.00 to 13.27 | 0.78 | 0.07 | 0.700 | O 91% |
| 103 | 13.14 to 13.36 | 0.82 | 0.07 | 0.696 | O 89% |
| 104 | 13.28 to 13.48 | 0.84 | 0.09 | 0.692 | O 88% |
| 105 | 13.35 to 13.56 | 0.90 | 0.10 | 0.689 | O 86% |
| 106 | 13.46 to 13.70 | 0.95 | 0.11 | 0.686 | O 83% |
| 107 | 13.59 to 13.83 | 0.97 | 0.08 | 0.680 | O 79% |
| 108 | 13.74 to 14.16 | 1.23 | 0.13 | 0.671 | O 78% |
| 109 | 14.02 to 14.91 | 2.07 | 0.38 | 0.652 | O 92% |
| 110 | 14.40 to 15.06 | 2.16 | 0.38 | 0.639 | O 95% |
| 111 | 14.72 to 15.29 | 2.01 | 0.24 | 0.629 | O 97% |
| 112 | 14.94 to 15.36 | 1.80 | 0.24 | 0.624 | O 97% |
| 113 | 15.06 to 15.49 | 1.81 | 0.24 | 0.619 | O 97% |
| 114 | 15.22 to 15.66 | 1.76 | 0.27 | 0.614 | O 97% |
| 115 | 15.46 to 15.84 | 1.95 | 0.31 | 0.607 | O 98% |
| 116 | 15.64 to 15.99 | 1.80 | 0.29 | 0.601 | O 98% |
| 117 | 15.88 to 16.23 | 1.76 | 0.32 | 0.594 | O 98% |
| 118 | 16.01 to 16.34 | 1.73 | 0.34 | 0.588 | O 99% |
| 119 | 16.16 to 16.56 | 1.65 | 0.31 | 0.582 | O 98% |
| 120 | 16.37 to 16.74 | 1.29 | 0.32 | 0.575 | O 98% |
| 121 | 16.59 to 16.86 | 1.44 | 0.23 | 0.569 | O 98% |
| 122 | 16.71 to 17.02 | 1.57 | 0.31 | 0.563 | O 98% |
| 123 | 16.89 to 17.26 | 1.56 | 0.42 | 0.556 | O 98% |
| 124 | 17.09 to 17.40 | 1.74 | 0.21 | 0.548 | O 98% |
| 125 | 17.32 to 17.74 | 0.26 | 0.37 | 0.539 | O 95% |
| 126 | 17.59 to 18.06 | −0.38 | 0.19 | 0.527 | O 90% |
| 127 | 17.75 to 20.59 | 1.59 | 0.49 | 0.455 | O 97% |
| 128 | 20.92 to 21.52 | 1.38 | 0.15 | 0.417 | O 98% |
| 129 | 21.51 to 21.97 | 1.06 | 0.09 | 0.395 | O 97% |
| 130 | 24.79 to 25.50 | 1.29 | 0.05 | 0.300 | O 96% |
| 131 | 25.55 to 26.00 | 1.33 | 0.06 | 0.285 | O 97% |
| 132 | 25.87 to 26.39 | 1.25 | 0.10 | 0.274 | O 97% |
| 133 | 26.34 to 26.82 | 1.22 | 0.08 | 0.265 | O 98% |
| 134 | 26.49 to 27.16 | 1.22 | 0.05 | 0.257 | O 98% |
| 135 | 27.44 to 27.82 | 1.35 | 0.03 | 0.241 | O 99% |

#### Expansion to first order

Warming at a fixed cell builds up a thermal pressure, positive in compression, whose slope with temperature is Σ c·γᵢ/V over the modes, where c is a mode's heat capacity. Letting the cell yield turns that into α = S·Σ c·γ/V. At 300 K, Cv = 2.3895 k per atom and V = 12.247 Å³ per atom, so Cv/V = 2.6939 MPa/K.

| Direction | γ, weighted by heat capacity | Thermal pressure's slope (MPa/K) | α (10⁻⁶/K) |
| --- | --- | --- | --- |
| xx | 1.686 | 4.543 | 8.99 |
| yy | 1.309 | 3.527 | 6.73 |
| zz | 0.862 | 2.322 | 2.09 |
| yz | 0.166 | 0.448 | 3.71 |
| xz | −0.826 | −2.226 | −15.41 |
| xy | 0.148 | 0.399 | 2.66 |

The first three add up to a volume coefficient of 17.8×10⁻⁶/K, and the shears are engineering strains. The tensor's principal values are −3.4, 7.2, 14.0×10⁻⁶/K. Zero-point motion alone swells the static cell by 0.52% in volume. The heat capacity at constant pressure adds T·V·α·C·α, which is 0.0283 k per atom at 300 K.

| T (K) | γ = αBV/Cv | α along a (10⁻⁶/K) | along b | along c | α volume | Volume over the static one (%) | Cp (J/(K mol of atoms)) |
| --- | --- | --- | --- | --- | --- | --- | --- |
| 30 | 1.376 | 0.90 | −2.18 | 1.41 | 0.74 | 0.516 | 0.647 |
| 40 | 1.292 | 1.48 | −2.86 | 2.04 | 1.47 | 0.517 | 1.378 |
| 50 | 1.269 | 2.05 | −3.13 | 2.61 | 2.49 | 0.519 | 2.377 |
| 75 | 1.218 | 3.34 | −2.98 | 3.87 | 5.41 | 0.529 | 5.374 |
| 100 | 1.172 | 4.35 | −2.50 | 4.90 | 8.04 | 0.546 | 8.311 |
| 125 | 1.140 | 5.15 | −2.04 | 5.76 | 10.22 | 0.569 | 10.872 |
| 150 | 1.119 | 5.81 | −1.68 | 6.48 | 12.01 | 0.597 | 13.026 |
| 200 | 1.098 | 6.82 | −1.20 | 7.62 | 14.70 | 0.664 | 16.288 |
| 250 | 1.088 | 7.55 | −0.94 | 8.42 | 16.54 | 0.742 | 18.530 |
| 300 | 1.083 | 8.07 | −0.78 | 8.99 | 17.82 | 0.828 | 20.103 |
| 350 | 1.080 | 8.45 | −0.68 | 9.40 | 18.73 | 0.920 | 21.239 |
| 400 | 1.078 | 8.73 | −0.61 | 9.70 | 19.40 | 1.015 | 22.082 |
| 450 | 1.077 | 8.94 | −0.56 | 9.93 | 19.90 | 1.114 | 22.727 |
| 500 | 1.077 | 9.10 | −0.52 | 10.10 | 20.28 | 1.214 | 23.231 |
| 600 | 1.076 | 9.33 | −0.47 | 10.34 | 20.81 | 1.420 | 23.968 |
| 700 | 1.075 | 9.47 | −0.43 | 10.49 | 21.15 | 1.630 | 24.482 |
| 800 | 1.075 | 9.57 | −0.41 | 10.60 | 21.38 | 1.842 | 24.867 |
| 900 | 1.075 | 9.64 | −0.40 | 10.67 | 21.54 | 2.057 | 25.172 |
| 1000 | 1.075 | 9.69 | −0.38 | 10.72 | 21.66 | 2.273 | 25.426 |

Under 30 K the mesh is too coarse for the few modes that count.

#### The quasi-harmonic approximation over volume

At each of these volumes the cell's shape and the atoms were relaxed in the static potential, and the phonons were calculated again. Energies are in meV per atom, the static one being measured from the static minimum.

| Change (%) | Volume (Å³/atom) | Static energy | Static pressure (GPa) | Lowest mode (THz) | Mean (THz) | Phonons' free energy at 0 K | 300 K | 600 K | 900 K | In the fit |
| --- | --- | --- | --- | --- | --- | --- | --- | --- | --- | --- |
| −3.5 | 11.818 | 8.83 | 7.008 | 0.49 | 10.442 | 64.78 | 38.88 | −46.34 | −168.71 | yes |
| −2.0 | 12.002 | 2.74 | 3.704 | 0.47 | 10.206 | 63.31 | 36.65 | −50.07 | −174.08 | yes |
| −1.0 | 12.124 | 0.66 | 1.759 | 0.45 | 10.072 | 62.48 | 35.34 | −52.28 | −177.27 | yes |
| 0.0 | 12.247 | 0.00 | 0.000 | 0.42 | 9.952 | 61.74 | 34.08 | −54.45 | −180.42 | yes |
| 1.0 | 12.369 | 0.61 | −1.552 | 0.38 | 9.850 | 61.11 | 32.98 | −56.37 | −183.22 | yes |
| 2.0 | 12.492 | 2.32 | −2.909 | 0.35 | 9.764 | 60.57 | 32.00 | −58.13 | −185.79 | yes |
| 3.5 | 12.675 | 6.67 | −4.597 | 0.29 | 9.654 | 59.89 | 30.67 | −60.54 | −189.34 | yes |
| 5.0 | 12.859 | 12.61 | −5.552 | 0.23 | 9.629 | 59.74 | 30.39 | −61.14 | −190.25 | no |
| 7.0 | 13.104 | 22.01 | −6.693 | 0.22 | 9.553 | 59.26 | 29.09 | −63.69 | −194.07 | no |
| 9.5 | 13.410 | 35.01 | −6.594 | 0.14i | 9.439 | 58.56 | 26.73 | −68.38 | −201.09 | no |

Modes that are imaginary or under 0.1 THz are left out of the sums, and take their entropy with them. So the fit uses the longest run of volumes round the static one in which a real lowest mode keeps a third of its frequency, the share that is left out changes by under 0.05%, the cell relaxed, and the results lie on smooth curves.

The static energy is fitted by a third-order Birch–Murnaghan curve, which gives the calculated pressures within 0.05 GPa, and the phonons' free energy by a parabola, which misses it at 300 K by at most 0.019 meV per atom. Their sum F is least at the equilibrium volume. There B = V·∂²F/∂V², α = (∂s/∂V)/B with s the entropy, and Cp = Cv + T·V·B·α².

| T (K) | Volume (Å³/atom) | B (GPa) | α volume (10⁻⁶/K) | The same to first order | Cp (J/(K mol of atoms)) |
| --- | --- | --- | --- | --- | --- |
| 0 | 12.3121 | 167.0 | 0.0 | 0.0 | 0.000 |
| 50 | 12.3130 | 166.9 | 3.8 | 2.5 | 2.415 |
| 75 | 12.3147 | 166.7 | 7.2 | 5.4 | 5.428 |
| 100 | 12.3173 | 166.4 | 10.1 | 8.0 | 8.367 |
| 125 | 12.3207 | 166.0 | 12.4 | 10.2 | 10.926 |
| 150 | 12.3250 | 165.5 | 14.3 | 12.0 | 13.074 |
| 200 | 12.3346 | 164.5 | 17.0 | 14.7 | 16.319 |
| 250 | 12.3458 | 163.6 | 18.8 | 16.5 | 18.536 |
| 300 | 12.3578 | 162.7 | 20.0 | 17.8 | 20.082 |
| 350 | 12.3704 | 161.8 | 20.8 | 18.7 | 21.187 |
| 400 | 12.3835 | 161.1 | 21.4 | 19.4 | 22.000 |
| 450 | 12.3968 | 160.4 | 21.8 | 19.9 | 22.612 |
| 500 | 12.4103 | 159.7 | 22.0 | 20.3 | 23.084 |
| 600 | 12.4379 | 158.6 | 22.2 | 20.8 | 23.754 |
| 700 | 12.4656 | 157.7 | 22.3 | 21.2 | 24.198 |
| 800 | 12.4934 | 156.9 | 22.2 | 21.4 | 24.511 |
| 900 | 12.5209 | 156.3 | 22.0 | 21.5 | 24.741 |
| 1000 | 12.5483 | 155.7 | 21.7 | 21.7 | 24.917 |

#### Error bars

The first-order calculation was repeated with a supercell of 1485 atoms, a mesh of 6×6×6 and strains of ±1.0%. Its lowest mode is 0.54 THz. At 300 K the two runs give the following.

| Run | α along a (10⁻⁶/K) | along b | along c | α volume | γ = αBV/Cv | Static B (GPa) | Cp (J/(K mol of atoms)) | Entropy (J/(K mol of atoms)) |
| --- | --- | --- | --- | --- | --- | --- | --- | --- |
| Main | 8.07 | −0.78 | 8.99 | 17.82 | 1.08 | 163.73 | 20.10 | 20.22 |
| Repeated | 5.79 | 0.42 | 2.72 | 12.74 | 0.76 | 160.49 | 20.01 | 20.22 |

The fit over volume was repeated without an outer volume.

| Fit | B (GPa) | α volume (10⁻⁶/K) |
| --- | --- | --- |
| All volumes | 162.65 | 20.02 |
| Without the smallest | 162.30 | 20.08 |
| Without the largest | 165.28 | 19.72 |

The potential was tested against r²SCAN+rVV10 (with parallel spins, and U = 1.80 eV on Ru, from the calculation of U) in a cell of 45 atoms of ordering F1-11, at rest and with every atom moved at random by about 0.06 Å along each axis, one way and then the opposite way. The part of the forces that changes sign is harmonic, and the part that keeps its sign is anharmonic.

| Part | DFT's rms force (eV/Å) | The potential's over DFT's, by least squares | Rms miss |
| --- | --- | --- | --- |
| Harmonic | 1.3132 | 0.94 | 16% |
| Anharmonic | 0.3357 | 0.98 | 17% |

Scaling each set of constants to match DFT gives a further row. The expansion goes as the cubic constants over the square of the harmonic ones, γ as their plain ratio, B as the harmonic ones, and the entropy as −1.5R times their logarithm.

| Value | Source | Arithmetic | Change |
| --- | --- | --- | --- |
| Volume expansion, first order (10⁻⁶/K) | supercell, mesh and strain | 12.74 − 17.82 | −5.08 |
| Volume expansion, first order (10⁻⁶/K) | the two theories | 20.02 − 17.82 | 2.20 |
| Volume expansion, first order (10⁻⁶/K) | the potential against DFT | 17.82 × (0.94²/0.98 − 1) | −1.75 |
| Volume expansion, quasi-harmonic over volume (10⁻⁶/K) | the two theories | 17.82 − 20.02 | −2.20 |
| Volume expansion, quasi-harmonic over volume (10⁻⁶/K) | the fit's range | 19.72 − 20.02 | −0.30 |
| Volume expansion, quasi-harmonic over volume (10⁻⁶/K) | the potential against DFT | 20.02 × (0.94²/0.98 − 1) | −1.97 |
| Grüneisen parameter, αBV/Cv | supercell, mesh and strain | 0.76 − 1.08 | −0.32 |
| Grüneisen parameter, αBV/Cv | the two theories | 2.20 × 0.0608, which is BV/Cv in 10⁶ K | 0.13 |
| Grüneisen parameter, αBV/Cv | the potential against DFT | 1.08 × (0.94/0.98 − 1) | −0.04 |
| Cp (J/(K mol of atoms)) | supercell, mesh and strain | 20.01 − 20.10 | −0.09 |
| Cp (J/(K mol of atoms)) | the expansion's bar | 2 × 5.81/24.64 × 0.24, which is Cp − Cv; 24.64 is the sum of the principal expansions without their signs | 0.11 |
| Vibrational entropy (J/(K mol of atoms)) | supercell, mesh and strain | 20.22 − 20.22 | 0.00 |
| Vibrational entropy (J/(K mol of atoms)) | the potential against DFT | 1.5R × ln 0.94 | −0.77 |
| Static bulk modulus (GPa) | supercell, mesh and strain | 160.49 − 163.73 | −3.24 |
| Static bulk modulus (GPa) | the potential against DFT | 163.73 × (1/0.94 − 1) | 10.45 |
| Bulk modulus, quasi-harmonic over volume (GPa) | the fit's range | 165.28 − 162.65 | 2.63 |
| Bulk modulus, quasi-harmonic over volume (GPa) | the potential against DFT | 162.65 × (1/0.94 − 1) | 10.38 |

A value's bar is the root of the sum of the squares of its changes, and at least one in the last place that is printed.

### The polymorph's values

| At 300 K | Value | Error bar | The bar covers | Spread among orderings |
| --- | --- | --- | --- | --- |
| Volume expansion, first order (10⁻⁶/K) | 15.4 | ±4.7 | supercell, mesh and strain; the two theories; the potential against DFT | 2.4 |
| Volume expansion, quasi-harmonic over volume (10⁻⁶/K) | 18.1 | ±3.4 | the two theories; the fit's range; the potential against DFT | 1.9 |
| Grüneisen parameter, αBV/Cv | 0.92 | ±0.27 | supercell, mesh and strain; the two theories; the potential against DFT | 0.17 |
| Cp (J/(K mol of atoms)) | 20.11 | ±0.14 | supercell, mesh and strain; the expansion's bar | 0.01 |
| Vibrational entropy (J/(K mol of atoms)) | 20.21 | ±0.84 | supercell, mesh and strain; the potential against DFT | 0.00 |
| Static bulk modulus (GPa) | 159.8 | ±11.6 | supercell, mesh and strain; the potential against DFT | 3.9 |
| Bulk modulus, quasi-harmonic over volume (GPa) | 159.2 | ±12.4 | the fit's range; the potential against DFT | 3.4 |
| Cp (J/(g K)) | 0.474 | ±0.003 | supercell, mesh and strain; the expansion's bar | 0.000 |
| Debye temperature of the hot limit, from the mean square frequency (K) | 709 | not calculated | nothing | 0 |

The linear expansion of ordering S67 at 300 K, to first order and in 10⁻⁶/K, is:

| Run | Along a | Along b | Along c | Least principal value | Middle | Greatest |
| --- | --- | --- | --- | --- | --- | --- |
| Main | 10.2 | −5.5 | 14.8 | −10.0 | 7.5 | 15.6 |
| Repeated with other settings | 5.9 | −0.7 | 11.3 | −4.1 | 5.8 | 11.6 |

As a test, six supercells were drawn from the harmonic phonons' own distribution of displacements, with zero-point motion. This is the rms force that the harmonic constants miss in them, as a share of the whole, at the first of 100, 300 and 600 K where it passes 40%. The test's supercell is smaller than the phonons', and has harmonic constants of its own. A large share need not shift an element's mean frequency much.

| T (K) | All atoms of ordering S67 | O | K | Nb | Ru | Ta |
| --- | --- | --- | --- | --- | --- | --- |
| 300 | 37% | 32% | 19% | 50% | 35% | 48% |
| 600 | 54% | 50% | 27% | 69% | 50% | 60% |

| T (K) | All atoms of ordering F1-11 | O | K | Nb | Ru | Ta |
| --- | --- | --- | --- | --- | --- | --- |
| 300 | 38% | 34% | 19% | 52% | 36% | 50% |
| 600 | 54% | 50% | 28% | 65% | 48% | 66% |

Each error bar is the weighted mean of the orderings' own. No bar covers anharmonicity beyond the quasi-harmonic level or the functional's error. The test against DFT enters only as overall ratios of the forces in a fixed cell, and strains nothing, so the potential's error can be far over these bars, most of all in the bulk modulus. Even at 100 K the two routes give 4.4 and 7.5 × 10⁻⁶/K for ordering S67, so their difference may be partly numerical. The potential has no spins, so magnetic order, its heat capacity and its coupling to the lattice are left out. In ordering S67 54% of the rms force at 600 K isn't harmonic, so its values at that temperature and above are rough. For Nb in ordering S67 50% of the rms force isn't harmonic at 300 K, so that element's motion is rough from there. In ordering F1-11 54% of the rms force at 600 K isn't harmonic, so its values at that temperature and above are rough. For Nb in ordering F1-11 52% of the rms force isn't harmonic at 300 K, so that element's motion is rough from there. No separate long-range electric term is added to the phonons, so the splitting of longitudinal from transverse optical modes is missing at Γ and rough near it. Values above room temperature assume that the phase survives.



## Thermal conductivity of the lattice of polymorph F1

The phonons here are calculated in the learned interatomic potential that was used for the structure search.

Phonons carry heat in two ways. Each mode travels as a particle until it is scattered, which gives κ = Σ c·v·v·τ/V from its heat capacity c, group velocity v and lifetime τ. Where branches lie closer together than their widths, heat also passes between them like a wave. That second part, the coherence, comes from the terms of the Green–Kubo formula that join two different branches at one wave vector, each weighted by a Lorentzian of their difference in frequency with the sum of their widths. It is negligible in simple crystals, but its share grows with temperature, and it can dominate in large or soft cells. Both need the modes' widths, and so the cubic part of the energy.

Polymorph F1 is an ensemble of orderings. The values are for ordering S67 (P1, 60 atoms) and ordering F1-11 (P1, 45 atoms), which stand for 50% and 50% of its weight at 300 K, each for itself and for any uncalculated orderings that are assigned to it. Its values are their averages with those weights, scaled to add up to one, at every temperature, and a spread is their weighted standard deviation. Each is a periodic ordering, so disorder within a crystal isn't included.

### Ordering S67

The structure (60 atoms in the primitive cell) is at rest in the potential, and its harmonic constants come from a supercell of 3240 atoms.

#### How anharmonic it is

Six supercells were drawn at each temperature from the harmonic phonons' own distribution of displacements, with zero-point motion and without modes under 0.3 THz. The measure is the rms of the force that the harmonic constants miss, over the rms of the whole force. The test's supercell is smaller than the phonons', and has harmonic constants of its own. Perturbation theory is taken here to be rough where that passes 0.4.

| T (K) | All atoms | O | K | Nb | Ru | Ta |
| --- | --- | --- | --- | --- | --- | --- |
| 100 | 0.245 | 0.193 | 0.141 | 0.377 | 0.259 | 0.363 |
| 300 | 0.367 | 0.322 | 0.192 | 0.503 | 0.354 | 0.476 |
| 600 | 0.540 | 0.502 | 0.272 | 0.686 | 0.503 | 0.598 |

#### Third-order force constants

Each atom of the primitive cell was moved by ±0.03 Å along each axis, together with each atom within 5.03 Å of it, in a supercell of 240 atoms. That took 110,160 supercells. From the force F on a third atom, Φ = −[F(+,+) − F(+,−) − F(−,+) + F(−,−)]/(4h²), where h is the step. The constants were kept for the 75,156 ordered sets of three atoms, the first in the primitive cell, that all lie within that range of one another. They should not depend on the order of the three, and averaging over the orders changed them by 0.52%. They should also sum to zero over any one atom, since moving the whole crystal costs nothing. The cut-off breaks that rule slightly, and restoring it changed them by 3.83%.

#### Widths

A mode decays into two others, or merges with one, at a rate given by the golden rule, and its width is that rate over 2π. The sum runs over a mesh of 64 wave vectors, of which 36 are distinct, with tetrahedra for the conservation of energy. Natural isotopes add a width that doesn't depend on temperature. Widths here are full widths in THz, and a lifetime is τ = 1/(2π × width). These are the optical modes at Γ. The rule fails for a mode that is wider than its frequency, and overstates the isotopes' width in a flat branch. No separate long-range electric term is added to the phonons, so the splitting of longitudinal from transverse optical modes is missing at Γ and rough near it.

| Mode | THz | Width at 100 K | 300 K | 600 K | From isotopes | Lifetime at 300 K (ps) |
| --- | --- | --- | --- | --- | --- | --- |
| 4 | 1.46 | 0.0750 | 0.3185 | 0.6710 | 0.0000 | 0.500 |
| 5 | 1.51 | 0.0673 | 0.2938 | 0.6249 | 0.0000 | 0.542 |
| 6 | 1.97 | 0.0256 | 0.1261 | 0.2730 | 0.0000 | 1.26 |
| 7 | 2.15 | 0.0904 | 0.3696 | 0.7718 | 0.0000 | 0.431 |
| 8 | 2.33 | 0.1472 | 0.6019 | 1.2576 | 0.0000 | 0.264 |
| 9 | 2.76 | 0.0632 | 0.2683 | 0.5656 | 0.0001 | 0.593 |
| 10 | 3.22 | 0.2035 | 0.7497 | 1.5470 | 0.0000 | 0.212 |
| 11 | 3.58 | 0.0620 | 0.2487 | 0.5234 | 0.0000 | 0.640 |
| 12 | 3.75 | 0.0531 | 0.2259 | 0.4804 | 0.0000 | 0.704 |
| 13 | 3.84 | 0.0935 | 0.3967 | 0.8372 | 0.0000 | 0.401 |
| 14 | 4.00 | 0.1066 | 0.4066 | 0.8484 | 0.0001 | 0.391 |
| 15 | 4.15 | 0.1245 | 0.4980 | 1.0462 | 0.0002 | 0.319 |
| 16 | 4.35 | 0.0549 | 0.2063 | 0.4291 | 0.0006 | 0.769 |
| 17 | 4.50 | 0.0623 | 0.2218 | 0.4588 | 0.0006 | 0.716 |
| 18 | 4.53 | 0.0373 | 0.1445 | 0.3025 | 0.0011 | 1.09 |
| 19 | 4.60 | 0.0612 | 0.2246 | 0.4674 | 0.0010 | 0.706 |
| 20 | 4.66 | 0.0397 | 0.1537 | 0.3215 | 0.0006 | 1.03 |
| 21 | 4.71 | 0.0410 | 0.1575 | 0.3307 | 0.0014 | 1.00 |
| 22 | 4.82 | 0.0290 | 0.1210 | 0.2551 | 0.0007 | 1.31 |
| 23 | 4.90 | 0.0496 | 0.1830 | 0.3792 | 0.0031 | 0.855 |
| 24 | 4.93 | 0.0306 | 0.1241 | 0.2611 | 0.0023 | 1.26 |
| 25 | 4.94 | 0.0294 | 0.1165 | 0.2443 | 0.0033 | 1.33 |
| 26 | 4.95 | 0.0434 | 0.1674 | 0.3499 | 0.0019 | 0.940 |
| 27 | 5.01 | 0.0249 | 0.1026 | 0.2170 | 0.0043 | 1.49 |
| 28 | 5.03 | 0.0300 | 0.1189 | 0.2498 | 0.0045 | 1.29 |
| 29 | 5.05 | 0.0478 | 0.1727 | 0.3581 | 0.0042 | 0.900 |
| 30 | 5.07 | 0.0225 | 0.0945 | 0.2003 | 0.0043 | 1.61 |
| 31 | 5.09 | 0.0193 | 0.0823 | 0.1746 | 0.0044 | 1.84 |
| 32 | 5.12 | 0.0193 | 0.0864 | 0.1842 | 0.0038 | 1.76 |
| 33 | 5.15 | 0.0205 | 0.0891 | 0.1898 | 0.0046 | 1.70 |
| 34 | 5.20 | 0.0186 | 0.0792 | 0.1683 | 0.0039 | 1.91 |
| 35 | 5.23 | 0.0242 | 0.0988 | 0.2083 | 0.0040 | 1.55 |
| 36 | 5.28 | 0.0221 | 0.0884 | 0.1862 | 0.0057 | 1.69 |
| 37 | 5.29 | 0.0163 | 0.0706 | 0.1506 | 0.0066 | 2.06 |
| 38 | 5.29 | 0.0140 | 0.0609 | 0.1299 | 0.0054 | 2.40 |
| 39 | 5.31 | 0.0264 | 0.1032 | 0.2171 | 0.0036 | 1.49 |
| 40 | 5.33 | 0.0175 | 0.0759 | 0.1617 | 0.0042 | 1.99 |
| 41 | 5.34 | 0.0162 | 0.0686 | 0.1455 | 0.0052 | 2.15 |
| 42 | 5.40 | 0.0471 | 0.1707 | 0.3548 | 0.0045 | 0.909 |
| 43 | 5.47 | 0.0220 | 0.0968 | 0.2066 | 0.0053 | 1.56 |
| 44 | 5.54 | 0.0618 | 0.2213 | 0.4595 | 0.0039 | 0.707 |
| 45 | 5.62 | 0.0219 | 0.0879 | 0.1855 | 0.0041 | 1.73 |
| 46 | 5.72 | 0.0838 | 0.2863 | 0.5897 | 0.0025 | 0.551 |
| 47 | 5.84 | 0.0450 | 0.1623 | 0.3383 | 0.0018 | 0.970 |
| 48 | 5.87 | 0.1415 | 0.4505 | 0.9159 | 0.0018 | 0.352 |
| 49 | 5.94 | 0.0573 | 0.1944 | 0.4003 | 0.0017 | 0.812 |
| 50 | 6.00 | 0.0541 | 0.1956 | 0.4074 | 0.0016 | 0.807 |
| 51 | 6.00 | 0.0420 | 0.1578 | 0.3306 | 0.0017 | 0.998 |
| 52 | 6.04 | 0.0437 | 0.1556 | 0.3227 | 0.0022 | 1.01 |
| 53 | 6.07 | 0.0554 | 0.1966 | 0.4090 | 0.0017 | 0.802 |
| 54 | 6.12 | 0.0517 | 0.1914 | 0.3997 | 0.0012 | 0.827 |
| 55 | 6.16 | 0.0507 | 0.1833 | 0.3826 | 0.0020 | 0.859 |
| 56 | 6.17 | 0.0405 | 0.1494 | 0.3120 | 0.0019 | 1.05 |
| 57 | 6.20 | 0.0506 | 0.1769 | 0.3659 | 0.0013 | 0.893 |
| 58 | 6.23 | 0.0483 | 0.1795 | 0.3773 | 0.0010 | 0.882 |
| 59 | 6.26 | 0.0456 | 0.1724 | 0.3625 | 0.0012 | 0.917 |
| 60 | 6.29 | 0.0298 | 0.1219 | 0.2582 | 0.0007 | 1.30 |
| 61 | 6.33 | 0.0461 | 0.1790 | 0.3762 | 0.0006 | 0.886 |
| 62 | 6.35 | 0.0681 | 0.2428 | 0.5055 | 0.0008 | 0.653 |
| 63 | 6.41 | 0.0804 | 0.2767 | 0.5706 | 0.0010 | 0.573 |
| 64 | 6.46 | 0.0519 | 0.1877 | 0.3924 | 0.0009 | 0.844 |
| 65 | 6.48 | 0.0491 | 0.1754 | 0.3643 | 0.0006 | 0.904 |
| 66 | 6.53 | 0.0724 | 0.2659 | 0.5575 | 0.0006 | 0.597 |
| 67 | 6.59 | 0.0612 | 0.2242 | 0.4694 | 0.0012 | 0.706 |
| 68 | 6.72 | 0.1074 | 0.3642 | 0.7544 | 0.0008 | 0.436 |
| 69 | 6.74 | 0.0802 | 0.2872 | 0.6015 | 0.0007 | 0.553 |
| 70 | 6.82 | 0.1017 | 0.3545 | 0.7384 | 0.0010 | 0.448 |
| 71 | 6.84 | 0.0889 | 0.2951 | 0.6105 | 0.0009 | 0.538 |
| 72 | 6.87 | 0.1009 | 0.3524 | 0.7374 | 0.0010 | 0.450 |
| 73 | 6.91 | 0.0599 | 0.2136 | 0.4470 | 0.0007 | 0.742 |
| 74 | 6.97 | 0.0661 | 0.2278 | 0.4734 | 0.0006 | 0.697 |
| 75 | 7.09 | 0.0930 | 0.3246 | 0.6783 | 0.0006 | 0.489 |
| 76 | 7.14 | 0.0857 | 0.2878 | 0.5976 | 0.0007 | 0.552 |
| 77 | 7.20 | 0.0733 | 0.2553 | 0.5348 | 0.0007 | 0.622 |
| 78 | 7.31 | 0.0684 | 0.2352 | 0.4899 | 0.0005 | 0.675 |
| 79 | 7.34 | 0.1526 | 0.5030 | 1.0386 | 0.0008 | 0.316 |
| 80 | 7.40 | 0.0637 | 0.2343 | 0.4951 | 0.0005 | 0.678 |
| 81 | 7.48 | 0.1648 | 0.5423 | 1.1222 | 0.0004 | 0.293 |
| 82 | 7.62 | 0.1140 | 0.3814 | 0.7900 | 0.0006 | 0.417 |
| 83 | 7.65 | 0.0867 | 0.2880 | 0.6029 | 0.0007 | 0.551 |
| 84 | 7.74 | 0.1031 | 0.3510 | 0.7350 | 0.0005 | 0.453 |
| 85 | 7.79 | 0.1349 | 0.4335 | 0.8966 | 0.0004 | 0.367 |
| 86 | 7.91 | 0.0641 | 0.2172 | 0.4515 | 0.0004 | 0.731 |
| 87 | 8.11 | 0.0983 | 0.3254 | 0.6793 | 0.0010 | 0.488 |
| 88 | 8.23 | 0.0661 | 0.2265 | 0.4738 | 0.0006 | 0.701 |
| 89 | 8.27 | 0.2050 | 0.6694 | 1.3890 | 0.0005 | 0.238 |
| 90 | 8.37 | 0.1147 | 0.3793 | 0.7916 | 0.0013 | 0.418 |
| 91 | 8.46 | 0.1158 | 0.4057 | 0.8559 | 0.0006 | 0.392 |
| 92 | 8.53 | 0.2063 | 0.6713 | 1.3929 | 0.0003 | 0.237 |
| 93 | 8.61 | 0.1555 | 0.5008 | 1.0368 | 0.0003 | 0.318 |
| 94 | 8.76 | 0.1145 | 0.3986 | 0.8403 | 0.0008 | 0.398 |
| 95 | 8.88 | 0.1024 | 0.3646 | 0.7771 | 0.0006 | 0.436 |
| 96 | 8.91 | 0.1119 | 0.4045 | 0.8592 | 0.0005 | 0.393 |
| 97 | 9.20 | 0.0811 | 0.2790 | 0.5940 | 0.0030 | 0.564 |
| 98 | 9.29 | 0.1257 | 0.3981 | 0.8273 | 0.0014 | 0.398 |
| 99 | 9.44 | 0.0941 | 0.3026 | 0.6331 | 0.0014 | 0.523 |
| 100 | 9.46 | 0.0664 | 0.2020 | 0.4158 | 0.0007 | 0.785 |
| 101 | 9.50 | 0.1073 | 0.3687 | 0.7801 | 0.0010 | 0.430 |
| 102 | 9.66 | 0.1321 | 0.4097 | 0.8565 | 0.0043 | 0.384 |
| 103 | 9.78 | 0.0716 | 0.2309 | 0.4874 | 0.0030 | 0.680 |
| 104 | 9.81 | 0.0958 | 0.2757 | 0.5652 | 0.0014 | 0.574 |
| 105 | 9.95 | 0.0973 | 0.2979 | 0.6199 | 0.0024 | 0.530 |
| 106 | 9.99 | 0.0902 | 0.2628 | 0.5443 | 0.0033 | 0.598 |
| 107 | 10.01 | 0.0948 | 0.2878 | 0.5968 | 0.0018 | 0.549 |
| 108 | 10.08 | 0.0850 | 0.2439 | 0.4991 | 0.0020 | 0.647 |
| 109 | 10.10 | 0.0683 | 0.1833 | 0.3708 | 0.0024 | 0.857 |
| 110 | 10.11 | 0.0632 | 0.1672 | 0.3369 | 0.0017 | 0.943 |
| 111 | 10.15 | 0.0828 | 0.2336 | 0.4772 | 0.0013 | 0.678 |
| 112 | 10.21 | 0.0765 | 0.2119 | 0.4324 | 0.0015 | 0.746 |
| 113 | 10.28 | 0.0822 | 0.2121 | 0.4241 | 0.0008 | 0.748 |
| 114 | 10.29 | 0.0897 | 0.2573 | 0.5272 | 0.0018 | 0.614 |
| 115 | 10.36 | 0.1032 | 0.3002 | 0.6180 | 0.0021 | 0.526 |
| 116 | 10.54 | 0.1402 | 0.3821 | 0.7727 | 0.0008 | 0.416 |
| 117 | 11.13 | 0.1060 | 0.2653 | 0.5268 | 0.0007 | 0.599 |
| 118 | 11.22 | 0.1711 | 0.4692 | 0.9470 | 0.0009 | 0.339 |
| 119 | 11.41 | 0.1350 | 0.3553 | 0.7107 | 0.0009 | 0.447 |
| 120 | 11.54 | 0.1232 | 0.3240 | 0.6496 | 0.0008 | 0.490 |
| 121 | 11.60 | 0.1397 | 0.3584 | 0.7129 | 0.0008 | 0.443 |
| 122 | 11.71 | 0.1344 | 0.3521 | 0.7042 | 0.0008 | 0.451 |
| 123 | 11.81 | 0.1362 | 0.3538 | 0.7064 | 0.0009 | 0.449 |
| 124 | 11.83 | 0.1572 | 0.4193 | 0.8392 | 0.0008 | 0.379 |
| 125 | 11.89 | 0.1708 | 0.4508 | 0.9007 | 0.0005 | 0.353 |
| 126 | 12.04 | 0.1467 | 0.3898 | 0.7803 | 0.0014 | 0.407 |
| 127 | 12.09 | 0.1148 | 0.3064 | 0.6153 | 0.0010 | 0.518 |
| 128 | 12.19 | 0.0906 | 0.2354 | 0.4708 | 0.0013 | 0.672 |
| 129 | 12.25 | 0.1336 | 0.3670 | 0.7391 | 0.0014 | 0.432 |
| 130 | 12.33 | 0.1082 | 0.2990 | 0.6037 | 0.0016 | 0.530 |
| 131 | 12.47 | 0.0920 | 0.2657 | 0.5399 | 0.0023 | 0.594 |
| 132 | 12.56 | 0.0818 | 0.2165 | 0.4338 | 0.0008 | 0.733 |
| 133 | 12.61 | 0.0819 | 0.2171 | 0.4350 | 0.0012 | 0.729 |
| 134 | 12.99 | 0.1231 | 0.3285 | 0.6580 | 0.0014 | 0.482 |
| 135 | 13.10 | 0.1733 | 0.4814 | 0.9696 | 0.0017 | 0.329 |
| 136 | 13.18 | 0.2532 | 0.7629 | 1.5508 | 0.0017 | 0.208 |
| 137 | 13.22 | 0.2625 | 0.7972 | 1.6238 | 0.0011 | 0.199 |
| 138 | 13.35 | 0.1357 | 0.3927 | 0.7929 | 0.0019 | 0.403 |
| 139 | 13.40 | 0.0996 | 0.2515 | 0.4976 | 0.0031 | 0.625 |
| 140 | 13.44 | 0.2334 | 0.6825 | 1.3793 | 0.0052 | 0.231 |
| 141 | 13.54 | 0.1688 | 0.5136 | 1.0436 | 0.0037 | 0.308 |
| 142 | 13.62 | 0.2376 | 0.7031 | 1.4230 | 0.0006 | 0.226 |
| 143 | 13.77 | 0.1914 | 0.5643 | 1.1485 | 0.0007 | 0.282 |
| 144 | 13.92 | 0.3428 | 1.0087 | 2.0359 | 0.0011 | 0.158 |
| 145 | 14.02 | 0.2713 | 0.8205 | 1.6714 | 0.0038 | 0.193 |
| 146 | 14.78 | 0.4408 | 1.1283 | 2.2427 | 0.0021 | 0.141 |
| 147 | 14.98 | 0.4277 | 0.9984 | 1.9547 | 0.0040 | 0.159 |
| 148 | 15.15 | 0.3361 | 0.7742 | 1.5213 | 0.0018 | 0.205 |
| 149 | 15.20 | 0.4808 | 1.1002 | 2.1484 | 0.0033 | 0.144 |
| 150 | 15.26 | 0.7008 | 1.5690 | 3.0409 | 0.0025 | 0.101 |
| 151 | 15.38 | 0.3362 | 0.7896 | 1.5617 | 0.0022 | 0.201 |
| 152 | 15.56 | 0.5338 | 1.1900 | 2.3083 | 0.0031 | 0.133 |
| 153 | 15.74 | 0.4396 | 0.9565 | 1.8571 | 0.0035 | 0.166 |
| 154 | 15.83 | 0.5399 | 1.1494 | 2.2115 | 0.0030 | 0.138 |
| 155 | 15.90 | 0.3844 | 0.8566 | 1.6720 | 0.0021 | 0.185 |
| 156 | 15.96 | 0.4313 | 0.9034 | 1.7392 | 0.0030 | 0.176 |
| 157 | 16.17 | 0.4405 | 0.9144 | 1.7605 | 0.0044 | 0.173 |
| 158 | 16.23 | 0.4734 | 0.9780 | 1.8708 | 0.0028 | 0.162 |
| 159 | 16.25 | 0.3470 | 0.7449 | 1.4470 | 0.0025 | 0.213 |
| 160 | 16.44 | 0.4702 | 0.9731 | 1.8685 | 0.0021 | 0.163 |
| 161 | 16.54 | 0.4304 | 0.8908 | 1.7149 | 0.0025 | 0.178 |
| 162 | 16.61 | 0.3533 | 0.7296 | 1.4000 | 0.0043 | 0.217 |
| 163 | 16.83 | 0.4981 | 0.9795 | 1.8562 | 0.0023 | 0.162 |
| 164 | 17.00 | 0.3493 | 0.6985 | 1.3355 | 0.0058 | 0.226 |
| 165 | 17.21 | 0.5889 | 1.2360 | 2.3691 | 0.0048 | 0.128 |
| 166 | 17.26 | 0.3730 | 0.7840 | 1.5079 | 0.0018 | 0.203 |
| 167 | 17.31 | 0.4832 | 1.0096 | 1.9341 | 0.0061 | 0.157 |
| 168 | 17.53 | 0.3354 | 0.6867 | 1.3141 | 0.0137 | 0.227 |
| 169 | 17.61 | 0.4868 | 1.0054 | 1.9300 | 0.0067 | 0.157 |
| 170 | 20.80 | 0.6950 | 1.2506 | 2.2855 | 0.0096 | 0.126 |
| 171 | 21.65 | 0.6840 | 1.2026 | 2.1908 | 0.0000 | 0.132 |
| 172 | 23.18 | 0.7428 | 1.2333 | 2.2073 | 0.0089 | 0.128 |
| 173 | 25.19 | 0.5564 | 0.8175 | 1.4000 | 0.0112 | 0.192 |
| 174 | 25.50 | 0.5800 | 0.8338 | 1.4141 | 0.0072 | 0.189 |
| 175 | 25.74 | 0.6347 | 0.8953 | 1.5067 | 0.0080 | 0.176 |
| 176 | 26.02 | 0.3685 | 0.5439 | 0.9278 | 0.0058 | 0.290 |
| 177 | 26.51 | 0.3781 | 0.5313 | 0.8896 | 0.0097 | 0.294 |
| 178 | 26.96 | 0.1924 | 0.2726 | 0.4571 | 0.0011 | 0.581 |
| 179 | 27.24 | 0.1668 | 0.2417 | 0.4076 | 0.0000 | 0.659 |
| 180 | 27.60 | 0.1210 | 0.1784 | 0.3022 | 0.0011 | 0.886 |

Over the whole mesh at 300 K, with the branches numbered by frequency and the means weighted by heat capacity:

| Branch | Mean THz | Heat capacity (kJ/(m³ K)) | Mean speed (km/s) | Mean width (THz) | Particle conductivity (mW/(m K)) |
| --- | --- | --- | --- | --- | --- |
| 1 | 1.41 | 18.4 | 2.621 | 0.2146 | 66.7 |
| 2 | 1.66 | 18.4 | 2.166 | 0.1802 | 60.3 |
| 3 | 1.91 | 18.4 | 2.352 | 0.1811 | 43.5 |
| 4 | 2.18 | 18.6 | 2.447 | 0.1972 | 71.4 |
| 5 | 2.42 | 18.6 | 2.403 | 0.1731 | 57.6 |
| 6 | 2.61 | 18.5 | 2.262 | 0.1929 | 42.0 |
| 7 | 2.79 | 18.5 | 2.562 | 0.2044 | 58.6 |
| 8 | 2.99 | 18.4 | 1.819 | 0.2725 | 22.7 |
| 9 | 3.15 | 18.4 | 1.360 | 0.2658 | 11.4 |
| 10 | 3.34 | 18.4 | 1.574 | 0.2979 | 13.2 |
| 11 | 3.50 | 18.3 | 1.583 | 0.2557 | 13.0 |
| 12 | 3.68 | 18.3 | 1.579 | 0.3051 | 12.6 |
| 13 | 3.97 | 18.2 | 1.155 | 0.3145 | 6.6 |
| 14 | 4.13 | 18.1 | 1.111 | 0.2843 | 6.7 |
| 15 | 4.29 | 18.1 | 1.047 | 0.2558 | 5.9 |
| 16 | 4.38 | 18.0 | 0.750 | 0.2606 | 3.4 |
| 17 | 4.51 | 18.0 | 0.819 | 0.2609 | 3.9 |
| 18 | 4.58 | 18.0 | 0.731 | 0.2056 | 3.9 |
| 19 | 4.67 | 17.9 | 0.539 | 0.1982 | 2.0 |
| 20 | 4.72 | 17.9 | 0.517 | 0.1867 | 2.1 |
| 21 | 4.78 | 17.9 | 0.471 | 0.1674 | 1.8 |
| 22 | 4.84 | 17.9 | 0.447 | 0.1549 | 1.6 |
| 23 | 4.88 | 17.9 | 0.345 | 0.1598 | 1.0 |
| 24 | 4.91 | 17.9 | 0.335 | 0.1488 | 1.0 |
| 25 | 4.95 | 17.8 | 0.313 | 0.1404 | 1.0 |
| 26 | 4.99 | 17.8 | 0.301 | 0.1354 | 0.9 |
| 27 | 5.02 | 17.8 | 0.305 | 0.1324 | 1.0 |
| 28 | 5.04 | 17.8 | 0.269 | 0.1320 | 0.7 |
| 29 | 5.07 | 17.8 | 0.247 | 0.1408 | 0.6 |
| 30 | 5.10 | 17.8 | 0.312 | 0.1373 | 0.9 |
| 31 | 5.13 | 17.8 | 0.294 | 0.1258 | 1.1 |
| 32 | 5.16 | 17.8 | 0.306 | 0.1313 | 1.3 |
| 33 | 5.19 | 17.8 | 0.289 | 0.1291 | 0.9 |
| 34 | 5.22 | 17.7 | 0.270 | 0.1318 | 0.8 |
| 35 | 5.26 | 17.7 | 0.275 | 0.1338 | 0.8 |
| 36 | 5.29 | 17.7 | 0.261 | 0.1352 | 0.7 |
| 37 | 5.32 | 17.7 | 0.304 | 0.1169 | 1.0 |
| 38 | 5.35 | 17.7 | 0.284 | 0.1091 | 1.0 |
| 39 | 5.38 | 17.7 | 0.310 | 0.1108 | 1.2 |
| 40 | 5.41 | 17.7 | 0.289 | 0.1056 | 1.3 |
| 41 | 5.44 | 17.7 | 0.388 | 0.1089 | 2.6 |
| 42 | 5.48 | 17.6 | 0.431 | 0.1158 | 2.1 |
| 43 | 5.50 | 17.6 | 0.397 | 0.1084 | 2.6 |
| 44 | 5.54 | 17.6 | 0.339 | 0.1135 | 1.7 |
| 45 | 5.59 | 17.6 | 0.526 | 0.1105 | 4.2 |
| 46 | 5.63 | 17.6 | 0.540 | 0.1263 | 3.8 |
| 47 | 5.69 | 17.6 | 0.650 | 0.1237 | 5.8 |
| 48 | 5.73 | 17.5 | 0.697 | 0.1252 | 7.1 |
| 49 | 5.77 | 17.5 | 0.523 | 0.1242 | 3.0 |
| 50 | 5.83 | 17.5 | 0.630 | 0.1375 | 4.2 |
| 51 | 5.89 | 17.5 | 0.647 | 0.1461 | 4.0 |
| 52 | 5.94 | 17.4 | 0.836 | 0.1664 | 6.4 |
| 53 | 6.00 | 17.4 | 0.765 | 0.1595 | 5.2 |
| 54 | 6.06 | 17.4 | 0.848 | 0.1881 | 7.0 |
| 55 | 6.12 | 17.4 | 0.724 | 0.1866 | 6.1 |
| 56 | 6.16 | 17.3 | 0.739 | 0.2183 | 4.8 |
| 57 | 6.21 | 17.3 | 0.731 | 0.2230 | 4.1 |
| 58 | 6.28 | 17.3 | 0.694 | 0.2367 | 2.9 |
| 59 | 6.33 | 17.3 | 0.832 | 0.2369 | 5.3 |
| 60 | 6.39 | 17.2 | 0.738 | 0.2453 | 3.6 |
| 61 | 6.45 | 17.2 | 0.657 | 0.2466 | 2.8 |
| 62 | 6.50 | 17.2 | 0.715 | 0.2530 | 2.9 |
| 63 | 6.56 | 17.2 | 0.588 | 0.2696 | 1.8 |
| 64 | 6.61 | 17.1 | 0.662 | 0.2416 | 3.2 |
| 65 | 6.65 | 17.1 | 0.782 | 0.2585 | 4.5 |
| 66 | 6.70 | 17.1 | 0.680 | 0.2829 | 2.4 |
| 67 | 6.75 | 17.1 | 0.454 | 0.2776 | 1.1 |
| 68 | 6.81 | 17.0 | 0.639 | 0.2731 | 2.4 |
| 69 | 6.86 | 17.0 | 0.671 | 0.2853 | 2.9 |
| 70 | 6.91 | 17.0 | 0.608 | 0.2792 | 1.7 |
| 71 | 6.97 | 17.0 | 0.576 | 0.2751 | 1.6 |
| 72 | 7.02 | 16.9 | 0.651 | 0.2979 | 1.9 |
| 73 | 7.07 | 16.9 | 0.571 | 0.3074 | 1.4 |
| 74 | 7.14 | 16.9 | 0.686 | 0.2920 | 2.3 |
| 75 | 7.21 | 16.8 | 0.781 | 0.2955 | 2.8 |
| 76 | 7.28 | 16.8 | 0.605 | 0.3156 | 1.6 |
| 77 | 7.35 | 16.8 | 0.751 | 0.3169 | 2.6 |
| 78 | 7.42 | 16.7 | 0.756 | 0.3591 | 2.4 |
| 79 | 7.49 | 16.7 | 0.810 | 0.3622 | 2.5 |
| 80 | 7.57 | 16.7 | 0.851 | 0.3694 | 2.4 |
| 81 | 7.65 | 16.6 | 0.824 | 0.3734 | 2.5 |
| 82 | 7.74 | 16.6 | 0.823 | 0.3551 | 2.8 |
| 83 | 7.83 | 16.5 | 0.791 | 0.3905 | 2.2 |
| 84 | 7.91 | 16.5 | 0.850 | 0.3367 | 3.6 |
| 85 | 7.98 | 16.4 | 0.681 | 0.3731 | 2.2 |
| 86 | 8.05 | 16.4 | 0.499 | 0.3988 | 0.7 |
| 87 | 8.13 | 16.4 | 0.536 | 0.4147 | 0.8 |
| 88 | 8.22 | 16.3 | 0.552 | 0.4114 | 0.9 |
| 89 | 8.31 | 16.3 | 0.713 | 0.4396 | 1.5 |
| 90 | 8.40 | 16.2 | 0.764 | 0.4378 | 1.7 |
| 91 | 8.52 | 16.1 | 0.804 | 0.4576 | 1.6 |
| 92 | 8.63 | 16.1 | 0.664 | 0.4435 | 1.1 |
| 93 | 8.76 | 16.0 | 0.837 | 0.4154 | 2.1 |
| 94 | 8.87 | 15.9 | 0.715 | 0.3709 | 1.7 |
| 95 | 8.98 | 15.9 | 0.776 | 0.3632 | 1.9 |
| 96 | 9.10 | 15.8 | 0.882 | 0.3887 | 2.4 |
| 97 | 9.22 | 15.7 | 0.752 | 0.3678 | 2.2 |
| 98 | 9.34 | 15.7 | 0.762 | 0.3403 | 2.2 |
| 99 | 9.44 | 15.6 | 0.610 | 0.3665 | 1.1 |
| 100 | 9.55 | 15.5 | 0.626 | 0.3600 | 1.2 |
| 101 | 9.64 | 15.5 | 0.559 | 0.3341 | 1.2 |
| 102 | 9.69 | 15.4 | 0.622 | 0.3541 | 1.1 |
| 103 | 9.77 | 15.4 | 0.521 | 0.3636 | 0.8 |
| 104 | 9.84 | 15.4 | 0.537 | 0.3533 | 1.0 |
| 105 | 9.90 | 15.3 | 0.532 | 0.3386 | 0.9 |
| 106 | 9.96 | 15.3 | 0.543 | 0.3058 | 1.1 |
| 107 | 10.01 | 15.2 | 0.484 | 0.3045 | 0.9 |
| 108 | 10.07 | 15.2 | 0.343 | 0.2992 | 0.4 |
| 109 | 10.12 | 15.2 | 0.366 | 0.2916 | 0.5 |
| 110 | 10.18 | 15.1 | 0.393 | 0.3071 | 0.6 |
| 111 | 10.26 | 15.1 | 0.493 | 0.3293 | 0.8 |
| 112 | 10.35 | 15.0 | 0.534 | 0.3310 | 1.0 |
| 113 | 10.47 | 15.0 | 0.742 | 0.3396 | 1.9 |
| 114 | 10.59 | 14.9 | 0.879 | 0.3486 | 2.8 |
| 115 | 10.74 | 14.8 | 0.939 | 0.3398 | 2.9 |
| 116 | 10.88 | 14.7 | 0.862 | 0.3473 | 2.7 |
| 117 | 11.02 | 14.6 | 0.832 | 0.3695 | 2.1 |
| 118 | 11.15 | 14.5 | 0.811 | 0.3957 | 1.7 |
| 119 | 11.26 | 14.4 | 0.797 | 0.3615 | 1.9 |
| 120 | 11.37 | 14.4 | 0.892 | 0.3742 | 2.1 |
| 121 | 11.48 | 14.3 | 0.786 | 0.3681 | 1.7 |
| 122 | 11.59 | 14.2 | 0.849 | 0.3665 | 2.0 |
| 123 | 11.71 | 14.1 | 0.875 | 0.3612 | 2.2 |
| 124 | 11.79 | 14.1 | 0.724 | 0.3508 | 1.6 |
| 125 | 11.95 | 14.0 | 0.728 | 0.3492 | 1.6 |
| 126 | 12.07 | 13.9 | 0.666 | 0.3487 | 1.2 |
| 127 | 12.18 | 13.8 | 0.611 | 0.3197 | 1.2 |
| 128 | 12.28 | 13.8 | 0.614 | 0.2954 | 1.2 |
| 129 | 12.37 | 13.7 | 0.659 | 0.3010 | 1.5 |
| 130 | 12.45 | 13.6 | 0.695 | 0.3038 | 1.6 |
| 131 | 12.57 | 13.6 | 0.762 | 0.3285 | 1.7 |
| 132 | 12.68 | 13.5 | 0.593 | 0.2522 | 1.5 |
| 133 | 12.75 | 13.4 | 0.569 | 0.2744 | 1.4 |
| 134 | 13.00 | 13.3 | 0.313 | 0.3962 | 0.2 |
| 135 | 13.08 | 13.2 | 0.356 | 0.3886 | 0.3 |
| 136 | 13.14 | 13.2 | 0.315 | 0.4013 | 0.2 |
| 137 | 13.24 | 13.1 | 0.291 | 0.3837 | 0.2 |
| 138 | 13.31 | 13.1 | 0.284 | 0.4082 | 0.2 |
| 139 | 13.39 | 13.0 | 0.228 | 0.4581 | 0.1 |
| 140 | 13.45 | 13.0 | 0.207 | 0.5090 | 0.1 |
| 141 | 13.52 | 12.9 | 0.190 | 0.5197 | 0.1 |
| 142 | 13.58 | 12.9 | 0.208 | 0.5720 | 0.1 |
| 143 | 13.73 | 12.8 | 0.421 | 0.9611 | 0.2 |
| 144 | 14.02 | 12.6 | 0.420 | 0.6232 | 0.2 |
| 145 | 14.39 | 12.3 | 1.034 | 1.1204 | 0.9 |
| 146 | 14.73 | 12.1 | 0.829 | 1.1159 | 0.6 |
| 147 | 14.93 | 11.9 | 0.617 | 1.2009 | 0.3 |
| 148 | 15.08 | 11.8 | 0.611 | 1.1337 | 0.3 |
| 149 | 15.20 | 11.7 | 0.544 | 1.1145 | 0.2 |
| 150 | 15.34 | 11.6 | 0.582 | 1.0989 | 0.3 |
| 151 | 15.46 | 11.6 | 0.551 | 1.1843 | 0.2 |
| 152 | 15.57 | 11.5 | 0.600 | 1.0336 | 0.3 |
| 153 | 15.70 | 11.4 | 0.648 | 1.0011 | 0.4 |
| 154 | 15.82 | 11.3 | 0.580 | 0.9999 | 0.3 |
| 155 | 15.93 | 11.2 | 0.596 | 0.9182 | 0.3 |
| 156 | 16.04 | 11.2 | 0.545 | 0.9375 | 0.3 |
| 157 | 16.16 | 11.1 | 0.478 | 1.0194 | 0.2 |
| 158 | 16.27 | 11.0 | 0.501 | 1.0136 | 0.2 |
| 159 | 16.38 | 10.9 | 0.513 | 1.0314 | 0.2 |
| 160 | 16.50 | 10.8 | 0.519 | 1.0094 | 0.2 |
| 161 | 16.63 | 10.8 | 0.506 | 0.9781 | 0.2 |
| 162 | 16.78 | 10.7 | 0.411 | 0.9559 | 0.1 |
| 163 | 16.89 | 10.6 | 0.348 | 0.9029 | 0.1 |
| 164 | 17.00 | 10.5 | 0.417 | 0.9858 | 0.1 |
| 165 | 17.17 | 10.4 | 0.484 | 0.9652 | 0.2 |
| 166 | 17.33 | 10.3 | 0.402 | 0.9226 | 0.1 |
| 167 | 17.50 | 10.2 | 0.417 | 0.8207 | 0.2 |
| 168 | 17.64 | 10.1 | 0.279 | 0.8858 | 0.1 |
| 169 | 19.70 | 8.7 | 3.863 | 1.4441 | 8.3 |
| 170 | 20.94 | 7.9 | 0.848 | 1.2373 | 0.3 |
| 171 | 21.52 | 7.6 | 0.492 | 1.2506 | 0.1 |
| 172 | 23.09 | 6.7 | 0.751 | 1.2401 | 0.2 |
| 173 | 25.14 | 5.6 | 0.326 | 0.9513 | 0.0 |
| 174 | 25.44 | 5.5 | 0.485 | 0.8418 | 0.1 |
| 175 | 25.69 | 5.4 | 0.383 | 0.7426 | 0.1 |
| 176 | 26.09 | 5.2 | 0.435 | 0.5578 | 0.1 |
| 177 | 26.53 | 5.0 | 0.580 | 0.4594 | 0.2 |
| 178 | 26.83 | 4.9 | 0.385 | 0.3472 | 0.1 |
| 179 | 27.10 | 4.7 | 0.456 | 0.2574 | 0.3 |
| 180 | 27.75 | 4.5 | 0.424 | 0.2120 | 0.3 |

The heat capacity comes to 2.69 MJ/(m³ K), and the last column to 0.766 W/(m K). The mean mode moves at 0.72 km/s and has a width of 0.36 THz, against a mean spacing between branches of 27.92/180 = 0.16 THz. Weighted by the particle conductivity, the median speed is 3.01 km/s, the median lifetime 0.87 ps and the median mean free path 2.8 nm.

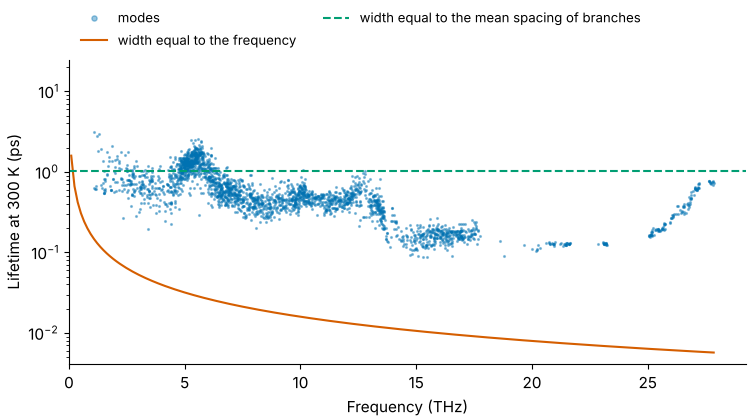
The lifetimes at 300 K of 2,500 modes of ordering S67, picked at random from the mesh's distinct wave vectors. Modes below the dashed line overlap their neighbours, as do some above it where branches crowd. Below the solid line a mode would hardly oscillate, and none of those drawn lies there.

#### The conductivity

Conductivities are in W/(m K). x, y and z are the Cartesian axes in which the conventional cell's unit vectors are a = (1.000, 0.000, 0.000), b = (−0.201, 0.980, 0.000), c = (−0.314, −0.388, 0.867).

| T (K) | xx | yy | zz | yz | xz | xy | Mean as particles | Mean between branches | Mean in total | Width ÷ frequency, capped at 100%, mean by heat capacity |
| --- | --- | --- | --- | --- | --- | --- | --- | --- | --- | --- |
| 50 | 6.030 | 2.853 | 6.730 | −2.117 | −0.102 | 0.111 | 5.075 | 0.129 | 5.204 | 0.6% |
| 100 | 3.367 | 2.027 | 3.553 | −0.852 | 0.035 | 0.015 | 2.306 | 0.676 | 2.982 | 1.2% |
| 150 | 2.919 | 1.981 | 2.915 | −0.528 | −0.005 | 0.031 | 1.523 | 1.082 | 2.605 | 2.0% |
| 200 | 2.734 | 1.965 | 2.653 | −0.390 | −0.029 | 0.039 | 1.143 | 1.308 | 2.451 | 2.8% |
| 300 | 2.508 | 1.907 | 2.374 | −0.265 | −0.049 | 0.044 | 0.766 | 1.497 | 2.263 | 4.3% |
| 400 | 2.349 | 1.841 | 2.203 | −0.206 | −0.056 | 0.045 | 0.577 | 1.554 | 2.131 | 5.8% |
| 500 | 2.229 | 1.782 | 2.081 | −0.169 | −0.059 | 0.044 | 0.463 | 1.567 | 2.031 | 7.2% |
| 600 | 2.134 | 1.733 | 1.990 | −0.145 | −0.060 | 0.044 | 0.387 | 1.565 | 1.952 | 8.7% |
| 750 | 2.026 | 1.673 | 1.887 | −0.119 | −0.062 | 0.043 | 0.310 | 1.552 | 1.862 | 10.9% |
| 900 | 1.945 | 1.626 | 1.810 | −0.101 | −0.063 | 0.043 | 0.259 | 1.535 | 1.793 | 13.1% |

At 300 K the principal values are 1.79, 2.44 and 2.56, and the terms between branches give 66% of the mean. From 300 to 600 K the mean goes as T to the power −0.21, where particles with a classical heat capacity would give −1. The value at 50 K hangs on few modes, and is the least sure.

With the heat capacity C, the mean conductivity gives the diffusivity κ/C, which sets how fast a change of temperature spreads, and the effusivity √(κC), which sets how much heat a surface takes up.

| T (K) | κ (W/(m K)) | C (MJ/(m³ K)) | Diffusivity (mm²/s) | Effusivity (W √s/(m² K)) |
| --- | --- | --- | --- | --- |
| 100 | 2.98 | 1.12 | 2.66 | 1830 |
| 300 | 2.26 | 2.69 | 0.840 | 2470 |
| 600 | 1.95 | 3.17 | 0.616 | 2490 |

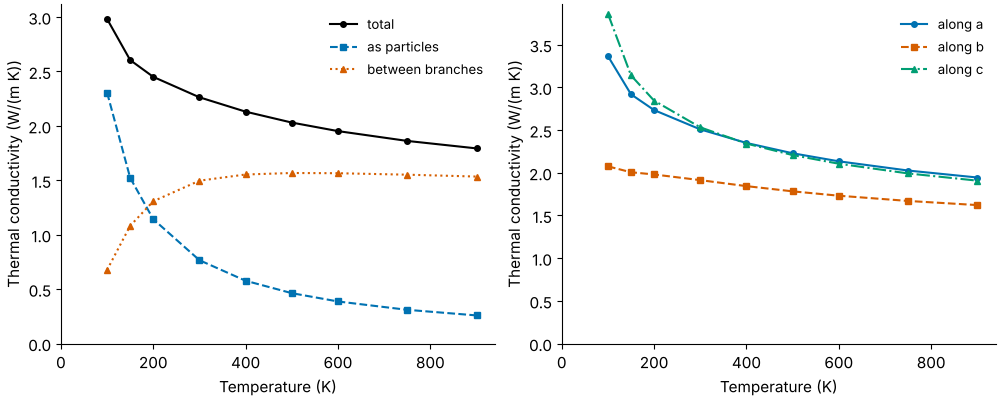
The lattice's thermal conductivity of ordering S67, from the first run (on a mesh, with Lorentzian lines), as the mean over directions with its two parts (left), and in total along the conventional cell's axes (right).

#### Which phonons carry it

| Frequency (THz) | Particle conductivity at 300 K (mW/(m K)) |
| --- | --- |
| 0.00 to 1.40 | 51.2 |
| 1.40 to 2.79 | 340.6 |
| 2.79 to 4.19 | 93.1 |
| 4.19 to 5.58 | 53.2 |
| 5.58 to 6.98 | 103.7 |
| 6.98 to 8.38 | 38.1 |
| 8.38 to 9.77 | 21.5 |
| 9.77 to 11.17 | 21.4 |
| 11.17 to 12.57 | 21.5 |
| 12.57 to 13.96 | 5.0 |
| 13.96 to 15.36 | 2.7 |
| 15.36 to 16.75 | 3.1 |
| 16.75 to 18.15 | 1.8 |
| 18.15 to 19.55 | 4.8 |
| 19.55 to 20.94 | 2.7 |
| 20.94 to 22.34 | 0.3 |
| 22.34 to 23.74 | 0.2 |
| 23.74 to 25.13 | 0.0 |
| 25.13 to 26.53 | 0.5 |
| 26.53 to 27.92 | 0.8 |

| Mean free path up to (nm) | Share of the particle conductivity |
| --- | --- |
| 0.12 | 0.4% |
| 0.24 | 2.1% |
| 0.48 | 9.8% |
| 0.96 | 24.4% |
| 1.9 | 41.1% |
| 3.9 | 67.1% |
| 7.7 | 88.6% |

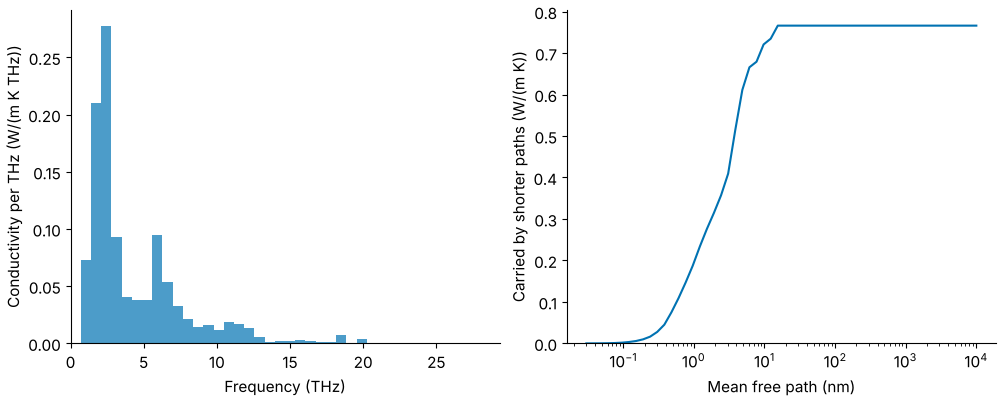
Which phonons of ordering S67 carry the particle part of the conductivity at 300 K, by frequency (left) and accumulated over mean free path (right). Half of it comes from under 2.8 THz, and half from paths shorter than 2.8 nm.

Walls a distance L apart add a rate of about v/L to each mode. This is the mean conductivity with them, taking the terms between branches as unchanged, beside that of an isotopically pure crystal.

| T (K) | Large crystal | L = 10 nm | L = 30 nm | L = 100 nm | L = 1,000 nm | No isotopes |
| --- | --- | --- | --- | --- | --- | --- |
| 100 | 2.98 | 1.70 | 2.23 | 2.66 | 2.94 | 3.00 |
| 300 | 2.26 | 2.09 | 2.19 | 2.24 | 2.26 | 2.27 |
| 600 | 1.95 | 1.90 | 1.93 | 1.95 | 1.95 | 1.95 |

#### Convergence

At 300 K, as means over directions in W/(m K):

| Run | Wave vectors | Range of the constants (Å) | As particles | Between branches | Total |
| --- | --- | --- | --- | --- | --- |
| Main | 64 | 5.03 | 0.766 | 1.497 | 2.263 |
| Coarser mesh | 27 | 5.03 | 0.747 | 1.451 | 2.198 |
| Coarser mesh and shorter range | 27 | 4.14 | 0.731 | 1.448 | 2.180 |

The bar below also uses the test against r²SCAN+rVV10 that was made for the thermal expansion, in which the potential's harmonic forces were 0.93 times DFT's, and its anharmonic ones 0.98 times.

The runs' differences give an error bar on the mean at 300 K. Where the finer mesh gives more, what a mesh misses is taken to go as its spacing. The particle part goes as the harmonic constants to the power 3.5, over the square of the cubic ones, and the coherence roughly as the root of the harmonic ones. Scaling each set to match DFT's forces gives the last two rows.

| Source | Arithmetic | Change (W/(m K)) |
| --- | --- | --- |
| Mesh, carried on to an endless one | (2.263 − 2.198)/(∛(64/27) − 1) | 0.195 |
| Range of the constants | 2.180 − 2.198 | −0.018 |
| The potential against DFT, in the particle part | 0.766 × (0.98²/0.93^3.5 − 1) | 0.182 |
| The potential against DFT, in the coherence | 1.497 × (1/√0.93 − 1) | 0.055 |

The root of the sum of their squares is 0.273 W/(m K).

A finite mesh misses the longest sound waves, and relaxation times treat collisions that keep the crystal momentum as if they resisted the flow. Both tend to make the value too low, and leaving out four-phonon scattering and defects makes it too high.

### Ordering F1-11

The structure (45 atoms in the primitive cell) is at rest in the potential, and its harmonic constants come from a supercell of 3285 atoms.

#### How anharmonic it is

Six supercells were drawn at each temperature from the harmonic phonons' own distribution of displacements, with zero-point motion and without modes under 0.3 THz. The measure is the rms of the force that the harmonic constants miss, over the rms of the whole force. The test's supercell is smaller than the phonons', and has harmonic constants of its own. Perturbation theory is taken here to be rough where that passes 0.4.

| T (K) | All atoms | O | K | Nb | Ru | Ta |
| --- | --- | --- | --- | --- | --- | --- |
| 100 | 0.233 | 0.186 | 0.138 | 0.310 | 0.276 | 0.365 |
| 300 | 0.384 | 0.338 | 0.191 | 0.516 | 0.360 | 0.500 |
| 600 | 0.544 | 0.504 | 0.276 | 0.651 | 0.479 | 0.655 |

#### Third-order force constants

Each atom of the primitive cell was moved by ±0.03 Å along each axis, together with each atom within 5.05 Å of it, in a supercell of 180 atoms. That took 82,620 supercells. From the force F on a third atom, Φ = −[F(+,+) − F(+,−) − F(−,+) + F(−,−)]/(4h²), where h is the step. The constants were kept for the 56,583 ordered sets of three atoms, the first in the primitive cell, that all lie within that range of one another. They should not depend on the order of the three, and averaging over the orders changed them by 0.52%. They should also sum to zero over any one atom, since moving the whole crystal costs nothing. The cut-off breaks that rule slightly, and restoring it changed them by 3.82%.

#### Widths

A mode decays into two others, or merges with one, at a rate given by the golden rule, and its width is that rate over 2π. The sum runs over a mesh of 125 wave vectors, of which 63 are distinct, with tetrahedra for the conservation of energy. Natural isotopes add a width that doesn't depend on temperature. Widths here are full widths in THz, and a lifetime is τ = 1/(2π × width). These are the optical modes at Γ. The rule fails for a mode that is wider than its frequency, and overstates the isotopes' width in a flat branch. No separate long-range electric term is added to the phonons, so the splitting of longitudinal from transverse optical modes is missing at Γ and rough near it.

| Mode | THz | Width at 100 K | 300 K | 600 K | From isotopes | Lifetime at 300 K (ps) |
| --- | --- | --- | --- | --- | --- | --- |
| 4 | 2.48 | 0.2672 | 1.0232 | 2.1146 | 0.0000 | 0.156 |
| 5 | 2.67 | 0.1315 | 0.5197 | 1.0857 | 0.0000 | 0.306 |
| 6 | 2.83 | 0.0928 | 0.3673 | 0.7682 | 0.0000 | 0.433 |
| 7 | 2.99 | 0.0609 | 0.2578 | 0.5420 | 0.0000 | 0.617 |
| 8 | 3.23 | 0.2057 | 0.7166 | 1.4749 | 0.0000 | 0.222 |
| 9 | 3.46 | 0.0890 | 0.3528 | 0.7390 | 0.0001 | 0.451 |
| 10 | 3.59 | 0.2541 | 0.8081 | 1.6406 | 0.0000 | 0.197 |
| 11 | 3.76 | 0.1724 | 0.5880 | 1.2097 | 0.0002 | 0.271 |
| 12 | 4.23 | 0.0967 | 0.3379 | 0.6978 | 0.0004 | 0.470 |
| 13 | 4.43 | 0.0678 | 0.2448 | 0.5105 | 0.0004 | 0.649 |
| 14 | 4.46 | 0.0613 | 0.2321 | 0.4862 | 0.0005 | 0.684 |
| 15 | 4.66 | 0.0375 | 0.1494 | 0.3156 | 0.0006 | 1.06 |
| 16 | 4.71 | 0.0450 | 0.1689 | 0.3525 | 0.0016 | 0.934 |
| 17 | 4.77 | 0.0174 | 0.0804 | 0.1747 | 0.0029 | 1.91 |
| 18 | 4.83 | 0.0208 | 0.0897 | 0.1925 | 0.0046 | 1.69 |
| 19 | 4.91 | 0.0220 | 0.0941 | 0.2004 | 0.0022 | 1.65 |
| 20 | 4.98 | 0.0354 | 0.1328 | 0.2775 | 0.0044 | 1.16 |
| 21 | 4.99 | 0.0201 | 0.0875 | 0.1874 | 0.0043 | 1.73 |
| 22 | 5.03 | 0.0184 | 0.0812 | 0.1749 | 0.0065 | 1.81 |
| 23 | 5.06 | 0.0293 | 0.1156 | 0.2433 | 0.0038 | 1.33 |
| 24 | 5.09 | 0.0262 | 0.1052 | 0.2214 | 0.0030 | 1.47 |
| 25 | 5.15 | 0.0204 | 0.0854 | 0.1817 | 0.0055 | 1.75 |
| 26 | 5.22 | 0.0168 | 0.0744 | 0.1597 | 0.0044 | 2.02 |
| 27 | 5.23 | 0.0204 | 0.0864 | 0.1835 | 0.0045 | 1.75 |
| 28 | 5.27 | 0.0236 | 0.0946 | 0.1999 | 0.0045 | 1.61 |
| 29 | 5.28 | 0.0259 | 0.1080 | 0.2288 | 0.0052 | 1.41 |
| 30 | 5.34 | 0.0166 | 0.0742 | 0.1587 | 0.0050 | 2.01 |
| 31 | 5.38 | 0.0214 | 0.0893 | 0.1892 | 0.0041 | 1.70 |
| 32 | 5.46 | 0.0155 | 0.0671 | 0.1427 | 0.0046 | 2.22 |
| 33 | 5.49 | 0.0172 | 0.0736 | 0.1570 | 0.0040 | 2.05 |
| 34 | 5.54 | 0.0173 | 0.0727 | 0.1542 | 0.0046 | 2.06 |
| 35 | 5.56 | 0.0153 | 0.0648 | 0.1376 | 0.0052 | 2.27 |
| 36 | 5.75 | 0.0506 | 0.1893 | 0.3969 | 0.0031 | 0.827 |
| 37 | 5.98 | 0.0198 | 0.0814 | 0.1727 | 0.0020 | 1.91 |
| 38 | 6.12 | 0.0273 | 0.1012 | 0.2109 | 0.0019 | 1.54 |
| 39 | 6.13 | 0.0378 | 0.1387 | 0.2890 | 0.0014 | 1.14 |
| 40 | 6.16 | 0.0210 | 0.0839 | 0.1769 | 0.0016 | 1.86 |
| 41 | 6.21 | 0.0527 | 0.1888 | 0.3926 | 0.0015 | 0.836 |
| 42 | 6.24 | 0.0362 | 0.1347 | 0.2816 | 0.0014 | 1.17 |
| 43 | 6.25 | 0.0359 | 0.1411 | 0.2974 | 0.0011 | 1.12 |
| 44 | 6.33 | 0.0369 | 0.1370 | 0.2861 | 0.0007 | 1.16 |
| 45 | 6.38 | 0.0229 | 0.0976 | 0.2074 | 0.0006 | 1.62 |
| 46 | 6.47 | 0.0511 | 0.1804 | 0.3749 | 0.0010 | 0.877 |
| 47 | 6.53 | 0.0691 | 0.2394 | 0.4961 | 0.0012 | 0.661 |
| 48 | 6.57 | 0.0808 | 0.2750 | 0.5725 | 0.0012 | 0.576 |
| 49 | 6.66 | 0.0617 | 0.2090 | 0.4320 | 0.0012 | 0.757 |
| 50 | 6.83 | 0.1376 | 0.4334 | 0.8875 | 0.0009 | 0.366 |
| 51 | 6.87 | 0.0572 | 0.1974 | 0.4112 | 0.0010 | 0.802 |
| 52 | 6.90 | 0.0920 | 0.2923 | 0.5991 | 0.0008 | 0.543 |
| 53 | 6.97 | 0.0887 | 0.2976 | 0.6177 | 0.0007 | 0.534 |
| 54 | 6.98 | 0.0389 | 0.1417 | 0.2990 | 0.0008 | 1.12 |
| 55 | 7.05 | 0.0323 | 0.1237 | 0.2619 | 0.0006 | 1.28 |
| 56 | 7.09 | 0.0390 | 0.1414 | 0.2969 | 0.0008 | 1.12 |
| 57 | 7.13 | 0.0461 | 0.1645 | 0.3451 | 0.0009 | 0.962 |
| 58 | 7.21 | 0.0816 | 0.2667 | 0.5514 | 0.0008 | 0.595 |
| 59 | 7.39 | 0.1219 | 0.3911 | 0.8065 | 0.0006 | 0.406 |
| 60 | 7.59 | 0.0831 | 0.2881 | 0.6050 | 0.0005 | 0.551 |
| 61 | 7.65 | 0.1179 | 0.3991 | 0.8346 | 0.0005 | 0.398 |
| 62 | 7.81 | 0.0414 | 0.1486 | 0.3131 | 0.0004 | 1.07 |
| 63 | 7.87 | 0.0843 | 0.2995 | 0.6318 | 0.0006 | 0.530 |
| 64 | 7.95 | 0.0625 | 0.2212 | 0.4655 | 0.0006 | 0.718 |
| 65 | 7.97 | 0.1129 | 0.3883 | 0.8144 | 0.0006 | 0.409 |
| 66 | 8.09 | 0.0777 | 0.2614 | 0.5460 | 0.0006 | 0.608 |
| 67 | 8.14 | 0.0973 | 0.3244 | 0.6750 | 0.0007 | 0.490 |
| 68 | 8.32 | 0.1234 | 0.4073 | 0.8496 | 0.0006 | 0.390 |
| 69 | 8.52 | 0.1915 | 0.6145 | 1.2737 | 0.0008 | 0.259 |
| 70 | 8.57 | 0.1371 | 0.4446 | 0.9234 | 0.0004 | 0.358 |
| 71 | 8.70 | 0.1181 | 0.3938 | 0.8272 | 0.0006 | 0.404 |
| 72 | 8.95 | 0.1257 | 0.4358 | 0.9239 | 0.0013 | 0.364 |
| 73 | 9.09 | 0.0998 | 0.3464 | 0.7355 | 0.0020 | 0.457 |
| 74 | 9.12 | 0.0953 | 0.3189 | 0.6711 | 0.0013 | 0.497 |
| 75 | 9.31 | 0.0716 | 0.2316 | 0.4839 | 0.0008 | 0.685 |
| 76 | 9.39 | 0.0833 | 0.2714 | 0.5682 | 0.0008 | 0.585 |
| 77 | 9.61 | 0.0741 | 0.2421 | 0.5078 | 0.0013 | 0.654 |
| 78 | 9.69 | 0.0786 | 0.2572 | 0.5419 | 0.0009 | 0.617 |
| 79 | 9.77 | 0.0736 | 0.2306 | 0.4813 | 0.0011 | 0.687 |
| 80 | 9.93 | 0.0742 | 0.2364 | 0.4971 | 0.0017 | 0.668 |
| 81 | 10.05 | 0.1001 | 0.3148 | 0.6581 | 0.0013 | 0.503 |
| 82 | 10.15 | 0.0887 | 0.2922 | 0.6199 | 0.0014 | 0.542 |
| 83 | 10.22 | 0.0951 | 0.2897 | 0.6022 | 0.0025 | 0.545 |
| 84 | 10.29 | 0.0903 | 0.2777 | 0.5826 | 0.0023 | 0.568 |
| 85 | 10.51 | 0.1455 | 0.4182 | 0.8543 | 0.0007 | 0.380 |
| 86 | 10.68 | 0.1994 | 0.5573 | 1.1296 | 0.0011 | 0.285 |
| 87 | 10.94 | 0.1517 | 0.4199 | 0.8517 | 0.0008 | 0.378 |
| 88 | 11.12 | 0.1473 | 0.4051 | 0.8196 | 0.0010 | 0.392 |
| 89 | 11.35 | 0.1502 | 0.4032 | 0.8104 | 0.0011 | 0.394 |
| 90 | 11.44 | 0.1097 | 0.2819 | 0.5640 | 0.0012 | 0.562 |
| 91 | 11.48 | 0.1243 | 0.3256 | 0.6518 | 0.0009 | 0.487 |
| 92 | 11.54 | 0.0965 | 0.2437 | 0.4866 | 0.0007 | 0.651 |
| 93 | 11.61 | 0.1148 | 0.3078 | 0.6196 | 0.0008 | 0.516 |
| 94 | 11.73 | 0.1115 | 0.2797 | 0.5563 | 0.0009 | 0.567 |
| 95 | 11.88 | 0.0859 | 0.2165 | 0.4313 | 0.0010 | 0.731 |
| 96 | 11.96 | 0.0833 | 0.2057 | 0.4077 | 0.0010 | 0.770 |
| 97 | 12.32 | 0.0873 | 0.2231 | 0.4445 | 0.0010 | 0.710 |
| 98 | 12.42 | 0.0736 | 0.1886 | 0.3762 | 0.0009 | 0.840 |
| 99 | 12.46 | 0.0851 | 0.2184 | 0.4360 | 0.0007 | 0.726 |
| 100 | 12.51 | 0.0692 | 0.1751 | 0.3484 | 0.0008 | 0.905 |
| 101 | 13.03 | 0.1110 | 0.3129 | 0.6314 | 0.0016 | 0.506 |
| 102 | 13.26 | 0.1405 | 0.4178 | 0.8461 | 0.0011 | 0.380 |
| 103 | 13.35 | 0.1296 | 0.3745 | 0.7580 | 0.0039 | 0.421 |
| 104 | 13.46 | 0.1141 | 0.3208 | 0.6484 | 0.0032 | 0.491 |
| 105 | 13.57 | 0.2416 | 0.8160 | 1.6772 | 0.0018 | 0.195 |
| 106 | 13.71 | 0.3654 | 1.1958 | 2.4438 | 0.0020 | 0.133 |
| 107 | 13.78 | 0.2951 | 1.0192 | 2.0973 | 0.0021 | 0.156 |
| 108 | 13.93 | 0.2138 | 0.7149 | 1.4683 | 0.0079 | 0.220 |
| 109 | 14.78 | 0.4442 | 1.1209 | 2.2270 | 0.0018 | 0.142 |
| 110 | 14.94 | 0.3951 | 0.9489 | 1.8788 | 0.0017 | 0.167 |
| 111 | 15.21 | 0.4138 | 1.0027 | 1.9738 | 0.0024 | 0.158 |
| 112 | 15.30 | 0.4599 | 1.0753 | 2.1058 | 0.0041 | 0.147 |
| 113 | 15.36 | 0.4393 | 1.0034 | 1.9610 | 0.0042 | 0.158 |
| 114 | 15.48 | 0.9275 | 2.1481 | 4.1776 | 0.0028 | 0.0740 |
| 115 | 15.67 | 0.6358 | 1.4156 | 2.7454 | 0.0037 | 0.112 |
| 116 | 15.89 | 0.7146 | 1.5475 | 2.9774 | 0.0028 | 0.103 |
| 117 | 16.07 | 0.2521 | 0.5836 | 1.1552 | 0.0028 | 0.271 |
| 118 | 16.16 | 0.3931 | 0.8363 | 1.6142 | 0.0024 | 0.190 |
| 119 | 16.31 | 0.2810 | 0.6051 | 1.1780 | 0.0029 | 0.262 |
| 120 | 16.38 | 0.4632 | 0.9828 | 1.8951 | 0.0023 | 0.162 |
| 121 | 16.62 | 0.3668 | 0.7828 | 1.5118 | 0.0024 | 0.203 |
| 122 | 16.84 | 0.6773 | 1.4092 | 2.6940 | 0.0051 | 0.113 |
| 123 | 16.90 | 0.4885 | 1.0258 | 1.9662 | 0.0049 | 0.154 |
| 124 | 17.07 | 0.5557 | 1.2253 | 2.3815 | 0.0078 | 0.129 |
| 125 | 17.36 | 0.3956 | 0.8135 | 1.5665 | 0.0012 | 0.195 |
| 126 | 17.64 | 0.5633 | 1.1451 | 2.1759 | 0.0059 | 0.138 |
| 127 | 17.73 | 0.4609 | 0.9950 | 1.9316 | 0.0006 | 0.160 |
| 128 | 20.95 | 0.6863 | 1.2306 | 2.2493 | 0.0112 | 0.128 |
| 129 | 21.94 | 0.6730 | 1.1740 | 2.1366 | 0.0104 | 0.134 |
| 130 | 25.13 | 0.7009 | 1.0422 | 1.7886 | 0.0048 | 0.152 |
| 131 | 25.98 | 0.4745 | 0.6694 | 1.1251 | 0.0008 | 0.237 |
| 132 | 26.08 | 0.3140 | 0.4483 | 0.7559 | 0.0027 | 0.353 |
| 133 | 26.40 | 0.3994 | 0.5518 | 0.9192 | 0.0013 | 0.288 |
| 134 | 27.18 | 0.2502 | 0.3492 | 0.5821 | 0.0000 | 0.456 |
| 135 | 27.43 | 0.1875 | 0.2625 | 0.4376 | 0.0000 | 0.606 |

Over the whole mesh at 300 K, with the branches numbered by frequency and the means weighted by heat capacity:

| Branch | Mean THz | Heat capacity (kJ/(m³ K)) | Mean speed (km/s) | Mean width (THz) | Particle conductivity (mW/(m K)) |
| --- | --- | --- | --- | --- | --- |
| 1 | 1.56 | 24.7 | 2.447 | 0.2514 | 102.6 |
| 2 | 1.78 | 24.7 | 2.768 | 0.2494 | 110.0 |
| 3 | 2.08 | 24.6 | 1.697 | 0.1776 | 52.6 |
| 4 | 2.35 | 24.8 | 3.339 | 0.2134 | 89.6 |
| 5 | 2.60 | 24.7 | 2.932 | 0.1987 | 74.6 |
| 6 | 2.97 | 24.6 | 2.292 | 0.1842 | 47.7 |
| 7 | 3.30 | 24.5 | 1.949 | 0.3676 | 25.1 |
| 8 | 3.52 | 24.4 | 1.603 | 0.3055 | 15.0 |
| 9 | 3.73 | 24.3 | 1.773 | 0.2974 | 21.9 |
| 10 | 3.95 | 24.2 | 1.522 | 0.3602 | 12.2 |
| 11 | 4.16 | 24.1 | 1.378 | 0.3186 | 10.6 |
| 12 | 4.32 | 24.1 | 1.157 | 0.2610 | 8.7 |
| 13 | 4.44 | 24.0 | 1.016 | 0.2495 | 6.7 |
| 14 | 4.56 | 24.0 | 1.016 | 0.2167 | 7.4 |
| 15 | 4.66 | 23.9 | 0.805 | 0.2009 | 5.8 |
| 16 | 4.75 | 23.9 | 0.543 | 0.1640 | 2.9 |
| 17 | 4.81 | 23.9 | 0.463 | 0.1512 | 2.3 |
| 18 | 4.87 | 23.8 | 0.384 | 0.1507 | 1.6 |
| 19 | 4.93 | 23.8 | 0.384 | 0.1427 | 1.8 |
| 20 | 4.97 | 23.8 | 0.336 | 0.1372 | 1.4 |
| 21 | 5.02 | 23.7 | 0.345 | 0.1297 | 1.5 |
| 22 | 5.06 | 23.7 | 0.373 | 0.1381 | 1.7 |
| 23 | 5.10 | 23.7 | 0.343 | 0.1205 | 1.7 |
| 24 | 5.14 | 23.7 | 0.316 | 0.1326 | 1.2 |
| 25 | 5.19 | 23.7 | 0.345 | 0.1167 | 2.2 |
| 26 | 5.23 | 23.6 | 0.330 | 0.1202 | 1.6 |
| 27 | 5.27 | 23.6 | 0.333 | 0.1210 | 1.7 |
| 28 | 5.32 | 23.6 | 0.352 | 0.1114 | 1.9 |
| 29 | 5.36 | 23.6 | 0.340 | 0.1110 | 1.7 |
| 30 | 5.40 | 23.6 | 0.324 | 0.1063 | 1.6 |
| 31 | 5.44 | 23.5 | 0.359 | 0.1076 | 1.9 |
| 32 | 5.49 | 23.5 | 0.416 | 0.1069 | 2.9 |
| 33 | 5.54 | 23.5 | 0.517 | 0.1112 | 3.9 |
| 34 | 5.60 | 23.4 | 0.518 | 0.1101 | 4.0 |
| 35 | 5.65 | 23.4 | 0.631 | 0.1100 | 6.3 |
| 36 | 5.72 | 23.4 | 0.633 | 0.1146 | 6.0 |
| 37 | 5.78 | 23.3 | 0.804 | 0.1097 | 9.9 |
| 38 | 5.84 | 23.3 | 0.777 | 0.1117 | 9.4 |
| 39 | 5.91 | 23.3 | 0.763 | 0.1351 | 9.6 |
| 40 | 5.98 | 23.2 | 0.883 | 0.1598 | 10.0 |
| 41 | 6.05 | 23.2 | 0.899 | 0.1700 | 11.6 |
| 42 | 6.12 | 23.1 | 0.808 | 0.1977 | 6.3 |
| 43 | 6.19 | 23.1 | 0.754 | 0.2153 | 5.9 |
| 44 | 6.27 | 23.1 | 0.867 | 0.2247 | 6.6 |
| 45 | 6.34 | 23.0 | 0.930 | 0.2406 | 7.7 |
| 46 | 6.40 | 23.0 | 0.831 | 0.2359 | 5.9 |
| 47 | 6.47 | 22.9 | 0.793 | 0.2561 | 4.7 |
| 48 | 6.55 | 22.9 | 0.796 | 0.2480 | 4.3 |
| 49 | 6.63 | 22.8 | 0.786 | 0.2633 | 4.6 |
| 50 | 6.70 | 22.8 | 0.687 | 0.2981 | 2.7 |
| 51 | 6.77 | 22.7 | 0.737 | 0.2986 | 3.0 |
| 52 | 6.85 | 22.7 | 0.874 | 0.2858 | 5.3 |
| 53 | 6.92 | 22.6 | 0.790 | 0.2998 | 4.1 |
| 54 | 7.01 | 22.6 | 0.835 | 0.2790 | 4.0 |
| 55 | 7.09 | 22.5 | 0.776 | 0.3034 | 2.9 |
| 56 | 7.18 | 22.5 | 0.997 | 0.3015 | 5.4 |
| 57 | 7.28 | 22.4 | 1.001 | 0.2981 | 5.8 |
| 58 | 7.38 | 22.3 | 0.941 | 0.3088 | 4.9 |
| 59 | 7.49 | 22.3 | 1.027 | 0.2995 | 5.8 |
| 60 | 7.59 | 22.2 | 1.079 | 0.2899 | 5.8 |
| 61 | 7.69 | 22.1 | 0.978 | 0.2962 | 5.2 |
| 62 | 7.80 | 22.0 | 1.111 | 0.3144 | 6.0 |
| 63 | 7.91 | 22.0 | 1.143 | 0.3215 | 6.0 |
| 64 | 8.03 | 21.9 | 0.912 | 0.2982 | 4.1 |
| 65 | 8.15 | 21.8 | 0.802 | 0.3112 | 3.0 |
| 66 | 8.27 | 21.7 | 0.872 | 0.3326 | 3.1 |
| 67 | 8.39 | 21.6 | 0.921 | 0.3541 | 3.5 |
| 68 | 8.51 | 21.5 | 0.872 | 0.3444 | 3.1 |
| 69 | 8.67 | 21.4 | 1.004 | 0.3616 | 4.3 |
| 70 | 8.82 | 21.3 | 1.013 | 0.3778 | 4.4 |
| 71 | 8.96 | 21.2 | 1.102 | 0.3540 | 5.1 |
| 72 | 9.10 | 21.1 | 0.969 | 0.3499 | 4.3 |
| 73 | 9.25 | 20.9 | 0.893 | 0.3481 | 3.2 |
| 74 | 9.39 | 20.8 | 0.822 | 0.3159 | 2.8 |
| 75 | 9.52 | 20.7 | 0.714 | 0.2959 | 2.4 |
| 76 | 9.63 | 20.6 | 0.653 | 0.2737 | 2.1 |
| 77 | 9.74 | 20.5 | 0.584 | 0.2736 | 1.6 |
| 78 | 9.84 | 20.5 | 0.614 | 0.2605 | 1.9 |
| 79 | 9.93 | 20.4 | 0.495 | 0.2651 | 1.1 |
| 80 | 10.01 | 20.3 | 0.444 | 0.2586 | 1.0 |
| 81 | 10.10 | 20.2 | 0.481 | 0.2744 | 1.1 |
| 82 | 10.19 | 20.2 | 0.436 | 0.2817 | 0.9 |
| 83 | 10.26 | 20.1 | 0.435 | 0.3062 | 0.8 |
| 84 | 10.36 | 20.0 | 0.567 | 0.3382 | 1.5 |
| 85 | 10.49 | 19.9 | 0.829 | 0.3592 | 2.5 |
| 86 | 10.65 | 19.8 | 0.954 | 0.3555 | 3.6 |
| 87 | 10.83 | 19.6 | 1.259 | 0.3164 | 6.3 |
| 88 | 11.02 | 19.5 | 1.163 | 0.3385 | 4.9 |
| 89 | 11.21 | 19.3 | 1.184 | 0.3289 | 5.6 |
| 90 | 11.37 | 19.2 | 1.047 | 0.3387 | 4.1 |
| 91 | 11.52 | 19.0 | 0.957 | 0.3474 | 3.3 |
| 92 | 11.69 | 18.9 | 1.005 | 0.3510 | 3.4 |
| 93 | 11.84 | 18.7 | 0.932 | 0.3388 | 3.2 |
| 94 | 11.98 | 18.6 | 0.936 | 0.3256 | 3.0 |
| 95 | 12.10 | 18.5 | 0.926 | 0.2985 | 3.2 |
| 96 | 12.22 | 18.4 | 0.931 | 0.2774 | 3.4 |
| 97 | 12.33 | 18.3 | 0.816 | 0.2663 | 2.9 |
| 98 | 12.52 | 18.1 | 0.969 | 0.2689 | 3.9 |
| 99 | 12.66 | 18.0 | 0.765 | 0.2409 | 2.8 |
| 100 | 12.76 | 17.9 | 0.714 | 0.3034 | 2.1 |
| 101 | 13.05 | 17.6 | 0.385 | 0.3758 | 0.5 |
| 102 | 13.16 | 17.5 | 0.418 | 0.3722 | 0.5 |
| 103 | 13.27 | 17.4 | 0.377 | 0.4023 | 0.4 |
| 104 | 13.38 | 17.3 | 0.319 | 0.4716 | 0.3 |
| 105 | 13.45 | 17.3 | 0.351 | 0.5452 | 0.2 |
| 106 | 13.55 | 17.2 | 0.325 | 0.6879 | 0.2 |
| 107 | 13.70 | 17.0 | 0.376 | 0.9149 | 0.2 |
| 108 | 13.94 | 16.8 | 0.491 | 0.7686 | 0.3 |
| 109 | 14.47 | 16.3 | 1.491 | 0.8845 | 2.5 |
| 110 | 14.81 | 16.0 | 1.157 | 1.1095 | 1.4 |
| 111 | 15.07 | 15.8 | 0.805 | 1.3762 | 0.6 |
| 112 | 15.23 | 15.6 | 0.659 | 1.6728 | 0.4 |
| 113 | 15.34 | 15.5 | 0.667 | 1.4741 | 0.3 |
| 114 | 15.49 | 15.4 | 0.751 | 1.3438 | 0.5 |
| 115 | 15.67 | 15.2 | 0.713 | 1.1724 | 0.5 |
| 116 | 15.83 | 15.1 | 0.603 | 1.1793 | 0.4 |
| 117 | 16.03 | 14.9 | 0.622 | 0.9793 | 0.4 |
| 118 | 16.19 | 14.7 | 0.591 | 0.9222 | 0.4 |
| 119 | 16.36 | 14.6 | 0.642 | 0.8728 | 0.5 |
| 120 | 16.55 | 14.4 | 0.635 | 0.9349 | 0.4 |
| 121 | 16.72 | 14.2 | 0.535 | 1.0732 | 0.2 |
| 122 | 16.88 | 14.1 | 0.501 | 1.1232 | 0.2 |
| 123 | 17.07 | 13.9 | 0.552 | 1.1061 | 0.3 |
| 124 | 17.28 | 13.7 | 0.376 | 0.9904 | 0.1 |
| 125 | 17.56 | 13.5 | 0.636 | 1.1124 | 0.4 |
| 126 | 17.89 | 13.2 | 0.442 | 1.1239 | 0.2 |
| 127 | 19.93 | 11.4 | 3.456 | 1.4330 | 9.1 |
| 128 | 21.13 | 10.4 | 0.928 | 1.2431 | 0.5 |
| 129 | 21.81 | 9.9 | 0.701 | 1.1936 | 0.3 |
| 130 | 25.18 | 7.5 | 0.940 | 1.0415 | 0.4 |
| 131 | 25.77 | 7.1 | 0.643 | 0.7653 | 0.2 |
| 132 | 26.20 | 6.9 | 0.609 | 0.5348 | 0.3 |
| 133 | 26.57 | 6.6 | 0.737 | 0.4547 | 0.5 |
| 134 | 26.90 | 6.4 | 0.681 | 0.3922 | 0.5 |
| 135 | 27.64 | 6.0 | 0.467 | 0.2487 | 0.3 |

The heat capacity comes to 2.69 MJ/(m³ K), and the last column to 0.943 W/(m K). The mean mode moves at 0.88 km/s and has a width of 0.37 THz, against a mean spacing between branches of 27.82/135 = 0.21 THz. Weighted by the particle conductivity, the median speed is 2.59 km/s, the median lifetime 0.89 ps and the median mean free path 2.2 nm.

#### The conductivity

Conductivities are in W/(m K). x, y and z are the Cartesian axes in which the conventional cell's unit vectors are a = (0.399, 0.917, 0.000), b = (0.402, 0.261, 0.878), c = (1.000, 0.000, 0.000).

| T (K) | xx | yy | zz | yz | xz | xy | Mean as particles | Mean between branches | Mean in total | Width ÷ frequency, capped at 100%, mean by heat capacity |
| --- | --- | --- | --- | --- | --- | --- | --- | --- | --- | --- |
| 50 | 6.292 | 6.947 | 5.207 | 0.551 | −1.457 | 0.277 | 6.042 | 0.107 | 6.149 | 0.6% |
| 100 | 3.284 | 3.776 | 2.790 | 0.268 | −0.580 | 0.103 | 2.694 | 0.589 | 3.283 | 1.3% |
| 150 | 2.799 | 3.206 | 2.414 | 0.208 | −0.402 | 0.073 | 1.824 | 0.982 | 2.806 | 2.0% |
| 200 | 2.605 | 2.952 | 2.262 | 0.179 | −0.331 | 0.061 | 1.389 | 1.217 | 2.606 | 2.8% |
| 300 | 2.387 | 2.658 | 2.088 | 0.146 | −0.265 | 0.049 | 0.943 | 1.435 | 2.378 | 4.3% |
| 400 | 2.243 | 2.466 | 1.971 | 0.125 | −0.230 | 0.043 | 0.714 | 1.512 | 2.227 | 5.8% |
| 500 | 2.136 | 2.325 | 1.883 | 0.111 | −0.207 | 0.039 | 0.575 | 1.540 | 2.114 | 7.3% |
| 600 | 2.051 | 2.215 | 1.814 | 0.100 | −0.191 | 0.036 | 0.481 | 1.546 | 2.027 | 8.8% |
| 750 | 1.953 | 2.090 | 1.736 | 0.088 | −0.172 | 0.033 | 0.386 | 1.541 | 1.926 | 11.0% |
| 900 | 1.879 | 1.996 | 1.676 | 0.078 | −0.159 | 0.030 | 0.322 | 1.528 | 1.850 | 13.2% |

At 300 K the principal values are 1.90, 2.54 and 2.69, and the terms between branches give 60% of the mean. From 300 to 600 K the mean goes as T to the power −0.23, where particles with a classical heat capacity would give −1. The value at 50 K hangs on few modes, and is the least sure.

With the heat capacity C, the mean conductivity gives the diffusivity κ/C, which sets how fast a change of temperature spreads, and the effusivity √(κC), which sets how much heat a surface takes up.

| T (K) | κ (W/(m K)) | C (MJ/(m³ K)) | Diffusivity (mm²/s) | Effusivity (W √s/(m² K)) |
| --- | --- | --- | --- | --- |
| 100 | 3.28 | 1.12 | 2.93 | 1920 |
| 300 | 2.38 | 2.69 | 0.883 | 2530 |
| 600 | 2.03 | 3.17 | 0.640 | 2530 |

#### Which phonons carry it

| Frequency (THz) | Particle conductivity at 300 K (mW/(m K)) |
| --- | --- |
| 0.00 to 1.39 | 134.9 |
| 1.39 to 2.78 | 305.3 |
| 2.78 to 4.17 | 118.1 |
| 4.17 to 5.56 | 67.2 |
| 5.56 to 6.95 | 128.2 |
| 6.95 to 8.34 | 62.3 |
| 8.34 to 9.73 | 35.4 |
| 9.73 to 11.12 | 26.7 |
| 11.12 to 12.51 | 34.3 |
| 12.51 to 13.91 | 8.7 |
| 13.91 to 15.30 | 5.2 |
| 15.30 to 16.69 | 3.4 |
| 16.69 to 18.08 | 2.4 |
| 18.08 to 19.47 | 5.1 |
| 19.47 to 20.86 | 3.1 |
| 20.86 to 22.25 | 0.8 |
| 22.25 to 23.64 | 0.0 |
| 23.64 to 25.03 | 0.1 |
| 25.03 to 26.42 | 0.9 |
| 26.42 to 27.81 | 1.2 |

| Mean free path up to (nm) | Share of the particle conductivity |
| --- | --- |
| 0.12 | 0.4% |
| 0.24 | 1.6% |
| 0.48 | 8.6% |
| 0.96 | 25.8% |
| 1.9 | 45.6% |
| 3.9 | 71.5% |
| 7.7 | 79.3% |
| 15 | 85.3% |
| 31 | 98.2% |

Walls a distance L apart add a rate of about v/L to each mode. This is the mean conductivity with them, taking the terms between branches as unchanged, beside that of an isotopically pure crystal.

| T (K) | Large crystal | L = 10 nm | L = 30 nm | L = 100 nm | L = 1,000 nm | No isotopes |
| --- | --- | --- | --- | --- | --- | --- |
| 100 | 3.28 | 1.75 | 2.29 | 2.78 | 3.21 | 3.31 |
| 300 | 2.38 | 2.14 | 2.26 | 2.33 | 2.37 | 2.38 |
| 600 | 2.03 | 1.95 | 1.99 | 2.02 | 2.03 | 2.03 |

#### Convergence

At 300 K, as means over directions in W/(m K):

| Run | Wave vectors | Range of the constants (Å) | As particles | Between branches | Total |
| --- | --- | --- | --- | --- | --- |
| Main | 125 | 5.05 | 0.943 | 1.435 | 2.378 |
| Coarser mesh | 27 | 5.05 | 0.799 | 1.423 | 2.222 |
| Coarser mesh and shorter range | 27 | 4.16 | 0.808 | 1.421 | 2.229 |

The bar below also uses the test against r²SCAN+rVV10 that was made for the thermal expansion, in which the potential's harmonic forces were 0.94 times DFT's, and its anharmonic ones 0.98 times.

The runs' differences give an error bar on the mean at 300 K. Where the finer mesh gives more, what a mesh misses is taken to go as its spacing. The particle part goes as the harmonic constants to the power 3.5, over the square of the cubic ones, and the coherence roughly as the root of the harmonic ones. Scaling each set to match DFT's forces gives the last two rows.

| Source | Arithmetic | Change (W/(m K)) |
| --- | --- | --- |
| Mesh, carried on to an endless one | (2.378 − 2.222)/(∛(125/27) − 1) | 0.234 |
| Range of the constants | 2.229 − 2.222 | 0.007 |
| The potential against DFT, in the particle part | 0.943 × (0.98²/0.94^3.5 − 1) | 0.182 |
| The potential against DFT, in the coherence | 1.435 × (1/√0.94 − 1) | 0.045 |

The root of the sum of their squares is 0.300 W/(m K).

A finite mesh misses the longest sound waves, and relaxation times treat collisions that keep the crystal momentum as if they resisted the flow. Both tend to make the value too low, and leaving out four-phonon scattering and defects makes it too high.

### The polymorph's values

| T (K) | Mean over directions (W/(m K)) | Share from coherence between branches | Spread among orderings |
| --- | --- | --- | --- |
| 100 | 3.13 | 20% | 0.15 |
| 200 | 2.53 | 50% | 0.078 |
| 300 | 2.32 | 63% | 0.057 |
| 600 | 1.99 | 78% | 0.037 |
| 900 | 1.82 | 84% | 0.028 |

At 300 K the mean is 2.3 ± 0.3 W/(m K). That bar is the mean's alone, and covers the mesh and the range of the third-order constants, and the potential's difference from DFT. It doesn't cover the harmonic supercell's size, four-phonon scattering, the shift of frequencies with temperature or defects, which may matter more.

At 300 K ordering S67 conducts 2.51, 1.91 and 2.53 W/(m K) along its conventional axes a, b and c. Half of its particle part comes from mean free paths under 2.8 nm, and grains of 30 nm would bring the average over the orderings down to 2.22 W/(m K).

The error bar is the weighted mean of the orderings' own, which are 0.273 for ordering S67 and 0.300 for ordering F1-11. The potential has no spins, so magnetic order, its heat capacity and its coupling to the lattice are left out. In ordering S67 54% of the rms force at 600 K isn't harmonic, so its values at that temperature and above are rough. For Nb in ordering S67 50% of the rms force isn't harmonic at 300 K, so that element's motion is rough from there. In ordering F1-11 54% of the rms force at 600 K isn't harmonic, so its values at that temperature and above are rough. For Nb in ordering F1-11 52% of the rms force isn't harmonic at 300 K, so that element's motion is rough from there. No separate long-range electric term is added to the phonons, so the splitting of longitudinal from transverse optical modes is missing at Γ and rough near it. The values are for a perfect crystal, and assume that the phase survives at each temperature.



Further known sources of error: the mesh of k-points or wave vectors.

## Local structure and the atoms' vibrations of polymorph F1

The phonons here are calculated in the learned interatomic potential that was used for the structure search.

Total scattering and X-ray absorption fine structure see distances between atoms, blurred by vibration. Neighbours tend to move together, so the blur is less than their separate motions would give. For two atoms joined by the unit vector d, the mean square relative displacement is σ² = d·U₁·d + d·U₂·d − 2⟨(d·u₁)(d·u₂)⟩, where U is an atom's own mean square displacement and the last term is summed over all the phonons with their phases.

Polymorph F1 is an ensemble of orderings. This covers ordering S67 (P1, 60 atoms) and ordering F1-11 (P1, 45 atoms), which stand for 50% and 50% of its weight at 300 K, each for itself and for any uncalculated orderings that are assigned to it.

### Ordering S67

The phonons are the learned potential's, from a supercell of 3240 atoms and a mesh of 6×6×6 wave vectors. Distances are those of its static structure, with no thermal expansion.

#### Near contacts

Each row is a set of contacts that symmetry makes equal, in the first shell of its two elements. Two elements are listed if their shortest distance is within 1.25 times the larger of their nearest-neighbour distances. A shell ends at the widest gap in their distances that begins within 1.35 times the shortest. σ² is in Å². The last column is the share of the two atoms' separate motion at 300 K that their moving together removes.

| Pair | Length (Å) | In the primitive cell | σ² at 20 K | σ² at 100 K | σ² at 200 K | σ² at 300 K | σ² at 450 K | σ² at 600 K | Correlation |
| --- | --- | --- | --- | --- | --- | --- | --- | --- | --- |
| K–O | 2.748 | 1 | 0.0056 | 0.0061 | 0.0082 | 0.0109 | 0.0154 | 0.0201 | 17% |
| K–O | 2.750 | 1 | 0.0055 | 0.0059 | 0.0080 | 0.0107 | 0.0150 | 0.0196 | 17% |
| K–O | 2.750 | 1 | 0.0057 | 0.0062 | 0.0084 | 0.0112 | 0.0158 | 0.0207 | 15% |
| K–O | 2.752 | 1 | 0.0055 | 0.0060 | 0.0081 | 0.0109 | 0.0154 | 0.0201 | 17% |
| K–O | 2.752 | 1 | 0.0056 | 0.0061 | 0.0083 | 0.0111 | 0.0157 | 0.0205 | 15% |
| K–O | 2.754 | 1 | 0.0057 | 0.0062 | 0.0084 | 0.0113 | 0.0160 | 0.0209 | 14% |
| K–O | 2.754 | 1 | 0.0057 | 0.0062 | 0.0084 | 0.0112 | 0.0159 | 0.0208 | 17% |
| K–O | 2.755 | 1 | 0.0056 | 0.0061 | 0.0082 | 0.0110 | 0.0155 | 0.0203 | 16% |
| K–O | 2.756 | 1 | 0.0055 | 0.0061 | 0.0082 | 0.0109 | 0.0155 | 0.0202 | 16% |
| K–O | 2.757 | 1 | 0.0055 | 0.0061 | 0.0082 | 0.0109 | 0.0155 | 0.0202 | 16% |
| K–O | 2.758 | 1 | 0.0055 | 0.0060 | 0.0081 | 0.0109 | 0.0154 | 0.0200 | 16% |
| K–O | 2.758 | 1 | 0.0055 | 0.0060 | 0.0080 | 0.0107 | 0.0151 | 0.0196 | 16% |
| K–O | 2.760 | 1 | 0.0056 | 0.0061 | 0.0082 | 0.0110 | 0.0155 | 0.0203 | 16% |
| K–O | 2.761 | 1 | 0.0058 | 0.0063 | 0.0086 | 0.0115 | 0.0163 | 0.0213 | 15% |
| K–O | 2.761 | 1 | 0.0058 | 0.0063 | 0.0086 | 0.0115 | 0.0163 | 0.0213 | 14% |
| K–O | 2.761 | 1 | 0.0055 | 0.0060 | 0.0081 | 0.0108 | 0.0152 | 0.0199 | 16% |
| K–O | 2.762 | 1 | 0.0057 | 0.0062 | 0.0085 | 0.0114 | 0.0161 | 0.0210 | 14% |
| K–O | 2.764 | 1 | 0.0057 | 0.0062 | 0.0085 | 0.0113 | 0.0161 | 0.0210 | 14% |
| K–O | 2.764 | 1 | 0.0056 | 0.0061 | 0.0082 | 0.0110 | 0.0156 | 0.0203 | 16% |
| K–O | 2.764 | 1 | 0.0057 | 0.0062 | 0.0084 | 0.0113 | 0.0160 | 0.0209 | 15% |
| K–O | 2.765 | 1 | 0.0056 | 0.0061 | 0.0083 | 0.0112 | 0.0158 | 0.0206 | 16% |
| K–O | 2.765 | 1 | 0.0053 | 0.0059 | 0.0079 | 0.0105 | 0.0148 | 0.0193 | 17% |
| K–O | 2.765 | 1 | 0.0056 | 0.0062 | 0.0084 | 0.0112 | 0.0159 | 0.0207 | 16% |
| K–O | 2.766 | 1 | 0.0056 | 0.0061 | 0.0083 | 0.0111 | 0.0157 | 0.0205 | 15% |
| K–O | 2.766 | 1 | 0.0057 | 0.0062 | 0.0085 | 0.0113 | 0.0161 | 0.0210 | 16% |
| K–O | 2.766 | 1 | 0.0058 | 0.0064 | 0.0087 | 0.0117 | 0.0166 | 0.0217 | 16% |
| K–O | 2.767 | 1 | 0.0057 | 0.0062 | 0.0084 | 0.0113 | 0.0160 | 0.0209 | 15% |
| K–O | 2.768 | 1 | 0.0057 | 0.0063 | 0.0085 | 0.0114 | 0.0162 | 0.0212 | 13% |
| K–O | 2.769 | 1 | 0.0057 | 0.0063 | 0.0085 | 0.0114 | 0.0162 | 0.0211 | 13% |
| K–O | 2.770 | 1 | 0.0057 | 0.0062 | 0.0085 | 0.0114 | 0.0161 | 0.0210 | 15% |
| K–O | 2.771 | 1 | 0.0056 | 0.0061 | 0.0083 | 0.0112 | 0.0158 | 0.0206 | 15% |
| K–O | 2.771 | 1 | 0.0056 | 0.0061 | 0.0083 | 0.0112 | 0.0158 | 0.0207 | 15% |
| K–O | 2.771 | 1 | 0.0056 | 0.0061 | 0.0082 | 0.0110 | 0.0156 | 0.0204 | 16% |
| K–O | 2.772 | 1 | 0.0057 | 0.0062 | 0.0084 | 0.0113 | 0.0161 | 0.0210 | 15% |
| K–O | 2.773 | 1 | 0.0057 | 0.0062 | 0.0085 | 0.0115 | 0.0163 | 0.0212 | 15% |
| K–O | 2.773 | 1 | 0.0057 | 0.0063 | 0.0086 | 0.0115 | 0.0164 | 0.0214 | 15% |
| K–O | 2.773 | 1 | 0.0056 | 0.0061 | 0.0082 | 0.0110 | 0.0155 | 0.0203 | 15% |
| K–O | 2.774 | 1 | 0.0055 | 0.0060 | 0.0081 | 0.0108 | 0.0153 | 0.0199 | 15% |
| K–O | 2.774 | 1 | 0.0054 | 0.0059 | 0.0080 | 0.0106 | 0.0150 | 0.0196 | 17% |
| K–O | 2.774 | 1 | 0.0057 | 0.0063 | 0.0086 | 0.0116 | 0.0164 | 0.0214 | 15% |
| K–O | 2.775 | 1 | 0.0056 | 0.0061 | 0.0083 | 0.0111 | 0.0157 | 0.0205 | 15% |
| K–O | 2.775 | 1 | 0.0056 | 0.0062 | 0.0084 | 0.0112 | 0.0159 | 0.0208 | 14% |
| K–O | 2.775 | 1 | 0.0056 | 0.0062 | 0.0084 | 0.0113 | 0.0160 | 0.0209 | 15% |
| K–O | 2.778 | 1 | 0.0057 | 0.0062 | 0.0084 | 0.0113 | 0.0160 | 0.0208 | 15% |
| K–O | 2.779 | 1 | 0.0057 | 0.0063 | 0.0086 | 0.0115 | 0.0163 | 0.0213 | 15% |
| K–O | 2.779 | 1 | 0.0059 | 0.0065 | 0.0089 | 0.0120 | 0.0171 | 0.0223 | 13% |
| K–O | 2.779 | 1 | 0.0057 | 0.0063 | 0.0086 | 0.0116 | 0.0164 | 0.0214 | 15% |
| K–O | 2.780 | 1 | 0.0058 | 0.0064 | 0.0087 | 0.0117 | 0.0167 | 0.0218 | 14% |
| K–O | 2.780 | 1 | 0.0056 | 0.0061 | 0.0082 | 0.0110 | 0.0156 | 0.0203 | 15% |
| K–O | 2.780 | 1 | 0.0058 | 0.0064 | 0.0087 | 0.0117 | 0.0166 | 0.0217 | 13% |
| K–O | 2.781 | 1 | 0.0058 | 0.0063 | 0.0087 | 0.0117 | 0.0165 | 0.0216 | 12% |
| K–O | 2.781 | 1 | 0.0056 | 0.0062 | 0.0084 | 0.0112 | 0.0159 | 0.0207 | 15% |
| K–O | 2.781 | 1 | 0.0058 | 0.0064 | 0.0088 | 0.0119 | 0.0169 | 0.0221 | 14% |
| K–O | 2.781 | 1 | 0.0054 | 0.0060 | 0.0081 | 0.0108 | 0.0153 | 0.0200 | 16% |
| K–O | 2.782 | 1 | 0.0055 | 0.0060 | 0.0082 | 0.0110 | 0.0156 | 0.0203 | 16% |
| K–O | 2.782 | 1 | 0.0055 | 0.0060 | 0.0082 | 0.0110 | 0.0155 | 0.0203 | 16% |
| K–O | 2.782 | 1 | 0.0059 | 0.0065 | 0.0089 | 0.0121 | 0.0172 | 0.0224 | 13% |
| K–O | 2.783 | 1 | 0.0054 | 0.0060 | 0.0081 | 0.0108 | 0.0152 | 0.0198 | 16% |
| K–O | 2.783 | 1 | 0.0058 | 0.0063 | 0.0087 | 0.0117 | 0.0166 | 0.0217 | 15% |
| K–O | 2.784 | 1 | 0.0058 | 0.0064 | 0.0087 | 0.0118 | 0.0167 | 0.0218 | 13% |
| K–O | 2.784 | 1 | 0.0057 | 0.0063 | 0.0086 | 0.0116 | 0.0164 | 0.0214 | 12% |
| K–O | 2.785 | 1 | 0.0056 | 0.0061 | 0.0083 | 0.0112 | 0.0158 | 0.0207 | 14% |
| K–O | 2.785 | 1 | 0.0057 | 0.0062 | 0.0085 | 0.0114 | 0.0162 | 0.0212 | 14% |
| K–O | 2.785 | 1 | 0.0057 | 0.0062 | 0.0085 | 0.0114 | 0.0161 | 0.0210 | 15% |
| K–O | 2.786 | 1 | 0.0056 | 0.0062 | 0.0084 | 0.0112 | 0.0159 | 0.0208 | 14% |
| K–O | 2.786 | 1 | 0.0055 | 0.0061 | 0.0083 | 0.0111 | 0.0158 | 0.0206 | 16% |
| K–O | 2.786 | 1 | 0.0058 | 0.0063 | 0.0087 | 0.0117 | 0.0165 | 0.0216 | 12% |
| K–O | 2.786 | 1 | 0.0057 | 0.0063 | 0.0086 | 0.0116 | 0.0164 | 0.0215 | 14% |
| K–O | 2.786 | 1 | 0.0056 | 0.0062 | 0.0084 | 0.0112 | 0.0159 | 0.0208 | 15% |
| K–O | 2.787 | 1 | 0.0057 | 0.0063 | 0.0087 | 0.0116 | 0.0165 | 0.0216 | 14% |
| K–O | 2.787 | 1 | 0.0056 | 0.0061 | 0.0083 | 0.0112 | 0.0158 | 0.0206 | 14% |
| K–O | 2.787 | 1 | 0.0059 | 0.0065 | 0.0089 | 0.0120 | 0.0171 | 0.0224 | 12% |
| K–O | 2.787 | 1 | 0.0057 | 0.0063 | 0.0085 | 0.0114 | 0.0162 | 0.0212 | 13% |
| K–O | 2.787 | 1 | 0.0057 | 0.0062 | 0.0085 | 0.0114 | 0.0162 | 0.0212 | 14% |
| K–O | 2.788 | 1 | 0.0057 | 0.0062 | 0.0085 | 0.0114 | 0.0162 | 0.0211 | 15% |
| K–O | 2.788 | 1 | 0.0057 | 0.0062 | 0.0084 | 0.0113 | 0.0160 | 0.0209 | 14% |
| K–O | 2.788 | 1 | 0.0059 | 0.0065 | 0.0090 | 0.0122 | 0.0173 | 0.0226 | 13% |
| K–O | 2.789 | 1 | 0.0056 | 0.0062 | 0.0084 | 0.0113 | 0.0160 | 0.0209 | 13% |
| K–O | 2.789 | 1 | 0.0059 | 0.0065 | 0.0089 | 0.0120 | 0.0171 | 0.0223 | 12% |
| K–O | 2.789 | 1 | 0.0056 | 0.0062 | 0.0085 | 0.0114 | 0.0161 | 0.0210 | 14% |
| K–O | 2.789 | 1 | 0.0058 | 0.0064 | 0.0089 | 0.0119 | 0.0170 | 0.0222 | 12% |
| K–O | 2.789 | 1 | 0.0058 | 0.0064 | 0.0088 | 0.0118 | 0.0168 | 0.0219 | 11% |
| K–O | 2.789 | 1 | 0.0059 | 0.0065 | 0.0089 | 0.0120 | 0.0171 | 0.0223 | 11% |
| K–O | 2.790 | 1 | 0.0058 | 0.0063 | 0.0087 | 0.0117 | 0.0165 | 0.0216 | 11% |
| K–O | 2.790 | 1 | 0.0055 | 0.0061 | 0.0084 | 0.0113 | 0.0160 | 0.0209 | 15% |
| K–O | 2.790 | 1 | 0.0057 | 0.0062 | 0.0085 | 0.0114 | 0.0162 | 0.0212 | 14% |
| K–O | 2.790 | 1 | 0.0057 | 0.0063 | 0.0087 | 0.0117 | 0.0166 | 0.0217 | 13% |
| K–O | 2.791 | 1 | 0.0057 | 0.0063 | 0.0085 | 0.0115 | 0.0163 | 0.0212 | 12% |
| K–O | 2.791 | 1 | 0.0059 | 0.0065 | 0.0089 | 0.0120 | 0.0170 | 0.0223 | 12% |
| K–O | 2.792 | 1 | 0.0058 | 0.0064 | 0.0088 | 0.0119 | 0.0169 | 0.0221 | 12% |
| K–O | 2.792 | 1 | 0.0058 | 0.0064 | 0.0088 | 0.0119 | 0.0169 | 0.0221 | 13% |
| K–O | 2.792 | 1 | 0.0057 | 0.0062 | 0.0085 | 0.0114 | 0.0162 | 0.0212 | 14% |
| K–O | 2.793 | 1 | 0.0058 | 0.0064 | 0.0087 | 0.0117 | 0.0167 | 0.0218 | 13% |
| K–O | 2.793 | 1 | 0.0059 | 0.0065 | 0.0090 | 0.0122 | 0.0173 | 0.0226 | 12% |
| K–O | 2.794 | 1 | 0.0058 | 0.0064 | 0.0088 | 0.0119 | 0.0169 | 0.0220 | 14% |
| K–O | 2.795 | 1 | 0.0058 | 0.0064 | 0.0089 | 0.0120 | 0.0170 | 0.0222 | 14% |
| K–O | 2.795 | 1 | 0.0059 | 0.0066 | 0.0091 | 0.0124 | 0.0176 | 0.0230 | 12% |
| K–O | 2.795 | 1 | 0.0059 | 0.0065 | 0.0090 | 0.0122 | 0.0174 | 0.0227 | 12% |
| K–O | 2.797 | 1 | 0.0059 | 0.0064 | 0.0089 | 0.0120 | 0.0170 | 0.0222 | 11% |
| K–O | 2.797 | 1 | 0.0057 | 0.0062 | 0.0085 | 0.0114 | 0.0161 | 0.0211 | 13% |
| K–O | 2.798 | 1 | 0.0057 | 0.0063 | 0.0086 | 0.0115 | 0.0164 | 0.0214 | 14% |
| K–O | 2.798 | 1 | 0.0060 | 0.0066 | 0.0091 | 0.0123 | 0.0176 | 0.0230 | 12% |
| K–O | 2.800 | 1 | 0.0057 | 0.0063 | 0.0086 | 0.0115 | 0.0163 | 0.0213 | 13% |
| K–O | 2.800 | 1 | 0.0058 | 0.0064 | 0.0088 | 0.0118 | 0.0168 | 0.0219 | 13% |
| K–O | 2.801 | 1 | 0.0059 | 0.0065 | 0.0089 | 0.0120 | 0.0170 | 0.0222 | 11% |
| K–O | 2.801 | 1 | 0.0057 | 0.0063 | 0.0087 | 0.0116 | 0.0165 | 0.0216 | 13% |
| K–O | 2.801 | 1 | 0.0059 | 0.0065 | 0.0090 | 0.0122 | 0.0174 | 0.0227 | 10% |
| K–O | 2.802 | 1 | 0.0059 | 0.0065 | 0.0090 | 0.0121 | 0.0173 | 0.0226 | 11% |
| K–O | 2.802 | 1 | 0.0057 | 0.0062 | 0.0085 | 0.0114 | 0.0161 | 0.0211 | 13% |
| K–O | 2.802 | 1 | 0.0059 | 0.0065 | 0.0090 | 0.0122 | 0.0173 | 0.0226 | 13% |
| K–O | 2.802 | 1 | 0.0058 | 0.0064 | 0.0087 | 0.0118 | 0.0167 | 0.0218 | 11% |
| K–O | 2.803 | 1 | 0.0059 | 0.0065 | 0.0090 | 0.0122 | 0.0174 | 0.0228 | 13% |
| K–O | 2.803 | 1 | 0.0059 | 0.0065 | 0.0090 | 0.0121 | 0.0172 | 0.0225 | 11% |
| K–O | 2.803 | 1 | 0.0059 | 0.0065 | 0.0089 | 0.0120 | 0.0171 | 0.0223 | 11% |
| K–O | 2.803 | 1 | 0.0057 | 0.0063 | 0.0086 | 0.0116 | 0.0165 | 0.0215 | 13% |
| K–O | 2.804 | 1 | 0.0059 | 0.0065 | 0.0090 | 0.0122 | 0.0173 | 0.0227 | 11% |
| K–O | 2.804 | 1 | 0.0058 | 0.0064 | 0.0088 | 0.0118 | 0.0168 | 0.0219 | 13% |
| K–O | 2.804 | 1 | 0.0060 | 0.0066 | 0.0091 | 0.0123 | 0.0175 | 0.0229 | 11% |
| K–O | 2.805 | 1 | 0.0057 | 0.0063 | 0.0086 | 0.0115 | 0.0164 | 0.0214 | 13% |
| K–O | 2.805 | 1 | 0.0059 | 0.0066 | 0.0091 | 0.0124 | 0.0176 | 0.0230 | 12% |
| K–O | 2.806 | 1 | 0.0058 | 0.0064 | 0.0088 | 0.0118 | 0.0168 | 0.0220 | 13% |
| K–O | 2.806 | 1 | 0.0058 | 0.0064 | 0.0088 | 0.0119 | 0.0169 | 0.0221 | 13% |
| K–O | 2.807 | 1 | 0.0059 | 0.0065 | 0.0089 | 0.0121 | 0.0172 | 0.0224 | 11% |
| K–O | 2.807 | 1 | 0.0059 | 0.0065 | 0.0089 | 0.0121 | 0.0171 | 0.0224 | 10% |
| K–O | 2.809 | 1 | 0.0059 | 0.0065 | 0.0089 | 0.0120 | 0.0171 | 0.0223 | 10% |
| K–O | 2.810 | 1 | 0.0057 | 0.0064 | 0.0087 | 0.0118 | 0.0167 | 0.0218 | 13% |
| K–O | 2.811 | 1 | 0.0057 | 0.0063 | 0.0086 | 0.0115 | 0.0163 | 0.0213 | 13% |
| K–O | 2.811 | 1 | 0.0059 | 0.0066 | 0.0091 | 0.0123 | 0.0174 | 0.0228 | 10% |
| K–O | 2.812 | 1 | 0.0059 | 0.0066 | 0.0092 | 0.0124 | 0.0177 | 0.0232 | 12% |
| K–O | 2.813 | 1 | 0.0059 | 0.0066 | 0.0091 | 0.0122 | 0.0174 | 0.0228 | 10% |
| K–O | 2.813 | 1 | 0.0059 | 0.0066 | 0.0091 | 0.0123 | 0.0176 | 0.0230 | 13% |
| K–O | 2.813 | 1 | 0.0059 | 0.0065 | 0.0090 | 0.0122 | 0.0174 | 0.0227 | 10% |
| K–O | 2.814 | 1 | 0.0059 | 0.0066 | 0.0091 | 0.0123 | 0.0174 | 0.0228 | 11% |
| K–O | 2.815 | 1 | 0.0060 | 0.0066 | 0.0092 | 0.0125 | 0.0178 | 0.0232 | 11% |
| K–O | 2.815 | 1 | 0.0058 | 0.0064 | 0.0088 | 0.0118 | 0.0168 | 0.0219 | 10% |
| K–O | 2.816 | 1 | 0.0059 | 0.0066 | 0.0091 | 0.0124 | 0.0176 | 0.0230 | 9% |
| K–O | 2.817 | 1 | 0.0059 | 0.0065 | 0.0089 | 0.0120 | 0.0171 | 0.0224 | 10% |
| K–O | 2.817 | 1 | 0.0059 | 0.0066 | 0.0091 | 0.0123 | 0.0175 | 0.0229 | 10% |
| K–O | 2.818 | 1 | 0.0060 | 0.0066 | 0.0092 | 0.0124 | 0.0177 | 0.0231 | 10% |
| K–O | 2.822 | 1 | 0.0058 | 0.0064 | 0.0087 | 0.0118 | 0.0167 | 0.0218 | 12% |
| K–O | 2.826 | 1 | 0.0059 | 0.0066 | 0.0092 | 0.0124 | 0.0176 | 0.0231 | 12% |
| K–O | 2.829 | 1 | 0.0060 | 0.0067 | 0.0093 | 0.0127 | 0.0181 | 0.0236 | 8% |
| K–O | 2.834 | 1 | 0.0060 | 0.0066 | 0.0092 | 0.0125 | 0.0177 | 0.0232 | 8% |
| K–O | 2.834 | 1 | 0.0060 | 0.0066 | 0.0092 | 0.0124 | 0.0177 | 0.0231 | 9% |
| Nb–O | 1.900 | 1 | 0.0025 | 0.0028 | 0.0034 | 0.0042 | 0.0056 | 0.0071 | 39% |
| Nb–O | 1.902 | 1 | 0.0025 | 0.0027 | 0.0033 | 0.0041 | 0.0055 | 0.0070 | 39% |
| Nb–O | 1.903 | 1 | 0.0023 | 0.0025 | 0.0028 | 0.0034 | 0.0044 | 0.0055 | 47% |
| Nb–O | 1.911 | 1 | 0.0024 | 0.0026 | 0.0030 | 0.0037 | 0.0048 | 0.0061 | 44% |
| Nb–O | 1.920 | 1 | 0.0027 | 0.0030 | 0.0038 | 0.0049 | 0.0067 | 0.0085 | 31% |
| Nb–O | 1.923 | 1 | 0.0028 | 0.0033 | 0.0045 | 0.0059 | 0.0081 | 0.0105 | 28% |
| Nb–O | 1.956 | 1 | 0.0030 | 0.0036 | 0.0049 | 0.0065 | 0.0090 | 0.0117 | 14% |
| Nb–O | 1.960 | 1 | 0.0029 | 0.0032 | 0.0041 | 0.0052 | 0.0071 | 0.0092 | 21% |
| Nb–O | 1.964 | 1 | 0.0033 | 0.0045 | 0.0068 | 0.0092 | 0.0132 | 0.0172 | 6% |
| Nb–O | 1.968 | 1 | 0.0033 | 0.0043 | 0.0063 | 0.0085 | 0.0121 | 0.0157 | 1% |
| Nb–O | 1.969 | 1 | 0.0033 | 0.0045 | 0.0066 | 0.0090 | 0.0129 | 0.0168 | 6% |
| Nb–O | 1.974 | 1 | 0.0031 | 0.0035 | 0.0046 | 0.0060 | 0.0084 | 0.0108 | 10% |
| Nb–O | 1.977 | 1 | 0.0033 | 0.0042 | 0.0060 | 0.0080 | 0.0114 | 0.0148 | 3% |
| Nb–O | 1.978 | 1 | 0.0034 | 0.0043 | 0.0062 | 0.0083 | 0.0118 | 0.0153 | 2% |
| Nb–O | 1.987 | 1 | 0.0036 | 0.0047 | 0.0068 | 0.0093 | 0.0132 | 0.0173 | −5% |
| Nb–O | 1.989 | 1 | 0.0031 | 0.0038 | 0.0053 | 0.0071 | 0.0099 | 0.0128 | 6% |
| Nb–O | 2.007 | 1 | 0.0041 | 0.0059 | 0.0091 | 0.0128 | 0.0184 | 0.0242 | −19% |
| Nb–O | 2.014 | 1 | 0.0042 | 0.0061 | 0.0096 | 0.0134 | 0.0194 | 0.0255 | −22% |
| Nb–O | 2.054 | 1 | 0.0037 | 0.0045 | 0.0064 | 0.0086 | 0.0122 | 0.0159 | −8% |
| Nb–O | 2.070 | 1 | 0.0035 | 0.0041 | 0.0056 | 0.0075 | 0.0106 | 0.0137 | −2% |
| Nb–O | 2.071 | 1 | 0.0030 | 0.0033 | 0.0043 | 0.0055 | 0.0076 | 0.0098 | 17% |
| Nb–O | 2.074 | 1 | 0.0030 | 0.0033 | 0.0042 | 0.0054 | 0.0074 | 0.0096 | 17% |
| Nb–O | 2.077 | 1 | 0.0036 | 0.0042 | 0.0059 | 0.0078 | 0.0111 | 0.0144 | −4% |
| Nb–O | 2.087 | 1 | 0.0043 | 0.0058 | 0.0088 | 0.0123 | 0.0177 | 0.0232 | −25% |
| Ru–O | 1.888 | 1 | 0.0024 | 0.0026 | 0.0030 | 0.0036 | 0.0048 | 0.0060 | 42% |
| Ru–O | 1.888 | 1 | 0.0024 | 0.0026 | 0.0030 | 0.0036 | 0.0047 | 0.0060 | 42% |
| Ru–O | 1.897 | 1 | 0.0025 | 0.0027 | 0.0033 | 0.0041 | 0.0054 | 0.0069 | 37% |
| Ru–O | 1.899 | 1 | 0.0027 | 0.0030 | 0.0038 | 0.0048 | 0.0065 | 0.0084 | 31% |
| Ru–O | 1.926 | 1 | 0.0024 | 0.0025 | 0.0028 | 0.0033 | 0.0043 | 0.0054 | 41% |
| Ru–O | 1.931 | 1 | 0.0030 | 0.0036 | 0.0049 | 0.0064 | 0.0089 | 0.0115 | 10% |
| Ru–O | 1.931 | 1 | 0.0024 | 0.0027 | 0.0032 | 0.0039 | 0.0052 | 0.0066 | 34% |
| Ru–O | 1.934 | 1 | 0.0024 | 0.0026 | 0.0031 | 0.0038 | 0.0051 | 0.0064 | 34% |
| Ru–O | 1.937 | 1 | 0.0030 | 0.0037 | 0.0050 | 0.0066 | 0.0092 | 0.0119 | 8% |
| Ru–O | 1.945 | 1 | 0.0026 | 0.0030 | 0.0037 | 0.0047 | 0.0064 | 0.0082 | 23% |
| Ru–O | 1.947 | 1 | 0.0028 | 0.0033 | 0.0043 | 0.0055 | 0.0076 | 0.0098 | 17% |
| Ru–O | 1.951 | 1 | 0.0029 | 0.0035 | 0.0047 | 0.0061 | 0.0084 | 0.0109 | 14% |
| Ru–O | 1.953 | 1 | 0.0025 | 0.0026 | 0.0030 | 0.0036 | 0.0047 | 0.0060 | 34% |
| Ru–O | 1.955 | 1 | 0.0026 | 0.0030 | 0.0038 | 0.0048 | 0.0065 | 0.0083 | 22% |
| Ru–O | 1.957 | 1 | 0.0026 | 0.0027 | 0.0032 | 0.0039 | 0.0052 | 0.0066 | 31% |
| Ru–O | 1.958 | 1 | 0.0026 | 0.0028 | 0.0034 | 0.0042 | 0.0056 | 0.0071 | 27% |
| Ru–O | 1.960 | 1 | 0.0027 | 0.0031 | 0.0040 | 0.0050 | 0.0069 | 0.0088 | 21% |
| Ru–O | 1.962 | 1 | 0.0026 | 0.0027 | 0.0033 | 0.0041 | 0.0055 | 0.0069 | 28% |
| Ru–O | 1.970 | 1 | 0.0027 | 0.0028 | 0.0034 | 0.0043 | 0.0057 | 0.0072 | 28% |
| Ru–O | 1.970 | 1 | 0.0026 | 0.0030 | 0.0037 | 0.0047 | 0.0064 | 0.0082 | 25% |
| Ru–O | 1.980 | 1 | 0.0025 | 0.0026 | 0.0031 | 0.0038 | 0.0050 | 0.0064 | 32% |
| Ru–O | 1.990 | 1 | 0.0024 | 0.0025 | 0.0029 | 0.0036 | 0.0046 | 0.0059 | 35% |
| Ru–O | 1.994 | 1 | 0.0024 | 0.0025 | 0.0029 | 0.0035 | 0.0046 | 0.0058 | 35% |
| Ru–O | 2.004 | 1 | 0.0025 | 0.0026 | 0.0030 | 0.0036 | 0.0047 | 0.0059 | 35% |
| Ta–O | 1.925 | 1 | 0.0022 | 0.0024 | 0.0030 | 0.0037 | 0.0049 | 0.0062 | 43% |
| Ta–O | 1.942 | 1 | 0.0023 | 0.0027 | 0.0035 | 0.0044 | 0.0060 | 0.0077 | 36% |
| Ta–O | 1.945 | 1 | 0.0024 | 0.0027 | 0.0034 | 0.0043 | 0.0059 | 0.0075 | 31% |
| Ta–O | 1.954 | 1 | 0.0027 | 0.0033 | 0.0047 | 0.0062 | 0.0086 | 0.0112 | 21% |
| Ta–O | 1.959 | 1 | 0.0024 | 0.0027 | 0.0035 | 0.0044 | 0.0059 | 0.0076 | 32% |
| Ta–O | 1.966 | 1 | 0.0028 | 0.0035 | 0.0050 | 0.0066 | 0.0093 | 0.0121 | 13% |
| Ta–O | 1.966 | 1 | 0.0026 | 0.0030 | 0.0039 | 0.0051 | 0.0069 | 0.0089 | 22% |
| Ta–O | 1.971 | 1 | 0.0026 | 0.0034 | 0.0049 | 0.0066 | 0.0093 | 0.0120 | 21% |
| Ta–O | 1.972 | 1 | 0.0026 | 0.0035 | 0.0051 | 0.0069 | 0.0098 | 0.0127 | 20% |
| Ta–O | 1.978 | 1 | 0.0028 | 0.0035 | 0.0050 | 0.0066 | 0.0093 | 0.0120 | 9% |
| Ta–O | 1.978 | 1 | 0.0027 | 0.0031 | 0.0041 | 0.0054 | 0.0074 | 0.0095 | 18% |
| Ta–O | 1.979 | 1 | 0.0028 | 0.0035 | 0.0048 | 0.0064 | 0.0090 | 0.0117 | 11% |
| Ta–O | 1.982 | 1 | 0.0026 | 0.0030 | 0.0040 | 0.0052 | 0.0071 | 0.0092 | 19% |
| Ta–O | 1.982 | 1 | 0.0027 | 0.0032 | 0.0042 | 0.0054 | 0.0075 | 0.0097 | 21% |
| Ta–O | 1.989 | 1 | 0.0029 | 0.0040 | 0.0059 | 0.0080 | 0.0114 | 0.0148 | 7% |
| Ta–O | 1.989 | 1 | 0.0030 | 0.0039 | 0.0056 | 0.0076 | 0.0108 | 0.0140 | 3% |
| Ta–O | 1.991 | 1 | 0.0026 | 0.0031 | 0.0041 | 0.0053 | 0.0073 | 0.0094 | 17% |
| Ta–O | 1.991 | 1 | 0.0029 | 0.0041 | 0.0061 | 0.0084 | 0.0120 | 0.0156 | 6% |
| Ta–O | 2.000 | 1 | 0.0025 | 0.0029 | 0.0037 | 0.0048 | 0.0066 | 0.0085 | 25% |
| Ta–O | 2.005 | 1 | 0.0024 | 0.0028 | 0.0036 | 0.0046 | 0.0062 | 0.0080 | 28% |
| Ta–O | 2.008 | 1 | 0.0029 | 0.0035 | 0.0048 | 0.0064 | 0.0089 | 0.0116 | 6% |
| Ta–O | 2.009 | 1 | 0.0031 | 0.0042 | 0.0062 | 0.0084 | 0.0120 | 0.0156 | −3% |
| Ta–O | 2.035 | 1 | 0.0027 | 0.0032 | 0.0044 | 0.0058 | 0.0080 | 0.0104 | 18% |
| Ta–O | 2.046 | 1 | 0.0027 | 0.0031 | 0.0041 | 0.0053 | 0.0074 | 0.0095 | 18% |
| K–Nb | 3.332 | 1 | 0.0030 | 0.0035 | 0.0053 | 0.0073 | 0.0106 | 0.0139 | 29% |
| K–Nb | 3.349 | 1 | 0.0029 | 0.0035 | 0.0051 | 0.0071 | 0.0103 | 0.0135 | 27% |
| K–Nb | 3.365 | 1 | 0.0031 | 0.0039 | 0.0060 | 0.0085 | 0.0123 | 0.0163 | 27% |
| K–Nb | 3.376 | 1 | 0.0031 | 0.0038 | 0.0057 | 0.0080 | 0.0116 | 0.0152 | 26% |
| K–Nb | 3.383 | 1 | 0.0031 | 0.0038 | 0.0057 | 0.0080 | 0.0116 | 0.0153 | 25% |
| K–Nb | 3.386 | 1 | 0.0032 | 0.0040 | 0.0061 | 0.0086 | 0.0125 | 0.0165 | 26% |
| K–Nb | 3.386 | 1 | 0.0030 | 0.0036 | 0.0055 | 0.0076 | 0.0110 | 0.0145 | 25% |
| K–Nb | 3.390 | 1 | 0.0032 | 0.0039 | 0.0060 | 0.0085 | 0.0123 | 0.0162 | 24% |
| K–Nb | 3.390 | 1 | 0.0032 | 0.0040 | 0.0062 | 0.0088 | 0.0127 | 0.0168 | 25% |
| K–Nb | 3.392 | 1 | 0.0031 | 0.0036 | 0.0055 | 0.0076 | 0.0110 | 0.0145 | 25% |
| K–Nb | 3.392 | 1 | 0.0030 | 0.0036 | 0.0055 | 0.0076 | 0.0110 | 0.0145 | 25% |
| K–Nb | 3.393 | 1 | 0.0031 | 0.0039 | 0.0059 | 0.0083 | 0.0120 | 0.0159 | 24% |
| K–Nb | 3.405 | 1 | 0.0032 | 0.0041 | 0.0064 | 0.0090 | 0.0131 | 0.0172 | 25% |
| K–Nb | 3.406 | 1 | 0.0031 | 0.0038 | 0.0057 | 0.0080 | 0.0117 | 0.0154 | 24% |
| K–Nb | 3.407 | 1 | 0.0032 | 0.0041 | 0.0064 | 0.0090 | 0.0130 | 0.0172 | 26% |
| K–Nb | 3.410 | 1 | 0.0031 | 0.0039 | 0.0061 | 0.0085 | 0.0124 | 0.0163 | 24% |
| K–Nb | 3.413 | 1 | 0.0032 | 0.0040 | 0.0062 | 0.0087 | 0.0127 | 0.0168 | 23% |
| K–Nb | 3.415 | 1 | 0.0032 | 0.0041 | 0.0064 | 0.0090 | 0.0131 | 0.0173 | 23% |
| K–Nb | 3.416 | 1 | 0.0031 | 0.0038 | 0.0058 | 0.0081 | 0.0117 | 0.0154 | 23% |
| K–Nb | 3.416 | 1 | 0.0032 | 0.0039 | 0.0060 | 0.0085 | 0.0123 | 0.0162 | 23% |
| K–Nb | 3.418 | 1 | 0.0033 | 0.0041 | 0.0063 | 0.0089 | 0.0129 | 0.0170 | 22% |
| K–Nb | 3.428 | 1 | 0.0032 | 0.0040 | 0.0061 | 0.0086 | 0.0125 | 0.0165 | 23% |
| K–Nb | 3.430 | 1 | 0.0032 | 0.0042 | 0.0065 | 0.0091 | 0.0133 | 0.0176 | 22% |
| K–Nb | 3.432 | 1 | 0.0032 | 0.0040 | 0.0062 | 0.0087 | 0.0127 | 0.0167 | 23% |
| K–Nb | 3.443 | 1 | 0.0033 | 0.0042 | 0.0066 | 0.0094 | 0.0137 | 0.0180 | 22% |
| K–Nb | 3.444 | 1 | 0.0032 | 0.0039 | 0.0059 | 0.0083 | 0.0121 | 0.0159 | 20% |
| K–Nb | 3.447 | 1 | 0.0033 | 0.0041 | 0.0064 | 0.0090 | 0.0131 | 0.0173 | 22% |
| K–Nb | 3.448 | 1 | 0.0031 | 0.0038 | 0.0058 | 0.0081 | 0.0118 | 0.0155 | 21% |
| K–Nb | 3.448 | 1 | 0.0032 | 0.0039 | 0.0060 | 0.0084 | 0.0122 | 0.0161 | 19% |
| K–Nb | 3.465 | 1 | 0.0034 | 0.0044 | 0.0069 | 0.0098 | 0.0143 | 0.0188 | 22% |
| K–Nb | 3.490 | 1 | 0.0032 | 0.0039 | 0.0059 | 0.0083 | 0.0121 | 0.0159 | 18% |
| K–Nb | 3.512 | 1 | 0.0033 | 0.0041 | 0.0063 | 0.0088 | 0.0128 | 0.0169 | 15% |
| K–Ru | 3.362 | 1 | 0.0031 | 0.0037 | 0.0055 | 0.0077 | 0.0112 | 0.0148 | 19% |
| K–Ru | 3.369 | 1 | 0.0030 | 0.0036 | 0.0054 | 0.0075 | 0.0109 | 0.0143 | 19% |
| K–Ru | 3.372 | 1 | 0.0030 | 0.0037 | 0.0056 | 0.0078 | 0.0114 | 0.0150 | 18% |
| K–Ru | 3.373 | 1 | 0.0030 | 0.0036 | 0.0055 | 0.0077 | 0.0111 | 0.0146 | 18% |
| K–Ru | 3.377 | 1 | 0.0030 | 0.0036 | 0.0055 | 0.0076 | 0.0110 | 0.0145 | 19% |
| K–Ru | 3.377 | 1 | 0.0030 | 0.0036 | 0.0054 | 0.0076 | 0.0110 | 0.0145 | 19% |
| K–Ru | 3.382 | 1 | 0.0030 | 0.0036 | 0.0053 | 0.0074 | 0.0107 | 0.0141 | 19% |
| K–Ru | 3.383 | 1 | 0.0030 | 0.0036 | 0.0055 | 0.0077 | 0.0111 | 0.0147 | 19% |
| K–Ru | 3.387 | 1 | 0.0030 | 0.0037 | 0.0056 | 0.0079 | 0.0114 | 0.0150 | 18% |
| K–Ru | 3.387 | 1 | 0.0030 | 0.0037 | 0.0056 | 0.0078 | 0.0113 | 0.0149 | 18% |
| K–Ru | 3.391 | 1 | 0.0030 | 0.0036 | 0.0055 | 0.0077 | 0.0111 | 0.0146 | 18% |
| K–Ru | 3.393 | 1 | 0.0030 | 0.0037 | 0.0055 | 0.0077 | 0.0112 | 0.0147 | 18% |
| K–Ru | 3.395 | 1 | 0.0031 | 0.0038 | 0.0057 | 0.0081 | 0.0117 | 0.0154 | 18% |
| K–Ru | 3.399 | 1 | 0.0031 | 0.0037 | 0.0056 | 0.0078 | 0.0114 | 0.0150 | 17% |
| K–Ru | 3.410 | 1 | 0.0031 | 0.0038 | 0.0059 | 0.0083 | 0.0120 | 0.0158 | 16% |
| K–Ru | 3.414 | 1 | 0.0031 | 0.0037 | 0.0057 | 0.0079 | 0.0115 | 0.0152 | 17% |
| K–Ru | 3.415 | 1 | 0.0032 | 0.0039 | 0.0059 | 0.0083 | 0.0121 | 0.0160 | 17% |
| K–Ru | 3.416 | 1 | 0.0031 | 0.0038 | 0.0058 | 0.0082 | 0.0119 | 0.0157 | 18% |
| K–Ru | 3.417 | 1 | 0.0032 | 0.0039 | 0.0061 | 0.0085 | 0.0124 | 0.0164 | 16% |
| K–Ru | 3.417 | 1 | 0.0031 | 0.0037 | 0.0057 | 0.0079 | 0.0115 | 0.0152 | 17% |
| K–Ru | 3.417 | 1 | 0.0032 | 0.0039 | 0.0060 | 0.0085 | 0.0124 | 0.0163 | 17% |
| K–Ru | 3.418 | 1 | 0.0031 | 0.0038 | 0.0058 | 0.0082 | 0.0119 | 0.0156 | 17% |
| K–Ru | 3.427 | 1 | 0.0032 | 0.0039 | 0.0059 | 0.0083 | 0.0120 | 0.0159 | 16% |
| K–Ru | 3.427 | 1 | 0.0030 | 0.0036 | 0.0054 | 0.0075 | 0.0109 | 0.0143 | 17% |
| K–Ru | 3.427 | 1 | 0.0032 | 0.0039 | 0.0060 | 0.0084 | 0.0123 | 0.0162 | 16% |
| K–Ru | 3.429 | 1 | 0.0030 | 0.0036 | 0.0055 | 0.0077 | 0.0111 | 0.0146 | 17% |
| K–Ru | 3.438 | 1 | 0.0031 | 0.0038 | 0.0058 | 0.0082 | 0.0119 | 0.0157 | 15% |
| K–Ru | 3.440 | 1 | 0.0030 | 0.0037 | 0.0056 | 0.0078 | 0.0114 | 0.0150 | 15% |
| K–Ru | 3.441 | 1 | 0.0031 | 0.0037 | 0.0057 | 0.0079 | 0.0115 | 0.0151 | 16% |
| K–Ru | 3.441 | 1 | 0.0031 | 0.0038 | 0.0058 | 0.0082 | 0.0119 | 0.0156 | 16% |
| K–Ru | 3.448 | 1 | 0.0031 | 0.0037 | 0.0057 | 0.0080 | 0.0116 | 0.0152 | 16% |
| K–Ru | 3.451 | 1 | 0.0032 | 0.0039 | 0.0060 | 0.0084 | 0.0122 | 0.0161 | 15% |
| K–Ta | 3.370 | 1 | 0.0028 | 0.0036 | 0.0055 | 0.0078 | 0.0113 | 0.0150 | 26% |
| K–Ta | 3.375 | 1 | 0.0029 | 0.0037 | 0.0058 | 0.0083 | 0.0121 | 0.0159 | 26% |
| K–Ta | 3.376 | 1 | 0.0029 | 0.0035 | 0.0054 | 0.0077 | 0.0111 | 0.0147 | 25% |
| K–Ta | 3.378 | 1 | 0.0028 | 0.0034 | 0.0053 | 0.0074 | 0.0107 | 0.0142 | 24% |
| K–Ta | 3.379 | 1 | 0.0028 | 0.0035 | 0.0054 | 0.0075 | 0.0110 | 0.0145 | 26% |
| K–Ta | 3.387 | 1 | 0.0028 | 0.0036 | 0.0055 | 0.0078 | 0.0114 | 0.0150 | 25% |
| K–Ta | 3.390 | 1 | 0.0028 | 0.0035 | 0.0053 | 0.0075 | 0.0109 | 0.0144 | 24% |
| K–Ta | 3.393 | 1 | 0.0029 | 0.0037 | 0.0057 | 0.0081 | 0.0118 | 0.0156 | 23% |
| K–Ta | 3.395 | 1 | 0.0029 | 0.0038 | 0.0060 | 0.0084 | 0.0123 | 0.0163 | 23% |
| K–Ta | 3.401 | 1 | 0.0029 | 0.0037 | 0.0058 | 0.0082 | 0.0119 | 0.0157 | 22% |
| K–Ta | 3.409 | 1 | 0.0029 | 0.0037 | 0.0058 | 0.0082 | 0.0119 | 0.0158 | 22% |
| K–Ta | 3.412 | 1 | 0.0029 | 0.0036 | 0.0055 | 0.0078 | 0.0113 | 0.0149 | 22% |
| K–Ta | 3.414 | 1 | 0.0029 | 0.0037 | 0.0057 | 0.0081 | 0.0118 | 0.0156 | 24% |
| K–Ta | 3.415 | 1 | 0.0029 | 0.0037 | 0.0058 | 0.0082 | 0.0119 | 0.0157 | 22% |
| K–Ta | 3.416 | 1 | 0.0029 | 0.0038 | 0.0059 | 0.0084 | 0.0122 | 0.0161 | 23% |
| K–Ta | 3.417 | 1 | 0.0030 | 0.0038 | 0.0059 | 0.0084 | 0.0122 | 0.0162 | 23% |
| K–Ta | 3.422 | 1 | 0.0030 | 0.0039 | 0.0062 | 0.0089 | 0.0130 | 0.0171 | 22% |
| K–Ta | 3.423 | 1 | 0.0029 | 0.0036 | 0.0056 | 0.0079 | 0.0115 | 0.0152 | 21% |
| K–Ta | 3.430 | 1 | 0.0030 | 0.0039 | 0.0062 | 0.0088 | 0.0128 | 0.0170 | 20% |
| K–Ta | 3.432 | 1 | 0.0029 | 0.0038 | 0.0060 | 0.0086 | 0.0125 | 0.0165 | 20% |
| K–Ta | 3.434 | 1 | 0.0029 | 0.0037 | 0.0058 | 0.0082 | 0.0120 | 0.0159 | 19% |
| K–Ta | 3.435 | 1 | 0.0030 | 0.0037 | 0.0058 | 0.0082 | 0.0119 | 0.0158 | 21% |
| K–Ta | 3.435 | 1 | 0.0029 | 0.0037 | 0.0058 | 0.0082 | 0.0120 | 0.0158 | 21% |
| K–Ta | 3.440 | 1 | 0.0029 | 0.0038 | 0.0060 | 0.0085 | 0.0124 | 0.0163 | 20% |
| K–Ta | 3.445 | 1 | 0.0030 | 0.0040 | 0.0063 | 0.0090 | 0.0131 | 0.0173 | 21% |
| K–Ta | 3.447 | 1 | 0.0029 | 0.0037 | 0.0057 | 0.0080 | 0.0117 | 0.0155 | 20% |
| K–Ta | 3.448 | 1 | 0.0029 | 0.0038 | 0.0059 | 0.0084 | 0.0122 | 0.0162 | 18% |
| K–Ta | 3.452 | 1 | 0.0030 | 0.0038 | 0.0060 | 0.0084 | 0.0123 | 0.0163 | 21% |
| K–Ta | 3.456 | 1 | 0.0029 | 0.0038 | 0.0061 | 0.0086 | 0.0126 | 0.0166 | 18% |
| K–Ta | 3.458 | 1 | 0.0030 | 0.0039 | 0.0062 | 0.0088 | 0.0128 | 0.0170 | 17% |
| K–Ta | 3.459 | 1 | 0.0029 | 0.0039 | 0.0061 | 0.0086 | 0.0126 | 0.0167 | 19% |
| K–Ta | 3.466 | 1 | 0.0030 | 0.0040 | 0.0064 | 0.0090 | 0.0132 | 0.0175 | 17% |

Where a shell is narrow, a measurement sees its thermal σ² and the static variance of its lengths added together. By kind, and split at any gap of over 0.2 Å, these are:

| Pair | Contacts in the primitive cell | Mean length (Å) | Static variance (Å²) | Thermal σ² at 20 K (Å²) | At 300 K | Range of lengths (Å) | Range of σ² at 300 K |
| --- | --- | --- | --- | --- | --- | --- | --- |
| K–O | 144 | 2.787 | 0.0004 | 0.0057 | 0.0116 | 2.748 to 2.834 | 0.0105 to 0.0127 |
| Nb–O | 24 | 1.985 | 0.0035 | 0.0032 | 0.0074 | 1.900 to 2.087 | 0.0034 to 0.0134 |
| Ru–O | 24 | 1.947 | 0.0010 | 0.0026 | 0.0044 | 1.888 to 2.004 | 0.0033 to 0.0066 |
| Ta–O | 24 | 1.982 | 0.0007 | 0.0027 | 0.0059 | 1.925 to 2.046 | 0.0037 to 0.0084 |
| K–Nb | 32 | 3.413 | 0.0014 | 0.0032 | 0.0084 | 3.332 to 3.512 | 0.0071 to 0.0098 |
| K–Ru | 32 | 3.407 | 0.0006 | 0.0031 | 0.0079 | 3.362 to 3.451 | 0.0074 to 0.0085 |
| K–Ta | 32 | 3.419 | 0.0008 | 0.0029 | 0.0082 | 3.370 to 3.466 | 0.0074 to 0.0090 |

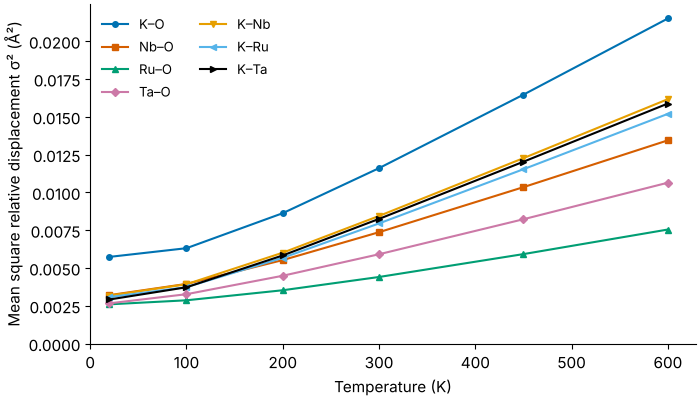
The mean σ² of each kind of near contact in ordering S67. A stiff bond has a small value that rises slowly.

#### Pair distribution

Every pair within 13.5 Å adds a Gaussian of variance σ² at its distance. With ρᵢⱼ(r) the pairs of two elements per Å and per atom, each counted from both of its atoms, ρ the atoms per Å³ and w an element's weight, G(r) = Σ wᵢ·wⱼ·ρᵢⱼ(r)/(⟨w⟩²·r) − 4πr·ρ. Here ρ = 1/12.242. For X-rays w is taken as the atomic number, and for neutrons it is the natural element's scattering length in pymatgen's table. At 300 K, in 1/Å²:

| r (Å) | X-rays | neutrons |
| --- | --- | --- |
| 1.20 | −1.23 | −1.23 |
| 1.30 | −1.33 | −1.33 |
| 1.40 | −1.44 | −1.44 |
| 1.50 | −1.54 | −1.54 |
| 1.60 | −1.64 | −1.64 |
| 1.70 | −1.71 | −1.70 |
| 1.80 | −0.98 | −0.79 |
| 1.90 | 3.07 | 3.81 |
| 2.00 | 3.85 | 4.36 |
| 2.10 | −0.24 | −0.07 |
| 2.20 | −1.99 | −1.93 |
| 2.30 | −2.34 | −2.33 |
| 2.40 | −2.46 | −2.45 |
| 2.50 | −2.47 | −2.38 |
| 2.60 | −1.87 | −0.71 |
| 2.70 | 0.06 | 5.71 |
| 2.80 | 1.06 | 9.64 |
| 2.90 | −0.95 | 2.86 |
| 3.00 | −2.65 | −2.09 |
| 3.10 | −3.09 | −3.09 |
| 3.20 | −2.39 | −3.01 |
| 3.30 | 2.08 | −1.73 |
| 3.40 | 7.17 | −0.32 |
| 3.50 | 3.31 | −1.56 |
| 3.60 | −2.13 | −3.21 |
| 3.70 | −3.51 | −3.42 |
| 3.80 | −2.27 | −2.00 |
| 3.90 | 9.33 | 2.41 |
| 4.00 | 7.29 | 1.47 |
| 4.10 | −3.14 | −2.77 |
| 4.20 | −2.81 | −2.52 |
| 4.30 | 1.42 | 2.16 |
| 4.40 | 5.06 | 6.22 |
| 4.50 | 1.68 | 2.50 |
| 4.60 | −2.57 | −1.41 |
| 4.70 | −2.42 | 1.96 |
| 4.80 | −0.62 | 7.63 |
| 4.90 | −1.61 | 5.02 |
| 5.00 | −4.01 | −1.74 |
| 5.10 | −5.08 | −4.74 |
| 5.20 | −5.31 | −5.29 |
| 5.30 | −5.12 | −5.18 |
| 5.40 | −2.41 | −3.49 |
| 5.50 | 6.31 | 1.16 |
| 5.60 | 10.10 | 2.93 |
| 5.70 | 1.96 | −0.66 |
| 5.80 | 0.05 | 0.42 |
| 5.90 | 3.07 | 4.21 |
| 6.00 | 0.37 | 1.71 |
| 6.10 | −2.95 | 0.35 |
| 6.20 | −2.93 | 3.54 |
| 6.30 | −2.64 | 1.97 |
| 6.40 | 1.01 | −1.81 |
| 6.50 | 8.36 | −1.80 |
| 6.60 | 6.57 | −2.51 |
| 6.70 | 1.04 | −3.39 |
| 6.80 | 2.33 | −2.12 |
| 6.90 | 0.23 | −2.60 |
| 7.00 | −2.00 | −2.07 |
| 7.10 | −0.58 | 0.61 |
| 7.20 | −1.86 | 1.74 |
| 7.30 | −2.13 | 6.94 |
| 7.40 | −2.12 | 8.70 |
| 7.50 | −4.88 | 0.56 |
| 7.60 | −7.11 | −5.92 |
| 7.70 | −7.27 | −7.16 |
| 7.80 | −4.16 | −5.73 |
| 7.90 | −0.11 | −3.64 |
| 8.00 | −0.86 | −0.97 |

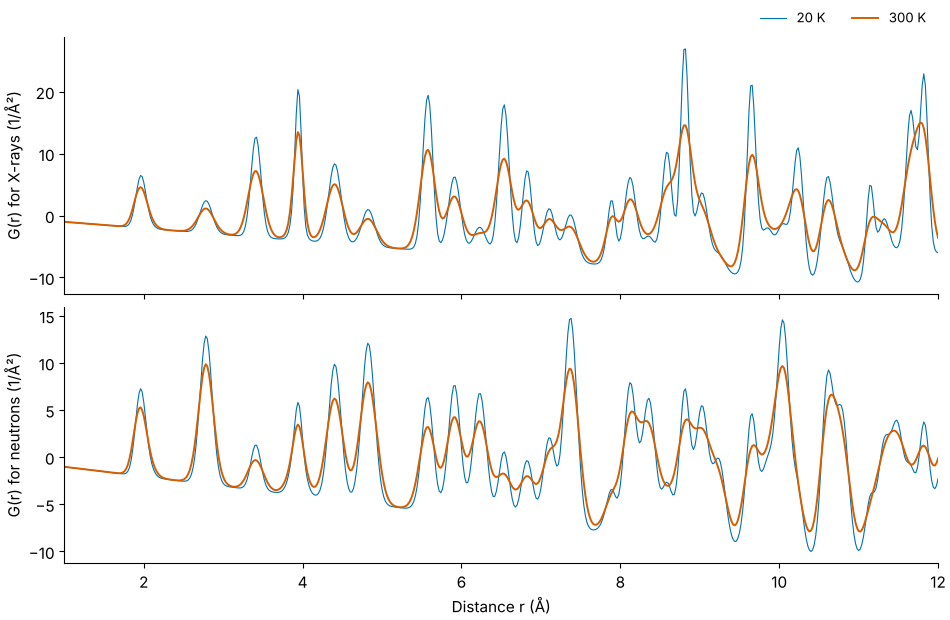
The reduced pair distribution function of ordering S67 at 20 and 300 K, weighted for X-rays and for neutrons. The peaks' widths come from harmonic vibration alone, with no instrument's blur.

#### Kinetic energies and isotopes

An atom's kinetic energy K is half of its share of every mode's energy, and its mean force constant is its mass times its mean square angular frequency. K exceeds the classical 3kT/2 by an amount that, when hot, goes as the force constant over the mass, so among one element's sites the stiffest draws the heavy isotopes most. Modes too soft to count elsewhere are given their classical energy here. For a nominal isotope one unit heavier than the element's mean mass m, whether or not it has one, ln β = (K/kT − 3/2)/(m + 1), to first order in the mass. For the first site below at 300 K that is (53.361/25.852 − 1.5)/(16.00 + 1) = 33.18×10⁻³. Between two phases at equilibrium the difference of their 1000 ln β is the vibrational part of the fractionation, per thousand. In the heaviest elements the nucleus's size matters more.

| Element | Atoms | Nearest neighbour (Å) | K at 20 K (meV) | K at 300 K | K at 600 K | Force constant (N/m) | 1000 ln β at 300 K | At 600 K |
| --- | --- | --- | --- | --- | --- | --- | --- | --- |
| O | 1 | 1.959 | 39.776 | 53.361 | 85.588 | 212 | 33.18 | 9.14 |
| O | 1 | 1.969 | 38.624 | 52.553 | 85.107 | 199 | 31.35 | 8.59 |
| O | 1 | 1.982 | 39.141 | 52.868 | 85.289 | 204 | 32.06 | 8.80 |
| O | 1 | 1.911 | 39.948 | 53.187 | 85.429 | 207 | 32.79 | 8.96 |
| O | 1 | 1.945 | 38.962 | 52.591 | 85.093 | 198 | 31.43 | 8.58 |
| O | 1 | 1.903 | 40.050 | 53.313 | 85.513 | 209 | 33.08 | 9.05 |
| O | 1 | 1.925 | 40.270 | 53.507 | 85.637 | 213 | 33.52 | 9.19 |
| O | 1 | 1.931 | 37.322 | 51.338 | 84.333 | 177 | 28.58 | 7.71 |
| O | 1 | 1.960 | 38.827 | 52.253 | 84.854 | 191 | 30.66 | 8.30 |
| O | 1 | 1.957 | 38.688 | 52.196 | 84.829 | 190 | 30.53 | 8.27 |
| O | 1 | 1.937 | 37.325 | 51.370 | 84.355 | 178 | 28.65 | 7.74 |
| O | 1 | 1.974 | 37.856 | 52.021 | 84.794 | 190 | 30.14 | 8.23 |
| O | 1 | 1.897 | 37.699 | 51.762 | 84.600 | 185 | 29.54 | 8.01 |
| O | 1 | 1.971 | 39.861 | 53.554 | 85.727 | 216 | 33.62 | 9.30 |
| O | 1 | 1.951 | 37.756 | 51.653 | 84.521 | 182 | 29.30 | 7.93 |
| O | 1 | 1.923 | 39.054 | 52.835 | 85.270 | 203 | 31.99 | 8.78 |
| O | 1 | 1.931 | 40.538 | 53.103 | 85.270 | 201 | 32.60 | 8.78 |
| O | 1 | 1.954 | 39.442 | 52.857 | 85.240 | 202 | 32.04 | 8.74 |
| O | 1 | 1.888 | 37.856 | 51.928 | 84.708 | 188 | 29.92 | 8.14 |
| O | 1 | 1.977 | 38.252 | 52.316 | 84.970 | 195 | 30.81 | 8.44 |
| O | 1 | 1.968 | 38.075 | 52.141 | 84.858 | 192 | 30.41 | 8.31 |
| O | 1 | 1.926 | 40.240 | 52.846 | 85.113 | 197 | 32.01 | 8.60 |
| O | 1 | 1.964 | 38.689 | 52.626 | 85.155 | 200 | 31.51 | 8.65 |
| O | 1 | 1.945 | 40.077 | 53.239 | 85.458 | 208 | 32.91 | 8.99 |
| O | 1 | 1.942 | 40.056 | 53.665 | 85.788 | 218 | 33.88 | 9.37 |
| O | 1 | 1.978 | 38.444 | 52.399 | 85.012 | 196 | 31.00 | 8.48 |
| O | 1 | 1.902 | 38.520 | 52.502 | 85.076 | 198 | 31.23 | 8.56 |
| O | 1 | 1.900 | 38.727 | 52.629 | 85.148 | 200 | 31.52 | 8.64 |
| O | 1 | 1.947 | 38.123 | 51.933 | 84.690 | 187 | 29.93 | 8.12 |
| O | 1 | 1.888 | 37.860 | 51.924 | 84.704 | 187 | 29.91 | 8.13 |
| O | 1 | 1.899 | 36.948 | 51.183 | 84.249 | 175 | 28.23 | 7.61 |
| O | 1 | 1.955 | 39.209 | 52.775 | 85.206 | 201 | 31.85 | 8.70 |
| O | 1 | 1.958 | 38.842 | 52.389 | 84.955 | 194 | 30.97 | 8.42 |
| O | 1 | 1.920 | 38.887 | 52.760 | 85.232 | 202 | 31.82 | 8.73 |
| O | 1 | 1.956 | 38.685 | 52.281 | 84.892 | 192 | 30.73 | 8.35 |
| O | 1 | 1.962 | 39.219 | 52.683 | 85.136 | 199 | 31.64 | 8.62 |
| K | 1 | 2.756 | 17.227 | 41.396 | 78.882 | 83 | 2.53 | 0.64 |
| K | 1 | 2.750 | 17.174 | 41.376 | 78.871 | 82 | 2.51 | 0.63 |
| K | 1 | 2.750 | 17.254 | 41.400 | 78.884 | 83 | 2.53 | 0.64 |
| K | 1 | 2.764 | 17.275 | 41.411 | 78.890 | 83 | 2.54 | 0.64 |
| K | 1 | 2.765 | 17.111 | 41.363 | 78.865 | 82 | 2.49 | 0.63 |
| K | 1 | 2.752 | 17.243 | 41.401 | 78.885 | 83 | 2.53 | 0.64 |
| K | 1 | 2.757 | 17.207 | 41.390 | 78.879 | 82 | 2.52 | 0.64 |
| K | 1 | 2.761 | 17.129 | 41.366 | 78.866 | 82 | 2.50 | 0.63 |
| K | 1 | 2.761 | 17.179 | 41.379 | 78.873 | 82 | 2.51 | 0.64 |
| K | 1 | 2.752 | 17.223 | 41.390 | 78.879 | 82 | 2.52 | 0.64 |
| K | 1 | 2.758 | 17.140 | 41.372 | 78.870 | 82 | 2.50 | 0.63 |
| K | 1 | 2.748 | 17.149 | 41.369 | 78.868 | 82 | 2.50 | 0.63 |
| Nb | 1 | 1.900 | 21.027 | 43.537 | 80.041 | 372 | 1.96 | 0.51 |
| Nb | 1 | 1.903 | 22.427 | 44.038 | 80.304 | 412 | 2.17 | 0.57 |
| Nb | 1 | 1.923 | 21.091 | 43.512 | 80.023 | 369 | 1.95 | 0.51 |
| Nb | 1 | 1.902 | 21.335 | 43.654 | 80.107 | 382 | 2.01 | 0.53 |
| Ru | 1 | 1.897 | 24.902 | 44.960 | 80.788 | 527 | 2.34 | 0.61 |
| Ru | 1 | 1.926 | 24.605 | 44.764 | 80.679 | 508 | 2.27 | 0.59 |
| Ru | 1 | 1.888 | 25.725 | 45.340 | 80.998 | 562 | 2.49 | 0.65 |
| Ru | 1 | 1.899 | 24.875 | 44.913 | 80.761 | 522 | 2.33 | 0.61 |
| Ta | 1 | 1.942 | 15.594 | 41.568 | 78.997 | 418 | 0.59 | 0.15 |
| Ta | 1 | 1.945 | 16.087 | 41.707 | 79.068 | 439 | 0.62 | 0.16 |
| Ta | 1 | 1.978 | 15.287 | 41.395 | 78.904 | 391 | 0.56 | 0.14 |
| Ta | 1 | 1.925 | 15.578 | 41.618 | 79.025 | 427 | 0.60 | 0.16 |

### Ordering F1-11

The phonons are the learned potential's, from a supercell of 3285 atoms and a mesh of 8×8×8 wave vectors. Distances are those of its static structure, with no thermal expansion.

#### Near contacts

Each row is a set of contacts that symmetry makes equal, in the first shell of its two elements. Two elements are listed if their shortest distance is within 1.25 times the larger of their nearest-neighbour distances. A shell ends at the widest gap in their distances that begins within 1.35 times the shortest. σ² is in Å². The last column is the share of the two atoms' separate motion at 300 K that their moving together removes.

| Pair | Length (Å) | In the primitive cell | σ² at 20 K | σ² at 100 K | σ² at 200 K | σ² at 300 K | σ² at 450 K | σ² at 600 K | Correlation |
| --- | --- | --- | --- | --- | --- | --- | --- | --- | --- |
| K–O | 2.731 | 1 | 0.0056 | 0.0061 | 0.0083 | 0.0111 | 0.0156 | 0.0204 | 17% |
| K–O | 2.735 | 1 | 0.0057 | 0.0062 | 0.0083 | 0.0111 | 0.0158 | 0.0206 | 17% |
| K–O | 2.747 | 1 | 0.0057 | 0.0062 | 0.0084 | 0.0113 | 0.0160 | 0.0209 | 15% |
| K–O | 2.747 | 1 | 0.0055 | 0.0060 | 0.0081 | 0.0109 | 0.0153 | 0.0200 | 18% |
| K–O | 2.749 | 1 | 0.0056 | 0.0061 | 0.0082 | 0.0110 | 0.0156 | 0.0203 | 17% |
| K–O | 2.750 | 1 | 0.0055 | 0.0060 | 0.0081 | 0.0108 | 0.0153 | 0.0199 | 17% |
| K–O | 2.751 | 1 | 0.0055 | 0.0060 | 0.0081 | 0.0108 | 0.0153 | 0.0200 | 17% |
| K–O | 2.751 | 1 | 0.0056 | 0.0061 | 0.0082 | 0.0110 | 0.0156 | 0.0203 | 17% |
| K–O | 2.754 | 1 | 0.0056 | 0.0061 | 0.0082 | 0.0110 | 0.0156 | 0.0203 | 17% |
| K–O | 2.754 | 1 | 0.0057 | 0.0063 | 0.0085 | 0.0114 | 0.0162 | 0.0211 | 15% |
| K–O | 2.755 | 1 | 0.0056 | 0.0061 | 0.0083 | 0.0111 | 0.0157 | 0.0205 | 17% |
| K–O | 2.756 | 1 | 0.0055 | 0.0060 | 0.0081 | 0.0108 | 0.0153 | 0.0199 | 17% |
| K–O | 2.756 | 1 | 0.0056 | 0.0062 | 0.0083 | 0.0112 | 0.0158 | 0.0206 | 17% |
| K–O | 2.757 | 1 | 0.0056 | 0.0061 | 0.0082 | 0.0109 | 0.0155 | 0.0202 | 16% |
| K–O | 2.763 | 1 | 0.0054 | 0.0059 | 0.0079 | 0.0105 | 0.0149 | 0.0194 | 17% |
| K–O | 2.764 | 1 | 0.0058 | 0.0064 | 0.0088 | 0.0118 | 0.0168 | 0.0219 | 14% |
| K–O | 2.766 | 1 | 0.0056 | 0.0062 | 0.0084 | 0.0113 | 0.0160 | 0.0209 | 16% |
| K–O | 2.768 | 1 | 0.0057 | 0.0062 | 0.0084 | 0.0112 | 0.0159 | 0.0207 | 15% |
| K–O | 2.768 | 1 | 0.0057 | 0.0062 | 0.0084 | 0.0113 | 0.0161 | 0.0210 | 16% |
| K–O | 2.769 | 1 | 0.0054 | 0.0060 | 0.0081 | 0.0108 | 0.0152 | 0.0199 | 17% |
| K–O | 2.769 | 1 | 0.0058 | 0.0064 | 0.0088 | 0.0118 | 0.0168 | 0.0220 | 14% |
| K–O | 2.770 | 1 | 0.0057 | 0.0063 | 0.0085 | 0.0114 | 0.0162 | 0.0211 | 12% |
| K–O | 2.771 | 1 | 0.0054 | 0.0059 | 0.0080 | 0.0106 | 0.0150 | 0.0196 | 17% |
| K–O | 2.771 | 1 | 0.0055 | 0.0060 | 0.0081 | 0.0109 | 0.0154 | 0.0201 | 15% |
| K–O | 2.771 | 1 | 0.0056 | 0.0060 | 0.0082 | 0.0109 | 0.0154 | 0.0201 | 16% |
| K–O | 2.772 | 1 | 0.0056 | 0.0061 | 0.0082 | 0.0110 | 0.0156 | 0.0204 | 15% |
| K–O | 2.773 | 1 | 0.0058 | 0.0064 | 0.0089 | 0.0120 | 0.0170 | 0.0222 | 13% |
| K–O | 2.774 | 1 | 0.0058 | 0.0063 | 0.0087 | 0.0117 | 0.0165 | 0.0216 | 15% |
| K–O | 2.774 | 1 | 0.0058 | 0.0064 | 0.0087 | 0.0117 | 0.0167 | 0.0218 | 12% |
| K–O | 2.775 | 1 | 0.0057 | 0.0062 | 0.0084 | 0.0113 | 0.0161 | 0.0210 | 16% |
| K–O | 2.776 | 1 | 0.0057 | 0.0063 | 0.0086 | 0.0115 | 0.0163 | 0.0213 | 15% |
| K–O | 2.776 | 1 | 0.0054 | 0.0059 | 0.0080 | 0.0107 | 0.0152 | 0.0198 | 17% |
| K–O | 2.777 | 1 | 0.0058 | 0.0064 | 0.0088 | 0.0118 | 0.0168 | 0.0220 | 15% |
| K–O | 2.778 | 1 | 0.0057 | 0.0063 | 0.0085 | 0.0114 | 0.0162 | 0.0212 | 14% |
| K–O | 2.779 | 1 | 0.0056 | 0.0061 | 0.0082 | 0.0110 | 0.0156 | 0.0204 | 15% |
| K–O | 2.779 | 1 | 0.0057 | 0.0063 | 0.0085 | 0.0114 | 0.0162 | 0.0212 | 13% |
| K–O | 2.779 | 1 | 0.0059 | 0.0065 | 0.0090 | 0.0122 | 0.0174 | 0.0227 | 12% |
| K–O | 2.780 | 1 | 0.0060 | 0.0066 | 0.0091 | 0.0123 | 0.0176 | 0.0230 | 13% |
| K–O | 2.781 | 1 | 0.0057 | 0.0063 | 0.0086 | 0.0116 | 0.0164 | 0.0214 | 13% |
| K–O | 2.782 | 1 | 0.0056 | 0.0061 | 0.0083 | 0.0111 | 0.0158 | 0.0206 | 15% |
| K–O | 2.782 | 1 | 0.0057 | 0.0063 | 0.0086 | 0.0116 | 0.0164 | 0.0214 | 14% |
| K–O | 2.782 | 1 | 0.0059 | 0.0064 | 0.0088 | 0.0119 | 0.0170 | 0.0222 | 13% |
| K–O | 2.783 | 1 | 0.0057 | 0.0063 | 0.0086 | 0.0115 | 0.0163 | 0.0213 | 15% |
| K–O | 2.783 | 1 | 0.0055 | 0.0060 | 0.0081 | 0.0108 | 0.0153 | 0.0200 | 17% |
| K–O | 2.784 | 1 | 0.0055 | 0.0061 | 0.0083 | 0.0112 | 0.0158 | 0.0206 | 16% |
| K–O | 2.784 | 1 | 0.0059 | 0.0066 | 0.0091 | 0.0123 | 0.0175 | 0.0228 | 13% |
| K–O | 2.785 | 1 | 0.0057 | 0.0063 | 0.0086 | 0.0116 | 0.0165 | 0.0216 | 14% |
| K–O | 2.785 | 1 | 0.0057 | 0.0062 | 0.0085 | 0.0114 | 0.0162 | 0.0211 | 15% |
| K–O | 2.785 | 1 | 0.0058 | 0.0063 | 0.0086 | 0.0116 | 0.0165 | 0.0215 | 13% |
| K–O | 2.786 | 1 | 0.0057 | 0.0063 | 0.0087 | 0.0116 | 0.0165 | 0.0216 | 15% |
| K–O | 2.786 | 1 | 0.0056 | 0.0062 | 0.0083 | 0.0112 | 0.0158 | 0.0207 | 15% |
| K–O | 2.786 | 1 | 0.0059 | 0.0065 | 0.0090 | 0.0122 | 0.0173 | 0.0227 | 12% |
| K–O | 2.787 | 1 | 0.0058 | 0.0064 | 0.0087 | 0.0117 | 0.0167 | 0.0218 | 14% |
| K–O | 2.787 | 1 | 0.0056 | 0.0061 | 0.0083 | 0.0112 | 0.0158 | 0.0206 | 14% |
| K–O | 2.787 | 1 | 0.0057 | 0.0062 | 0.0085 | 0.0114 | 0.0162 | 0.0211 | 14% |
| K–O | 2.787 | 1 | 0.0059 | 0.0064 | 0.0089 | 0.0120 | 0.0170 | 0.0222 | 12% |
| K–O | 2.787 | 1 | 0.0059 | 0.0065 | 0.0089 | 0.0121 | 0.0172 | 0.0224 | 13% |
| K–O | 2.787 | 1 | 0.0059 | 0.0066 | 0.0090 | 0.0122 | 0.0174 | 0.0227 | 12% |
| K–O | 2.788 | 1 | 0.0057 | 0.0063 | 0.0086 | 0.0115 | 0.0163 | 0.0213 | 15% |
| K–O | 2.788 | 1 | 0.0057 | 0.0063 | 0.0086 | 0.0116 | 0.0165 | 0.0215 | 14% |
| K–O | 2.788 | 1 | 0.0057 | 0.0063 | 0.0087 | 0.0117 | 0.0166 | 0.0217 | 14% |
| K–O | 2.789 | 1 | 0.0058 | 0.0063 | 0.0086 | 0.0115 | 0.0163 | 0.0213 | 13% |
| K–O | 2.790 | 1 | 0.0057 | 0.0063 | 0.0085 | 0.0115 | 0.0163 | 0.0213 | 15% |
| K–O | 2.791 | 1 | 0.0056 | 0.0062 | 0.0084 | 0.0113 | 0.0160 | 0.0208 | 14% |
| K–O | 2.791 | 1 | 0.0058 | 0.0064 | 0.0088 | 0.0119 | 0.0169 | 0.0221 | 13% |
| K–O | 2.793 | 1 | 0.0056 | 0.0062 | 0.0085 | 0.0114 | 0.0162 | 0.0211 | 16% |
| K–O | 2.793 | 1 | 0.0059 | 0.0065 | 0.0089 | 0.0120 | 0.0171 | 0.0224 | 11% |
| K–O | 2.794 | 1 | 0.0057 | 0.0063 | 0.0086 | 0.0116 | 0.0164 | 0.0215 | 14% |
| K–O | 2.794 | 1 | 0.0059 | 0.0064 | 0.0089 | 0.0119 | 0.0170 | 0.0222 | 13% |
| K–O | 2.795 | 1 | 0.0058 | 0.0064 | 0.0089 | 0.0120 | 0.0170 | 0.0222 | 14% |
| K–O | 2.795 | 1 | 0.0059 | 0.0066 | 0.0091 | 0.0122 | 0.0174 | 0.0228 | 12% |
| K–O | 2.796 | 1 | 0.0057 | 0.0063 | 0.0087 | 0.0117 | 0.0166 | 0.0217 | 14% |
| K–O | 2.797 | 1 | 0.0056 | 0.0062 | 0.0084 | 0.0112 | 0.0159 | 0.0207 | 14% |
| K–O | 2.797 | 1 | 0.0059 | 0.0066 | 0.0091 | 0.0122 | 0.0174 | 0.0228 | 11% |
| K–O | 2.797 | 1 | 0.0059 | 0.0065 | 0.0091 | 0.0122 | 0.0174 | 0.0228 | 12% |
| K–O | 2.797 | 1 | 0.0058 | 0.0064 | 0.0087 | 0.0118 | 0.0167 | 0.0218 | 12% |
| K–O | 2.798 | 1 | 0.0056 | 0.0062 | 0.0086 | 0.0115 | 0.0164 | 0.0214 | 15% |
| K–O | 2.799 | 1 | 0.0057 | 0.0063 | 0.0085 | 0.0115 | 0.0163 | 0.0213 | 14% |
| K–O | 2.800 | 1 | 0.0058 | 0.0064 | 0.0088 | 0.0118 | 0.0167 | 0.0219 | 13% |
| K–O | 2.801 | 1 | 0.0059 | 0.0065 | 0.0090 | 0.0122 | 0.0174 | 0.0227 | 11% |
| K–O | 2.801 | 1 | 0.0058 | 0.0064 | 0.0089 | 0.0119 | 0.0170 | 0.0222 | 13% |
| K–O | 2.803 | 1 | 0.0059 | 0.0065 | 0.0089 | 0.0120 | 0.0171 | 0.0224 | 11% |
| K–O | 2.803 | 1 | 0.0059 | 0.0065 | 0.0089 | 0.0120 | 0.0171 | 0.0224 | 12% |
| K–O | 2.804 | 1 | 0.0059 | 0.0065 | 0.0089 | 0.0120 | 0.0170 | 0.0222 | 11% |
| K–O | 2.804 | 1 | 0.0057 | 0.0062 | 0.0085 | 0.0114 | 0.0162 | 0.0212 | 13% |
| K–O | 2.805 | 1 | 0.0057 | 0.0063 | 0.0086 | 0.0116 | 0.0164 | 0.0214 | 14% |
| K–O | 2.807 | 1 | 0.0057 | 0.0063 | 0.0087 | 0.0117 | 0.0166 | 0.0217 | 14% |
| K–O | 2.808 | 1 | 0.0058 | 0.0065 | 0.0089 | 0.0121 | 0.0171 | 0.0224 | 14% |
| K–O | 2.809 | 1 | 0.0058 | 0.0064 | 0.0088 | 0.0119 | 0.0169 | 0.0221 | 13% |
| K–O | 2.809 | 1 | 0.0060 | 0.0066 | 0.0092 | 0.0124 | 0.0177 | 0.0231 | 10% |
| K–O | 2.810 | 1 | 0.0058 | 0.0064 | 0.0087 | 0.0118 | 0.0167 | 0.0219 | 13% |
| K–O | 2.810 | 1 | 0.0059 | 0.0066 | 0.0091 | 0.0123 | 0.0175 | 0.0228 | 10% |
| K–O | 2.810 | 1 | 0.0059 | 0.0066 | 0.0091 | 0.0123 | 0.0175 | 0.0228 | 10% |
| K–O | 2.811 | 1 | 0.0060 | 0.0066 | 0.0092 | 0.0125 | 0.0177 | 0.0232 | 11% |
| K–O | 2.811 | 1 | 0.0058 | 0.0064 | 0.0088 | 0.0119 | 0.0169 | 0.0220 | 10% |
| K–O | 2.812 | 1 | 0.0058 | 0.0065 | 0.0090 | 0.0122 | 0.0173 | 0.0226 | 13% |
| K–O | 2.812 | 1 | 0.0059 | 0.0065 | 0.0090 | 0.0122 | 0.0173 | 0.0226 | 10% |
| K–O | 2.813 | 1 | 0.0057 | 0.0063 | 0.0087 | 0.0117 | 0.0167 | 0.0218 | 13% |
| K–O | 2.814 | 1 | 0.0058 | 0.0065 | 0.0090 | 0.0121 | 0.0172 | 0.0225 | 13% |
| K–O | 2.817 | 1 | 0.0058 | 0.0065 | 0.0089 | 0.0120 | 0.0171 | 0.0224 | 12% |
| K–O | 2.818 | 1 | 0.0059 | 0.0066 | 0.0091 | 0.0124 | 0.0176 | 0.0231 | 13% |
| K–O | 2.824 | 1 | 0.0060 | 0.0067 | 0.0092 | 0.0125 | 0.0178 | 0.0233 | 10% |
| K–O | 2.826 | 1 | 0.0060 | 0.0067 | 0.0093 | 0.0125 | 0.0179 | 0.0234 | 9% |
| K–O | 2.832 | 1 | 0.0060 | 0.0067 | 0.0093 | 0.0126 | 0.0180 | 0.0235 | 9% |
| K–O | 2.834 | 1 | 0.0061 | 0.0068 | 0.0095 | 0.0129 | 0.0184 | 0.0240 | 9% |
| K–O | 2.841 | 1 | 0.0061 | 0.0068 | 0.0094 | 0.0128 | 0.0183 | 0.0239 | 9% |
| K–O | 2.846 | 1 | 0.0060 | 0.0067 | 0.0094 | 0.0127 | 0.0181 | 0.0237 | 7% |
| K–O | 2.850 | 1 | 0.0061 | 0.0068 | 0.0096 | 0.0130 | 0.0186 | 0.0243 | 7% |
| Nb–O | 1.874 | 1 | 0.0022 | 0.0023 | 0.0026 | 0.0031 | 0.0040 | 0.0050 | 54% |
| Nb–O | 1.900 | 1 | 0.0023 | 0.0024 | 0.0027 | 0.0032 | 0.0041 | 0.0051 | 49% |
| Nb–O | 1.928 | 1 | 0.0025 | 0.0028 | 0.0035 | 0.0044 | 0.0060 | 0.0076 | 32% |
| Nb–O | 1.938 | 1 | 0.0030 | 0.0036 | 0.0048 | 0.0064 | 0.0088 | 0.0114 | 24% |
| Nb–O | 1.950 | 1 | 0.0031 | 0.0038 | 0.0052 | 0.0069 | 0.0097 | 0.0125 | 17% |
| Nb–O | 1.952 | 1 | 0.0032 | 0.0041 | 0.0058 | 0.0077 | 0.0109 | 0.0142 | 10% |
| Nb–O | 1.956 | 1 | 0.0031 | 0.0036 | 0.0048 | 0.0063 | 0.0088 | 0.0114 | 13% |
| Nb–O | 1.957 | 1 | 0.0030 | 0.0037 | 0.0051 | 0.0067 | 0.0094 | 0.0122 | 10% |
| Nb–O | 1.965 | 1 | 0.0028 | 0.0034 | 0.0046 | 0.0060 | 0.0083 | 0.0108 | 15% |
| Nb–O | 1.981 | 1 | 0.0030 | 0.0036 | 0.0049 | 0.0064 | 0.0089 | 0.0116 | 11% |
| Nb–O | 1.986 | 1 | 0.0028 | 0.0034 | 0.0046 | 0.0060 | 0.0083 | 0.0107 | 16% |
| Nb–O | 1.990 | 1 | 0.0032 | 0.0038 | 0.0052 | 0.0069 | 0.0097 | 0.0125 | 5% |
| Nb–O | 2.000 | 1 | 0.0034 | 0.0044 | 0.0063 | 0.0085 | 0.0121 | 0.0158 | 0% |
| Nb–O | 2.013 | 1 | 0.0040 | 0.0052 | 0.0078 | 0.0108 | 0.0155 | 0.0203 | −15% |
| Nb–O | 2.014 | 1 | 0.0035 | 0.0046 | 0.0068 | 0.0093 | 0.0132 | 0.0172 | −6% |
| Nb–O | 2.036 | 1 | 0.0028 | 0.0032 | 0.0042 | 0.0054 | 0.0074 | 0.0096 | 17% |
| Nb–O | 2.101 | 1 | 0.0029 | 0.0031 | 0.0039 | 0.0050 | 0.0068 | 0.0087 | 23% |
| Nb–O | 2.170 | 1 | 0.0036 | 0.0042 | 0.0058 | 0.0078 | 0.0110 | 0.0143 | −4% |
| Ru–O | 1.866 | 1 | 0.0022 | 0.0023 | 0.0025 | 0.0029 | 0.0037 | 0.0046 | 55% |
| Ru–O | 1.901 | 1 | 0.0024 | 0.0025 | 0.0030 | 0.0036 | 0.0047 | 0.0059 | 39% |
| Ru–O | 1.917 | 1 | 0.0023 | 0.0024 | 0.0027 | 0.0031 | 0.0040 | 0.0049 | 46% |
| Ru–O | 1.930 | 1 | 0.0024 | 0.0025 | 0.0030 | 0.0036 | 0.0046 | 0.0058 | 38% |
| Ru–O | 1.935 | 1 | 0.0029 | 0.0035 | 0.0046 | 0.0060 | 0.0083 | 0.0107 | 13% |
| Ru–O | 1.935 | 1 | 0.0031 | 0.0037 | 0.0051 | 0.0067 | 0.0093 | 0.0121 | 11% |
| Ru–O | 1.939 | 1 | 0.0024 | 0.0026 | 0.0031 | 0.0038 | 0.0050 | 0.0063 | 34% |
| Ru–O | 1.947 | 1 | 0.0027 | 0.0031 | 0.0040 | 0.0051 | 0.0070 | 0.0090 | 19% |
| Ru–O | 1.947 | 1 | 0.0027 | 0.0030 | 0.0037 | 0.0046 | 0.0062 | 0.0079 | 24% |
| Ru–O | 1.957 | 1 | 0.0027 | 0.0032 | 0.0043 | 0.0055 | 0.0076 | 0.0098 | 22% |
| Ru–O | 1.964 | 1 | 0.0028 | 0.0034 | 0.0045 | 0.0059 | 0.0081 | 0.0105 | 18% |
| Ru–O | 1.967 | 1 | 0.0024 | 0.0026 | 0.0031 | 0.0039 | 0.0051 | 0.0065 | 36% |
| Ru–O | 1.969 | 1 | 0.0026 | 0.0027 | 0.0031 | 0.0037 | 0.0049 | 0.0062 | 34% |
| Ru–O | 1.971 | 1 | 0.0028 | 0.0031 | 0.0040 | 0.0051 | 0.0069 | 0.0089 | 19% |
| Ru–O | 1.973 | 1 | 0.0028 | 0.0033 | 0.0043 | 0.0055 | 0.0075 | 0.0097 | 17% |
| Ru–O | 1.975 | 1 | 0.0026 | 0.0027 | 0.0031 | 0.0037 | 0.0048 | 0.0061 | 35% |
| Ru–O | 1.981 | 1 | 0.0026 | 0.0029 | 0.0035 | 0.0044 | 0.0059 | 0.0075 | 30% |
| Ru–O | 1.994 | 1 | 0.0024 | 0.0025 | 0.0029 | 0.0034 | 0.0045 | 0.0056 | 37% |
| Ta–O | 1.928 | 1 | 0.0024 | 0.0027 | 0.0034 | 0.0043 | 0.0058 | 0.0074 | 33% |
| Ta–O | 1.947 | 1 | 0.0023 | 0.0026 | 0.0032 | 0.0040 | 0.0054 | 0.0069 | 36% |
| Ta–O | 1.951 | 1 | 0.0023 | 0.0026 | 0.0033 | 0.0042 | 0.0057 | 0.0072 | 34% |
| Ta–O | 1.961 | 1 | 0.0031 | 0.0042 | 0.0063 | 0.0086 | 0.0122 | 0.0160 | 9% |
| Ta–O | 1.962 | 1 | 0.0029 | 0.0038 | 0.0055 | 0.0075 | 0.0105 | 0.0137 | 3% |
| Ta–O | 1.966 | 1 | 0.0026 | 0.0031 | 0.0043 | 0.0056 | 0.0077 | 0.0100 | 19% |
| Ta–O | 1.971 | 1 | 0.0026 | 0.0029 | 0.0037 | 0.0048 | 0.0065 | 0.0083 | 28% |
| Ta–O | 1.972 | 1 | 0.0025 | 0.0029 | 0.0037 | 0.0048 | 0.0065 | 0.0084 | 23% |
| Ta–O | 1.980 | 1 | 0.0028 | 0.0035 | 0.0048 | 0.0064 | 0.0089 | 0.0116 | 11% |
| Ta–O | 1.984 | 1 | 0.0026 | 0.0032 | 0.0045 | 0.0059 | 0.0082 | 0.0106 | 14% |
| Ta–O | 1.987 | 1 | 0.0027 | 0.0033 | 0.0044 | 0.0058 | 0.0081 | 0.0105 | 11% |
| Ta–O | 1.991 | 1 | 0.0030 | 0.0039 | 0.0056 | 0.0076 | 0.0107 | 0.0140 | 2% |
| Ta–O | 1.992 | 1 | 0.0030 | 0.0037 | 0.0052 | 0.0069 | 0.0098 | 0.0127 | 7% |
| Ta–O | 1.999 | 1 | 0.0026 | 0.0030 | 0.0039 | 0.0050 | 0.0069 | 0.0089 | 20% |
| Ta–O | 2.013 | 1 | 0.0025 | 0.0028 | 0.0036 | 0.0046 | 0.0063 | 0.0081 | 26% |
| Ta–O | 2.021 | 1 | 0.0038 | 0.0056 | 0.0089 | 0.0125 | 0.0181 | 0.0238 | −20% |
| Ta–O | 2.027 | 1 | 0.0026 | 0.0030 | 0.0040 | 0.0052 | 0.0072 | 0.0093 | 20% |
| Ta–O | 2.034 | 1 | 0.0029 | 0.0035 | 0.0049 | 0.0065 | 0.0091 | 0.0118 | 5% |
| K–Nb | 3.351 | 1 | 0.0030 | 0.0035 | 0.0052 | 0.0073 | 0.0105 | 0.0138 | 26% |
| K–Nb | 3.359 | 1 | 0.0030 | 0.0036 | 0.0053 | 0.0074 | 0.0108 | 0.0142 | 26% |
| K–Nb | 3.366 | 1 | 0.0031 | 0.0037 | 0.0055 | 0.0077 | 0.0112 | 0.0147 | 26% |
| K–Nb | 3.368 | 1 | 0.0031 | 0.0039 | 0.0059 | 0.0082 | 0.0119 | 0.0157 | 28% |
| K–Nb | 3.379 | 1 | 0.0031 | 0.0038 | 0.0057 | 0.0080 | 0.0117 | 0.0154 | 26% |
| K–Nb | 3.382 | 1 | 0.0031 | 0.0037 | 0.0055 | 0.0077 | 0.0111 | 0.0146 | 27% |
| K–Nb | 3.390 | 1 | 0.0030 | 0.0036 | 0.0055 | 0.0076 | 0.0110 | 0.0145 | 24% |
| K–Nb | 3.390 | 1 | 0.0032 | 0.0040 | 0.0061 | 0.0086 | 0.0125 | 0.0165 | 25% |
| K–Nb | 3.400 | 1 | 0.0031 | 0.0038 | 0.0057 | 0.0080 | 0.0116 | 0.0152 | 24% |
| K–Nb | 3.402 | 1 | 0.0032 | 0.0040 | 0.0061 | 0.0086 | 0.0125 | 0.0165 | 25% |
| K–Nb | 3.410 | 1 | 0.0032 | 0.0040 | 0.0061 | 0.0086 | 0.0125 | 0.0165 | 24% |
| K–Nb | 3.412 | 1 | 0.0031 | 0.0038 | 0.0058 | 0.0082 | 0.0119 | 0.0157 | 24% |
| K–Nb | 3.414 | 1 | 0.0032 | 0.0040 | 0.0062 | 0.0087 | 0.0127 | 0.0167 | 23% |
| K–Nb | 3.424 | 1 | 0.0032 | 0.0040 | 0.0062 | 0.0087 | 0.0126 | 0.0166 | 22% |
| K–Nb | 3.428 | 1 | 0.0031 | 0.0038 | 0.0058 | 0.0081 | 0.0117 | 0.0154 | 21% |
| K–Nb | 3.434 | 1 | 0.0032 | 0.0040 | 0.0061 | 0.0085 | 0.0124 | 0.0164 | 22% |
| K–Nb | 3.438 | 1 | 0.0032 | 0.0040 | 0.0061 | 0.0085 | 0.0124 | 0.0163 | 24% |
| K–Nb | 3.440 | 1 | 0.0031 | 0.0037 | 0.0057 | 0.0079 | 0.0115 | 0.0151 | 21% |
| K–Nb | 3.453 | 1 | 0.0032 | 0.0040 | 0.0063 | 0.0088 | 0.0128 | 0.0169 | 20% |
| K–Nb | 3.458 | 1 | 0.0032 | 0.0039 | 0.0060 | 0.0084 | 0.0123 | 0.0162 | 19% |
| K–Nb | 3.461 | 1 | 0.0032 | 0.0039 | 0.0060 | 0.0084 | 0.0121 | 0.0160 | 21% |
| K–Nb | 3.466 | 1 | 0.0032 | 0.0041 | 0.0063 | 0.0089 | 0.0129 | 0.0170 | 19% |
| K–Nb | 3.477 | 1 | 0.0032 | 0.0039 | 0.0060 | 0.0085 | 0.0123 | 0.0163 | 19% |
| K–Nb | 3.483 | 1 | 0.0031 | 0.0038 | 0.0058 | 0.0081 | 0.0117 | 0.0155 | 19% |
| K–Ru | 3.363 | 1 | 0.0030 | 0.0036 | 0.0055 | 0.0077 | 0.0111 | 0.0147 | 19% |
| K–Ru | 3.369 | 1 | 0.0030 | 0.0036 | 0.0055 | 0.0076 | 0.0111 | 0.0146 | 19% |
| K–Ru | 3.376 | 1 | 0.0030 | 0.0037 | 0.0057 | 0.0079 | 0.0115 | 0.0151 | 20% |
| K–Ru | 3.377 | 1 | 0.0031 | 0.0037 | 0.0056 | 0.0078 | 0.0114 | 0.0150 | 18% |
| K–Ru | 3.380 | 1 | 0.0030 | 0.0036 | 0.0054 | 0.0075 | 0.0109 | 0.0144 | 20% |
| K–Ru | 3.385 | 1 | 0.0031 | 0.0037 | 0.0057 | 0.0080 | 0.0116 | 0.0152 | 19% |
| K–Ru | 3.387 | 1 | 0.0031 | 0.0037 | 0.0057 | 0.0080 | 0.0116 | 0.0152 | 19% |
| K–Ru | 3.390 | 1 | 0.0031 | 0.0037 | 0.0057 | 0.0079 | 0.0115 | 0.0152 | 19% |
| K–Ru | 3.393 | 1 | 0.0030 | 0.0037 | 0.0055 | 0.0077 | 0.0112 | 0.0147 | 19% |
| K–Ru | 3.394 | 1 | 0.0031 | 0.0038 | 0.0057 | 0.0080 | 0.0117 | 0.0154 | 18% |
| K–Ru | 3.407 | 1 | 0.0032 | 0.0040 | 0.0061 | 0.0086 | 0.0126 | 0.0166 | 17% |
| K–Ru | 3.407 | 1 | 0.0030 | 0.0037 | 0.0056 | 0.0078 | 0.0113 | 0.0149 | 17% |
| K–Ru | 3.409 | 1 | 0.0031 | 0.0038 | 0.0057 | 0.0080 | 0.0116 | 0.0153 | 18% |
| K–Ru | 3.410 | 1 | 0.0032 | 0.0039 | 0.0060 | 0.0084 | 0.0122 | 0.0160 | 18% |
| K–Ru | 3.413 | 1 | 0.0031 | 0.0038 | 0.0059 | 0.0083 | 0.0120 | 0.0159 | 17% |
| K–Ru | 3.421 | 1 | 0.0031 | 0.0038 | 0.0058 | 0.0082 | 0.0119 | 0.0157 | 17% |
| K–Ru | 3.424 | 1 | 0.0032 | 0.0039 | 0.0060 | 0.0084 | 0.0122 | 0.0161 | 18% |
| K–Ru | 3.429 | 1 | 0.0032 | 0.0039 | 0.0060 | 0.0085 | 0.0123 | 0.0162 | 16% |
| K–Ru | 3.433 | 1 | 0.0031 | 0.0037 | 0.0057 | 0.0079 | 0.0115 | 0.0152 | 16% |
| K–Ru | 3.436 | 1 | 0.0032 | 0.0041 | 0.0063 | 0.0089 | 0.0129 | 0.0171 | 16% |
| K–Ru | 3.438 | 1 | 0.0031 | 0.0038 | 0.0058 | 0.0081 | 0.0118 | 0.0155 | 17% |
| K–Ru | 3.439 | 1 | 0.0031 | 0.0038 | 0.0058 | 0.0082 | 0.0118 | 0.0156 | 16% |
| K–Ru | 3.439 | 1 | 0.0031 | 0.0038 | 0.0058 | 0.0081 | 0.0117 | 0.0154 | 17% |
| K–Ru | 3.465 | 1 | 0.0032 | 0.0040 | 0.0062 | 0.0087 | 0.0127 | 0.0167 | 14% |
| K–Ta | 3.360 | 1 | 0.0028 | 0.0034 | 0.0053 | 0.0074 | 0.0108 | 0.0142 | 26% |
| K–Ta | 3.367 | 1 | 0.0028 | 0.0035 | 0.0054 | 0.0076 | 0.0111 | 0.0146 | 25% |
| K–Ta | 3.384 | 1 | 0.0028 | 0.0034 | 0.0053 | 0.0074 | 0.0107 | 0.0141 | 24% |
| K–Ta | 3.387 | 1 | 0.0028 | 0.0034 | 0.0053 | 0.0074 | 0.0108 | 0.0142 | 24% |
| K–Ta | 3.404 | 1 | 0.0028 | 0.0035 | 0.0053 | 0.0075 | 0.0109 | 0.0144 | 23% |
| K–Ta | 3.405 | 1 | 0.0029 | 0.0036 | 0.0056 | 0.0079 | 0.0115 | 0.0152 | 23% |
| K–Ta | 3.405 | 1 | 0.0029 | 0.0037 | 0.0058 | 0.0082 | 0.0120 | 0.0158 | 23% |
| K–Ta | 3.408 | 1 | 0.0030 | 0.0038 | 0.0059 | 0.0083 | 0.0122 | 0.0160 | 25% |
| K–Ta | 3.410 | 1 | 0.0029 | 0.0037 | 0.0058 | 0.0081 | 0.0119 | 0.0157 | 22% |
| K–Ta | 3.410 | 1 | 0.0029 | 0.0038 | 0.0059 | 0.0083 | 0.0121 | 0.0160 | 23% |
| K–Ta | 3.412 | 1 | 0.0029 | 0.0038 | 0.0059 | 0.0084 | 0.0122 | 0.0161 | 22% |
| K–Ta | 3.415 | 1 | 0.0029 | 0.0037 | 0.0058 | 0.0083 | 0.0121 | 0.0159 | 22% |
| K–Ta | 3.417 | 1 | 0.0030 | 0.0038 | 0.0060 | 0.0086 | 0.0125 | 0.0165 | 23% |
| K–Ta | 3.417 | 1 | 0.0029 | 0.0036 | 0.0056 | 0.0079 | 0.0115 | 0.0152 | 22% |
| K–Ta | 3.417 | 1 | 0.0029 | 0.0036 | 0.0057 | 0.0080 | 0.0116 | 0.0154 | 22% |
| K–Ta | 3.420 | 1 | 0.0029 | 0.0037 | 0.0057 | 0.0081 | 0.0117 | 0.0155 | 21% |
| K–Ta | 3.427 | 1 | 0.0030 | 0.0039 | 0.0061 | 0.0086 | 0.0126 | 0.0166 | 22% |
| K–Ta | 3.431 | 1 | 0.0030 | 0.0038 | 0.0060 | 0.0085 | 0.0124 | 0.0164 | 21% |
| K–Ta | 3.433 | 1 | 0.0029 | 0.0037 | 0.0057 | 0.0081 | 0.0118 | 0.0156 | 21% |
| K–Ta | 3.441 | 1 | 0.0029 | 0.0036 | 0.0056 | 0.0079 | 0.0114 | 0.0151 | 20% |
| K–Ta | 3.459 | 1 | 0.0028 | 0.0036 | 0.0055 | 0.0078 | 0.0114 | 0.0150 | 19% |
| K–Ta | 3.461 | 1 | 0.0030 | 0.0039 | 0.0061 | 0.0086 | 0.0126 | 0.0166 | 20% |
| K–Ta | 3.461 | 1 | 0.0030 | 0.0037 | 0.0059 | 0.0083 | 0.0121 | 0.0159 | 19% |
| K–Ta | 3.468 | 1 | 0.0031 | 0.0040 | 0.0063 | 0.0089 | 0.0130 | 0.0172 | 19% |

Where a shell is narrow, a measurement sees its thermal σ² and the static variance of its lengths added together. By kind, and split at any gap of over 0.2 Å, these are:

| Pair | Contacts in the primitive cell | Mean length (Å) | Static variance (Å²) | Thermal σ² at 20 K (Å²) | At 300 K | Range of lengths (Å) | Range of σ² at 300 K |
| --- | --- | --- | --- | --- | --- | --- | --- |
| K–O | 108 | 2.787 | 0.0005 | 0.0057 | 0.0117 | 2.731 to 2.850 | 0.0105 to 0.0130 |
| Nb–O | 18 | 1.984 | 0.0045 | 0.0030 | 0.0065 | 1.874 to 2.170 | 0.0031 to 0.0108 |
| Ru–O | 18 | 1.948 | 0.0009 | 0.0026 | 0.0045 | 1.866 to 1.994 | 0.0029 to 0.0067 |
| Ta–O | 18 | 1.983 | 0.0008 | 0.0027 | 0.0061 | 1.928 to 2.034 | 0.0040 to 0.0125 |
| K–Nb | 24 | 3.416 | 0.0014 | 0.0031 | 0.0082 | 3.351 to 3.483 | 0.0073 to 0.0089 |
| K–Ru | 24 | 3.408 | 0.0007 | 0.0031 | 0.0081 | 3.363 to 3.465 | 0.0075 to 0.0089 |
| K–Ta | 24 | 3.417 | 0.0007 | 0.0029 | 0.0081 | 3.360 to 3.468 | 0.0074 to 0.0089 |

#### Pair distribution

Every pair within 13.5 Å adds a Gaussian of variance σ² at its distance. With ρᵢⱼ(r) the pairs of two elements per Å and per atom, each counted from both of its atoms, ρ the atoms per Å³ and w an element's weight, G(r) = Σ wᵢ·wⱼ·ρᵢⱼ(r)/(⟨w⟩²·r) − 4πr·ρ. Here ρ = 1/12.247. For X-rays w is taken as the atomic number, and for neutrons it is the natural element's scattering length in pymatgen's table. At 300 K, in 1/Å²:

| r (Å) | X-rays | neutrons |
| --- | --- | --- |
| 1.20 | −1.23 | −1.23 |
| 1.30 | −1.33 | −1.33 |
| 1.40 | −1.44 | −1.44 |
| 1.50 | −1.54 | −1.54 |
| 1.60 | −1.64 | −1.64 |
| 1.70 | −1.72 | −1.71 |
| 1.80 | −0.98 | −0.81 |
| 1.90 | 3.06 | 3.81 |
| 2.00 | 3.89 | 4.42 |
| 2.10 | −0.30 | −0.15 |
| 2.20 | −1.98 | −1.92 |
| 2.30 | −2.32 | −2.31 |
| 2.40 | −2.45 | −2.45 |
| 2.50 | −2.46 | −2.37 |
| 2.60 | −1.86 | −0.70 |
| 2.70 | 0.05 | 5.67 |
| 2.80 | 1.04 | 9.58 |
| 2.90 | −0.94 | 2.89 |
| 3.00 | −2.63 | −2.06 |
| 3.10 | −3.09 | −3.08 |
| 3.20 | −2.40 | −3.01 |
| 3.30 | 2.07 | −1.74 |
| 3.40 | 7.20 | −0.31 |
| 3.50 | 3.33 | −1.54 |
| 3.60 | −2.15 | −3.20 |
| 3.70 | −3.51 | −3.41 |
| 3.80 | −2.23 | −1.99 |
| 3.90 | 8.87 | 2.39 |
| 4.00 | 7.25 | 1.39 |
| 4.10 | −3.00 | −2.71 |
| 4.20 | −2.79 | −2.48 |
| 4.30 | 1.44 | 2.16 |
| 4.40 | 5.02 | 6.11 |
| 4.50 | 1.68 | 2.50 |
| 4.60 | −2.53 | −1.30 |
| 4.70 | −2.42 | 1.96 |
| 4.80 | −0.66 | 7.50 |
| 4.90 | −1.61 | 5.00 |
| 5.00 | −3.98 | −1.65 |
| 5.10 | −5.06 | −4.70 |
| 5.20 | −5.31 | −5.28 |
| 5.30 | −5.14 | −5.18 |
| 5.40 | −2.36 | −3.50 |
| 5.50 | 6.53 | 1.11 |
| 5.60 | 10.28 | 2.94 |
| 5.70 | 1.79 | −0.61 |
| 5.80 | −0.09 | 0.38 |
| 5.90 | 3.06 | 4.15 |
| 6.00 | 0.42 | 1.78 |
| 6.10 | −2.96 | 0.37 |
| 6.20 | −2.96 | 3.46 |
| 6.30 | −2.67 | 1.93 |
| 6.40 | 0.96 | −1.77 |
| 6.50 | 8.41 | −1.75 |
| 6.60 | 6.59 | −2.47 |
| 6.70 | 0.76 | −3.44 |
| 6.80 | 2.51 | −2.10 |
| 6.90 | 0.45 | −2.53 |
| 7.00 | −2.16 | −2.11 |
| 7.10 | −0.70 | 0.54 |
| 7.20 | −1.85 | 1.74 |
| 7.30 | −2.09 | 6.88 |
| 7.40 | −2.11 | 8.66 |
| 7.50 | −4.85 | 0.65 |
| 7.60 | −7.08 | −5.84 |
| 7.70 | −7.17 | −7.13 |
| 7.80 | −4.07 | −5.73 |
| 7.90 | −0.45 | −3.72 |
| 8.00 | −0.88 | −1.00 |

#### Kinetic energies and isotopes

An atom's kinetic energy K is half of its share of every mode's energy, and its mean force constant is its mass times its mean square angular frequency. K exceeds the classical 3kT/2 by an amount that, when hot, goes as the force constant over the mass, so among one element's sites the stiffest draws the heavy isotopes most. Modes too soft to count elsewhere are given their classical energy here. For a nominal isotope one unit heavier than the element's mean mass m, whether or not it has one, ln β = (K/kT − 3/2)/(m + 1), to first order in the mass. For the first site below at 300 K that is (52.588/25.852 − 1.5)/(16.00 + 1) = 31.42×10⁻³. Between two phases at equilibrium the difference of their 1000 ln β is the vibrational part of the fractionation, per thousand. In the heaviest elements the nucleus's size matters more.

| Element | Atoms | Nearest neighbour (Å) | K at 20 K (meV) | K at 300 K | K at 600 K | Force constant (N/m) | 1000 ln β at 300 K | At 600 K |
| --- | --- | --- | --- | --- | --- | --- | --- | --- |
| O | 1 | 1.938 | 39.221 | 52.588 | 85.058 | 197 | 31.42 | 8.54 |
| O | 1 | 1.866 | 37.777 | 51.811 | 84.616 | 185 | 29.66 | 8.03 |
| O | 1 | 1.966 | 38.810 | 52.803 | 85.273 | 204 | 31.92 | 8.78 |
| O | 1 | 1.952 | 38.483 | 52.152 | 84.819 | 190 | 30.43 | 8.26 |
| O | 1 | 1.928 | 39.268 | 53.033 | 85.394 | 207 | 32.44 | 8.92 |
| O | 1 | 1.957 | 37.827 | 52.049 | 84.815 | 191 | 30.20 | 8.26 |
| O | 1 | 1.947 | 38.574 | 52.242 | 84.873 | 192 | 30.64 | 8.33 |
| O | 1 | 1.917 | 39.680 | 52.467 | 84.894 | 191 | 31.15 | 8.35 |
| O | 1 | 1.950 | 39.121 | 52.603 | 85.086 | 198 | 31.46 | 8.57 |
| O | 1 | 1.987 | 38.022 | 52.155 | 84.873 | 192 | 30.44 | 8.32 |
| O | 1 | 1.901 | 38.531 | 52.351 | 84.953 | 194 | 30.89 | 8.42 |
| O | 1 | 1.961 | 38.929 | 52.521 | 85.041 | 196 | 31.27 | 8.52 |
| O | 1 | 1.947 | 40.184 | 53.347 | 85.527 | 210 | 33.15 | 9.07 |
| O | 1 | 1.969 | 38.828 | 52.283 | 84.878 | 192 | 30.73 | 8.33 |
| O | 1 | 1.935 | 37.421 | 51.466 | 84.416 | 179 | 28.87 | 7.81 |
| O | 1 | 1.935 | 37.056 | 51.281 | 84.318 | 177 | 28.45 | 7.69 |
| O | 1 | 1.900 | 40.358 | 53.525 | 85.637 | 213 | 33.56 | 9.19 |
| O | 1 | 1.930 | 40.117 | 52.842 | 85.123 | 197 | 32.00 | 8.61 |
| O | 1 | 1.962 | 38.257 | 52.282 | 84.944 | 194 | 30.73 | 8.41 |
| O | 1 | 1.951 | 39.678 | 53.300 | 85.552 | 211 | 33.05 | 9.10 |
| O | 1 | 1.947 | 38.292 | 52.037 | 84.749 | 188 | 30.17 | 8.18 |
| O | 1 | 1.956 | 38.649 | 52.245 | 84.870 | 192 | 30.64 | 8.32 |
| O | 1 | 1.874 | 39.543 | 53.279 | 85.543 | 211 | 33.00 | 9.09 |
| O | 1 | 1.980 | 38.481 | 52.478 | 85.066 | 198 | 31.18 | 8.54 |
| O | 1 | 1.972 | 39.007 | 52.896 | 85.320 | 205 | 32.13 | 8.83 |
| O | 1 | 1.928 | 39.036 | 52.918 | 85.337 | 205 | 32.18 | 8.85 |
| O | 1 | 1.965 | 38.704 | 52.745 | 85.244 | 203 | 31.78 | 8.75 |
| K | 1 | 2.764 | 17.192 | 41.381 | 78.874 | 82 | 2.51 | 0.64 |
| K | 1 | 2.747 | 17.100 | 41.360 | 78.864 | 81 | 2.49 | 0.63 |
| K | 1 | 2.756 | 17.211 | 41.393 | 78.880 | 82 | 2.52 | 0.64 |
| K | 1 | 2.747 | 17.145 | 41.368 | 78.867 | 82 | 2.50 | 0.63 |
| K | 1 | 2.754 | 17.245 | 41.398 | 78.883 | 83 | 2.53 | 0.64 |
| K | 1 | 2.735 | 17.146 | 41.376 | 78.872 | 82 | 2.51 | 0.63 |
| K | 1 | 2.731 | 17.195 | 41.385 | 78.876 | 82 | 2.51 | 0.64 |
| K | 1 | 2.750 | 17.173 | 41.380 | 78.874 | 82 | 2.51 | 0.64 |
| K | 1 | 2.749 | 17.163 | 41.377 | 78.872 | 82 | 2.51 | 0.63 |
| Nb | 1 | 1.874 | 21.633 | 43.831 | 80.205 | 397 | 2.08 | 0.55 |
| Nb | 1 | 1.928 | 22.190 | 43.931 | 80.241 | 402 | 2.12 | 0.55 |
| Nb | 1 | 1.900 | 22.916 | 44.154 | 80.360 | 420 | 2.21 | 0.58 |
| Ru | 1 | 1.866 | 24.722 | 44.957 | 80.794 | 528 | 2.34 | 0.61 |
| Ru | 1 | 1.917 | 24.625 | 44.769 | 80.681 | 509 | 2.27 | 0.59 |
| Ru | 1 | 1.901 | 24.975 | 44.980 | 80.798 | 528 | 2.35 | 0.61 |
| Ta | 1 | 1.928 | 14.665 | 41.322 | 78.871 | 382 | 0.54 | 0.14 |
| Ta | 1 | 1.962 | 14.984 | 41.342 | 78.877 | 383 | 0.55 | 0.14 |
| Ta | 1 | 1.947 | 16.175 | 41.700 | 79.065 | 438 | 0.62 | 0.16 |

### Limits

As a test, six supercells were drawn from the harmonic phonons' own distribution of displacements, with zero-point motion. This is the rms force that the harmonic constants miss in them, as a share of the whole, at the first of 100, 300 and 600 K where it passes 40%. The test's supercell is smaller than the phonons', and has harmonic constants of its own. A large share need not shift an element's mean frequency much.

| T (K) | All atoms of ordering S67 | O | K | Nb | Ru | Ta |
| --- | --- | --- | --- | --- | --- | --- |
| 300 | 37% | 32% | 19% | 50% | 35% | 48% |
| 600 | 54% | 50% | 27% | 69% | 50% | 60% |

| T (K) | All atoms of ordering F1-11 | O | K | Nb | Ru | Ta |
| --- | --- | --- | --- | --- | --- | --- |
| 300 | 38% | 34% | 19% | 52% | 36% | 50% |
| 600 | 54% | 50% | 28% | 65% | 48% | 66% |

The motion is harmonic, so the peaks are symmetric. These values have no error bar of their own. The potential has no spins, so magnetic order, its heat capacity and its coupling to the lattice are left out. In ordering S67 54% of the rms force at 600 K isn't harmonic, so its values at that temperature and above are rough. For Nb in ordering S67 50% of the rms force isn't harmonic at 300 K, so that element's motion is rough from there. In ordering F1-11 54% of the rms force at 600 K isn't harmonic, so its values at that temperature and above are rough. For Nb in ordering F1-11 52% of the rms force isn't harmonic at 300 K, so that element's motion is rough from there. No separate long-range electric term is added to the phonons, so the splitting of longitudinal from transverse optical modes is missing at Γ and rough near it.

## Molecular dynamics of K3TaNbRuO9, polymorph F1

Classical molecular dynamics in a learned interatomic potential, by velocity Verlet with stochastic rescaling of the velocities and of the cell, which sample the constant-temperature, constant-pressure ensemble. It asks whether the structure survives heat, where it melts, and how its atoms move. The nuclei are classical, which overstates the heat capacity and the expansion of light or stiffly bound atoms near room temperature, and understates their motion. The potential has no explicit electrons or spins. The runs last tens of picoseconds in small boxes, so surviving them shows that nothing happens quickly, and says nothing of slow decomposition.

Polymorph F1 has several orderings. Those run were S67 (50%) and F1-11 (50%), with the shares that they stand for at 300 K, by which the averages are weighted. No run is long enough for the orderings to come to equilibrium, so each keeps the one that it began with unless atoms are seen to move.

### Ordering S67

#### The box

Relaxed again in the learned potential, the cell has 60 atoms, with a = 8.801, b = 8.822 and c = 11.141 Å, α = 108.5°, β = 108.3° and γ = 101.6°. Its volume is 12.243 Å³ per atom, 0.9% less than in r²SCAN+rVV10. This is the smallest cell with its shortest edges, and all directions below refer to it.

| Atom | Element | x | y | z |
| --- | --- | --- | --- | --- |
| 1 | O | 0.0006 | 0.4981 | 0.9999 |
| 2 | O | 0.5819 | 0.7544 | 0.3351 |
| 3 | O | 0.0830 | 0.2488 | 0.0824 |
| 4 | O | 0.1647 | 0.9986 | 0.6664 |
| 5 | O | 0.7478 | 0.2494 | 1.0000 |
| 6 | O | 0.4177 | 0.2500 | 0.9172 |
| 7 | O | 0.6650 | 0.4990 | 0.1662 |
| 8 | O | 0.5888 | 0.7499 | 0.8301 |
| 9 | O | 0.5828 | 0.7520 | 0.5838 |
| 10 | O | 0.8325 | 0.9934 | 0.8303 |
| 11 | O | 0.2449 | 0.7529 | 0.5034 |
| 12 | O | 0.2503 | 0.7533 | 0.2521 |
| 13 | O | 0.0006 | 0.5060 | 0.5017 |
| 14 | O | 0.9168 | 0.7507 | 0.1671 |
| 15 | O | 0.2499 | 0.7518 | 0.7489 |
| 16 | O | 0.3332 | 0.5047 | 0.3348 |
| 17 | O | 0.9159 | 0.7482 | 0.6658 |
| 18 | O | 0.9157 | 0.7508 | 0.4185 |
| 19 | O | 0.5030 | 0.0071 | 0.0012 |
| 20 | O | 0.0829 | 0.2526 | 0.3331 |
| 21 | O | 0.5848 | 0.7520 | 0.0825 |
| 22 | O | 0.6672 | 0.5012 | 0.6661 |
| 23 | O | 0.2532 | 0.7520 | 0.9999 |
| 24 | O | 0.9174 | 0.7479 | 0.9150 |
| 25 | O | 0.1673 | 0.0006 | 0.1668 |
| 26 | O | 0.0827 | 0.2496 | 0.8321 |
| 27 | O | 0.0822 | 0.2521 | 0.5824 |
| 28 | O | 0.3350 | 0.5028 | 0.8331 |
| 29 | O | 0.7485 | 0.2535 | 0.5008 |
| 30 | O | 0.7466 | 0.2524 | 0.2472 |
| 31 | O | 0.5025 | 0.0131 | 0.5046 |
| 32 | O | 0.4188 | 0.2517 | 0.1665 |
| 33 | O | 0.7485 | 0.2506 | 0.7488 |
| 34 | O | 0.8331 | 0.0023 | 0.3335 |
| 35 | O | 0.4179 | 0.2524 | 0.6668 |
| 36 | O | 0.4183 | 0.2537 | 0.4186 |
| 37 | K | 0.1669 | 0.9968 | 0.9154 |
| 38 | K | 0.5008 | 0.9978 | 0.7494 |
| 39 | K | 0.9985 | 0.4984 | 0.2511 |
| 40 | K | 0.3337 | 0.4979 | 0.0830 |
| 41 | K | 0.3341 | 0.5005 | 0.5838 |
| 42 | K | 0.1685 | 0.9994 | 0.4184 |
| 43 | K | 0.6666 | 0.4975 | 0.9147 |
| 44 | K | 0.9990 | 0.4984 | 0.7484 |
| 45 | K | 0.5013 | 0.0012 | 0.2509 |
| 46 | K | 0.8313 | 0.9982 | 0.0812 |
| 47 | K | 0.8312 | 0.9985 | 0.5837 |
| 48 | K | 0.6672 | 0.4990 | 0.4174 |
| 49 | Nb | 0.4160 | 0.7435 | 0.9130 |
| 50 | Nb | 0.2554 | 0.2404 | 0.7524 |
| 51 | Nb | 0.4144 | 0.7481 | 0.4177 |
| 52 | Nb | 0.9186 | 0.2454 | 0.4198 |
| 53 | Ru | 0.0793 | 0.7463 | 0.5839 |
| 54 | Ru | 0.7504 | 0.7452 | 0.7462 |
| 55 | Ru | 0.5858 | 0.2461 | 0.0851 |
| 56 | Ru | 0.5844 | 0.2536 | 0.5841 |
| 57 | Ta | 0.2517 | 0.2465 | 0.2492 |
| 58 | Ta | 0.0799 | 0.7463 | 0.0795 |
| 59 | Ta | 0.9131 | 0.2445 | 0.9139 |
| 60 | Ta | 0.7492 | 0.7428 | 0.2499 |

It was repeated 2×2×2 times, which gives 480 atoms and a box 15.8 Å wide at its narrowest. The time step was 2 fs, set by the lightest atom.

#### Heating until it flows

Three independent runs began at 100 K and were heated at 20 K/ps at zero pressure, with the cell free to change size and shape. The first run's table has every element. Each row is a mean over 2 ps. An element's order is the projection of its 20 strongest Bragg amplitudes on those of the crystal at rest, Re Σ F(hkl) F₀(hkl)* / Σ |F₀(hkl)|². Vibration lowers it gently, and melting takes it to 0. Its move is the mean squared shift, in Å², of its atoms' mean positions since two rows before. The order counts as lost from where its mean over the atoms stays under 0.25, which sliding layers or turning groups can bring about too. The box flows from where every element's move stays over 1.5 Å².

| T (K) | Enthalpy (meV/atom) | V (Å³/atom) | O order | K order | Nb order | Ru order | Ta order | Mean order | O move | K move | Nb move | Ru move | Ta move |
| --- | --- | --- | --- | --- | --- | --- | --- | --- | --- | --- | --- | --- | --- |
| 120 | 0.0 | 12.275 | 0.99 | 0.99 | 0.99 | 1.00 | 1.00 | 0.99 | 0.00 | 0.00 | 0.00 | 0.00 | 0.00 |
| 160 | 9.3 | 12.303 | 0.98 | 0.99 | 0.99 | 1.00 | 1.00 | 0.99 | 0.00 | 0.00 | 0.00 | 0.00 | 0.00 |
| 200 | 21.3 | 12.315 | 0.98 | 0.99 | 0.99 | 1.00 | 0.99 | 0.98 | 0.00 | 0.00 | 0.00 | 0.00 | 0.00 |
| 240 | 30.8 | 12.338 | 0.98 | 0.98 | 0.99 | 1.00 | 0.99 | 0.98 | 0.00 | 0.00 | 0.00 | 0.00 | 0.00 |
| 280 | 41.7 | 12.362 | 0.97 | 0.98 | 0.99 | 0.99 | 0.99 | 0.98 | 0.00 | 0.00 | 0.00 | 0.00 | 0.00 |
| 320 | 51.3 | 12.360 | 0.97 | 0.98 | 0.99 | 0.99 | 0.99 | 0.97 | 0.00 | 0.00 | 0.00 | 0.00 | 0.00 |
| 360 | 61.6 | 12.357 | 0.96 | 0.97 | 0.99 | 0.99 | 0.99 | 0.97 | 0.00 | 0.00 | 0.00 | 0.00 | 0.00 |
| 400 | 72.1 | 12.394 | 0.96 | 0.97 | 0.99 | 0.99 | 0.99 | 0.97 | 0.00 | 0.00 | 0.00 | 0.00 | 0.00 |
| 440 | 83.5 | 12.419 | 0.96 | 0.97 | 0.99 | 0.99 | 0.99 | 0.96 | 0.00 | 0.00 | 0.00 | 0.00 | 0.00 |
| 480 | 93.7 | 12.419 | 0.95 | 0.97 | 0.98 | 0.99 | 0.99 | 0.96 | 0.00 | 0.00 | 0.00 | 0.00 | 0.00 |
| 520 | 105.1 | 12.448 | 0.95 | 0.96 | 0.98 | 0.99 | 0.99 | 0.96 | 0.00 | 0.00 | 0.00 | 0.00 | 0.00 |
| 560 | 114.5 | 12.460 | 0.95 | 0.96 | 0.98 | 0.99 | 0.98 | 0.96 | 0.00 | 0.00 | 0.00 | 0.00 | 0.00 |
| 600 | 125.6 | 12.488 | 0.94 | 0.95 | 0.98 | 0.99 | 0.98 | 0.95 | 0.00 | 0.00 | 0.00 | 0.00 | 0.00 |
| 640 | 132.2 | 12.474 | 0.94 | 0.95 | 0.98 | 0.99 | 0.98 | 0.95 | 0.00 | 0.00 | 0.00 | 0.00 | 0.00 |
| 680 | 147.3 | 12.517 | 0.93 | 0.95 | 0.98 | 0.99 | 0.98 | 0.95 | 0.00 | 0.00 | 0.00 | 0.00 | 0.00 |
| 720 | 154.2 | 12.532 | 0.93 | 0.95 | 0.98 | 0.99 | 0.98 | 0.94 | 0.00 | 0.00 | 0.00 | 0.00 | 0.00 |
| 760 | 163.7 | 12.564 | 0.93 | 0.95 | 0.98 | 0.99 | 0.98 | 0.94 | 0.00 | 0.00 | 0.00 | 0.00 | 0.00 |
| 800 | 174.3 | 12.550 | 0.92 | 0.94 | 0.98 | 0.99 | 0.98 | 0.94 | 0.00 | 0.00 | 0.00 | 0.00 | 0.00 |
| 840 | 182.2 | 12.571 | 0.92 | 0.94 | 0.98 | 0.99 | 0.98 | 0.94 | 0.00 | 0.00 | 0.00 | 0.00 | 0.00 |
| 880 | 199.6 | 12.580 | 0.91 | 0.94 | 0.97 | 0.98 | 0.98 | 0.93 | 0.00 | 0.00 | 0.00 | 0.00 | 0.00 |
| 920 | 204.6 | 12.611 | 0.91 | 0.93 | 0.97 | 0.98 | 0.98 | 0.93 | 0.00 | 0.00 | 0.00 | 0.00 | 0.00 |
| 960 | 220.4 | 12.618 | 0.90 | 0.93 | 0.97 | 0.98 | 0.98 | 0.92 | 0.00 | 0.00 | 0.00 | 0.00 | 0.00 |
| 1000 | 237.1 | 12.653 | 0.90 | 0.93 | 0.97 | 0.98 | 0.97 | 0.92 | 0.00 | 0.00 | 0.00 | 0.00 | 0.00 |
| 1040 | 237.1 | 12.662 | 0.90 | 0.93 | 0.97 | 0.98 | 0.98 | 0.92 | 0.00 | 0.00 | 0.00 | 0.00 | 0.00 |
| 1080 | 255.8 | 12.711 | 0.89 | 0.93 | 0.97 | 0.98 | 0.97 | 0.92 | 0.00 | 0.00 | 0.00 | 0.00 | 0.00 |
| 1120 | 262.9 | 12.689 | 0.89 | 0.92 | 0.97 | 0.98 | 0.97 | 0.91 | 0.00 | 0.00 | 0.00 | 0.00 | 0.00 |
| 1160 | 272.0 | 12.721 | 0.88 | 0.92 | 0.97 | 0.98 | 0.97 | 0.91 | 0.00 | 0.00 | 0.00 | 0.00 | 0.00 |
| 1200 | 287.7 | 12.728 | 0.88 | 0.91 | 0.97 | 0.98 | 0.97 | 0.90 | 0.00 | 0.00 | 0.00 | 0.00 | 0.00 |
| 1240 | 300.1 | 12.776 | 0.87 | 0.91 | 0.96 | 0.98 | 0.96 | 0.90 | 0.00 | 0.00 | 0.00 | 0.00 | 0.00 |
| 1280 | 310.8 | 12.798 | 0.87 | 0.90 | 0.96 | 0.97 | 0.96 | 0.89 | 0.00 | 0.00 | 0.00 | 0.00 | 0.00 |
| 1320 | 320.8 | 12.816 | 0.86 | 0.90 | 0.96 | 0.97 | 0.97 | 0.89 | 0.00 | 0.00 | 0.00 | 0.00 | 0.00 |
| 1360 | 335.8 | 12.860 | 0.86 | 0.90 | 0.96 | 0.97 | 0.96 | 0.89 | 0.00 | 0.00 | 0.00 | 0.00 | 0.00 |
| 1400 | 345.1 | 12.886 | 0.85 | 0.89 | 0.96 | 0.97 | 0.96 | 0.88 | 0.00 | 0.00 | 0.00 | 0.00 | 0.00 |
| 1440 | 360.8 | 12.896 | 0.85 | 0.89 | 0.96 | 0.97 | 0.96 | 0.88 | 0.00 | 0.00 | 0.00 | 0.00 | 0.00 |
| 1480 | 371.6 | 12.919 | 0.84 | 0.89 | 0.96 | 0.97 | 0.96 | 0.88 | 0.00 | 0.00 | 0.00 | 0.00 | 0.00 |
| 1520 | 379.1 | 12.955 | 0.84 | 0.89 | 0.96 | 0.97 | 0.96 | 0.87 | 0.00 | 0.00 | 0.00 | 0.00 | 0.00 |
| 1560 | 387.9 | 12.966 | 0.84 | 0.89 | 0.96 | 0.97 | 0.96 | 0.88 | 0.00 | 0.00 | 0.00 | 0.00 | 0.00 |
| 1600 | 388.9 | 13.008 | 0.83 | 0.88 | 0.95 | 0.97 | 0.96 | 0.87 | 0.00 | 0.00 | 0.00 | 0.00 | 0.00 |
| 1640 | 409.9 | 13.014 | 0.82 | 0.88 | 0.95 | 0.96 | 0.95 | 0.86 | 0.00 | 0.00 | 0.00 | 0.00 | 0.00 |
| 1680 | 416.9 | 13.018 | 0.82 | 0.88 | 0.95 | 0.97 | 0.95 | 0.86 | 0.00 | 0.00 | 0.00 | 0.00 | 0.00 |
| 1720 | 434.5 | 13.082 | 0.81 | 0.87 | 0.95 | 0.96 | 0.96 | 0.85 | 0.00 | 0.00 | 0.00 | 0.00 | 0.00 |
| 1760 | 437.3 | 13.103 | 0.81 | 0.87 | 0.95 | 0.96 | 0.95 | 0.85 | 0.00 | 0.00 | 0.00 | 0.00 | 0.00 |
| 1800 | 460.8 | 13.151 | 0.80 | 0.87 | 0.94 | 0.96 | 0.95 | 0.84 | 0.00 | 0.00 | 0.00 | 0.00 | 0.00 |
| 1840 | 470.1 | 13.121 | 0.80 | 0.87 | 0.95 | 0.96 | 0.95 | 0.85 | 0.00 | 0.00 | 0.00 | 0.00 | 0.00 |
| 1880 | 473.2 | 13.095 | 0.80 | 0.86 | 0.95 | 0.96 | 0.95 | 0.84 | 0.00 | 0.00 | 0.00 | 0.00 | 0.00 |
| 1920 | 472.8 | 13.158 | 0.79 | 0.87 | 0.95 | 0.95 | 0.95 | 0.84 | 0.00 | 0.00 | 0.00 | 0.00 | 0.00 |
| 1960 | 492.9 | 13.219 | 0.78 | 0.85 | 0.94 | 0.95 | 0.95 | 0.83 | 0.00 | 0.00 | 0.00 | 0.00 | 0.00 |
| 2000 | 503.1 | 13.183 | 0.79 | 0.86 | 0.94 | 0.96 | 0.95 | 0.83 | 0.00 | 0.00 | 0.00 | 0.00 | 0.00 |
| 2040 | 502.6 | 13.220 | 0.79 | 0.86 | 0.94 | 0.95 | 0.94 | 0.83 | 0.00 | 0.00 | 0.01 | 0.00 | 0.00 |
| 2080 | 547.4 | 13.396 | 0.76 | 0.84 | 0.93 | 0.95 | 0.93 | 0.81 | 0.00 | 0.00 | 0.01 | 0.00 | 0.00 |
| 2120 | 550.5 | 13.333 | 0.76 | 0.84 | 0.94 | 0.95 | 0.93 | 0.81 | 0.00 | 0.00 | 0.00 | 0.00 | 0.00 |
| 2160 | 576.3 | 13.447 | 0.75 | 0.83 | 0.93 | 0.94 | 0.93 | 0.80 | 0.00 | 0.00 | 0.01 | 0.00 | 0.01 |
| 2200 | 581.7 | 13.419 | 0.76 | 0.83 | 0.93 | 0.95 | 0.93 | 0.81 | 0.00 | 0.00 | 0.00 | 0.00 | 0.00 |
| 2240 | 600.4 | 13.515 | 0.73 | 0.82 | 0.92 | 0.94 | 0.92 | 0.79 | 0.00 | 0.00 | 0.01 | 0.00 | 0.01 |
| 2280 | 610.9 | 13.537 | 0.72 | 0.83 | 0.92 | 0.94 | 0.91 | 0.78 | 0.02 | 0.00 | 0.01 | 0.00 | 0.01 |
| 2320 | 633.5 | 13.754 | 0.70 | 0.80 | 0.91 | 0.92 | 0.90 | 0.76 | 0.17 | 0.01 | 0.02 | 0.01 | 0.01 |
| 2360 | 639.4 | 13.722 | 0.71 | 0.80 | 0.91 | 0.92 | 0.90 | 0.77 | 0.17 | 0.00 | 0.01 | 0.01 | 0.01 |
| 2400 | 668.3 | 14.000 | 0.67 | 0.80 | 0.89 | 0.90 | 0.90 | 0.74 | 0.12 | 0.01 | 0.03 | 0.02 | 0.02 |
| 2440 | 667.8 | 14.008 | 0.66 | 0.78 | 0.88 | 0.90 | 0.91 | 0.73 | 0.32 | 0.01 | 0.02 | 0.02 | 0.02 |
| 2480 | 741.1 | 14.925 | 0.53 | 0.71 | 0.81 | 0.80 | 0.84 | 0.62 | 0.45 | 0.03 | 0.08 | 0.08 | 0.05 |
| 2520 | 825.3 | 18.747 | 0.07 | 0.19 | 0.36 | 0.23 | 0.34 | 0.14 | 4.08 | 2.03 | 1.88 | 2.70 | 1.68 |
| 2560 | 886.2 | 21.903 | 0.00 | 0.00 | 0.04 | 0.02 | 0.05 | 0.01 | 13.29 | 13.31 | 6.50 | 11.77 | 5.81 |
| 2600 | 917.8 | 23.904 | 0.01 | 0.01 | 0.06 | 0.02 | 0.00 | 0.01 | 17.67 | 30.92 | 10.55 | 16.63 | 9.73 |
| 2640 | 950.8 | 25.032 | 0.00 | 0.01 | -0.01 | 0.00 | 0.01 | 0.00 | 23.86 | 49.24 | 17.92 | 25.39 | 14.04 |

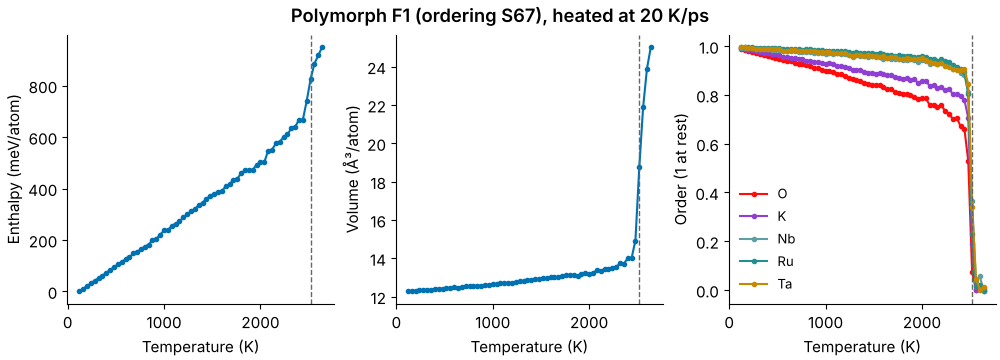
The enthalpy (from the first point), volume and each element's order as polymorph F1 (ordering S67) is heated at 20 K/ps in the learned potential. The dashed line, at 2520 K, is where the order's mean over the atoms falls under 0.25 for good.

Heated at 20 K/ps, the crystal lost its order at about 2520 K and flowed from there. At 2640 K the box had swelled to twice its volume, as when something boils off. A perfect crystal with no surface superheats at this rate, so it would melt below where it flowed.

Another run, with the order's mean over the atoms, and the least move among the elements:

| T (K) | Enthalpy (meV/atom) | V (Å³/atom) | Mean order | Move |
| --- | --- | --- | --- | --- |
| 120 | 0.0 | 12.271 | 0.99 | 0.00 |
| 160 | 9.9 | 12.293 | 0.99 | 0.00 |
| 200 | 21.0 | 12.318 | 0.98 | 0.00 |
| 240 | 29.0 | 12.310 | 0.98 | 0.00 |
| 280 | 41.1 | 12.337 | 0.98 | 0.00 |
| 320 | 53.2 | 12.361 | 0.97 | 0.00 |
| 360 | 63.1 | 12.371 | 0.97 | 0.00 |
| 400 | 72.6 | 12.390 | 0.97 | 0.00 |
| 440 | 84.5 | 12.399 | 0.97 | 0.00 |
| 480 | 91.9 | 12.443 | 0.96 | 0.00 |
| 520 | 104.7 | 12.443 | 0.96 | 0.00 |
| 560 | 113.6 | 12.423 | 0.96 | 0.00 |
| 600 | 122.3 | 12.456 | 0.95 | 0.00 |
| 640 | 132.1 | 12.469 | 0.95 | 0.00 |
| 680 | 148.1 | 12.517 | 0.95 | 0.00 |
| 720 | 162.0 | 12.555 | 0.94 | 0.00 |
| 760 | 161.0 | 12.523 | 0.94 | 0.00 |
| 800 | 172.2 | 12.556 | 0.94 | 0.00 |
| 840 | 182.4 | 12.548 | 0.93 | 0.00 |
| 880 | 198.1 | 12.609 | 0.93 | 0.00 |
| 920 | 210.7 | 12.605 | 0.93 | 0.00 |
| 960 | 214.5 | 12.597 | 0.93 | 0.00 |
| 1000 | 228.9 | 12.625 | 0.92 | 0.00 |
| 1040 | 246.8 | 12.661 | 0.91 | 0.00 |
| 1080 | 253.2 | 12.693 | 0.91 | 0.00 |
| 1120 | 262.5 | 12.690 | 0.91 | 0.00 |
| 1160 | 274.8 | 12.749 | 0.91 | 0.00 |
| 1200 | 293.7 | 12.783 | 0.90 | 0.00 |
| 1240 | 293.6 | 12.800 | 0.90 | 0.00 |
| 1280 | 300.4 | 12.776 | 0.90 | 0.00 |
| 1320 | 317.4 | 12.796 | 0.89 | 0.00 |
| 1360 | 337.1 | 12.846 | 0.89 | 0.00 |
| 1400 | 338.0 | 12.834 | 0.89 | 0.00 |
| 1440 | 341.2 | 12.850 | 0.89 | 0.00 |
| 1480 | 368.3 | 12.925 | 0.88 | 0.00 |
| 1520 | 382.6 | 12.929 | 0.87 | 0.00 |
| 1560 | 384.4 | 12.957 | 0.87 | 0.00 |
| 1600 | 394.4 | 12.983 | 0.87 | 0.00 |
| 1640 | 406.5 | 13.029 | 0.86 | 0.00 |
| 1680 | 421.2 | 13.033 | 0.86 | 0.00 |
| 1720 | 444.1 | 13.099 | 0.85 | 0.00 |
| 1760 | 434.9 | 13.115 | 0.86 | 0.00 |
| 1800 | 452.1 | 13.119 | 0.85 | 0.00 |
| 1840 | 475.2 | 13.189 | 0.84 | 0.00 |
| 1880 | 480.8 | 13.194 | 0.84 | 0.00 |
| 1920 | 495.3 | 13.252 | 0.83 | 0.00 |
| 1960 | 499.2 | 13.242 | 0.83 | 0.00 |
| 2000 | 501.9 | 13.277 | 0.83 | 0.00 |
| 2040 | 522.2 | 13.309 | 0.82 | 0.00 |
| 2080 | 535.3 | 13.345 | 0.82 | 0.00 |
| 2120 | 547.7 | 13.371 | 0.82 | 0.00 |
| 2160 | 570.1 | 13.502 | 0.80 | 0.00 |
| 2200 | 582.4 | 13.563 | 0.79 | 0.00 |
| 2240 | 607.2 | 13.630 | 0.78 | 0.00 |
| 2280 | 602.0 | 13.562 | 0.80 | 0.00 |
| 2320 | 630.4 | 13.725 | 0.77 | 0.00 |
| 2360 | 655.2 | 13.816 | 0.75 | 0.00 |
| 2400 | 690.9 | 14.457 | 0.68 | 0.01 |
| 2440 | 774.5 | 17.569 | 0.28 | 0.66 |
| 2480 | 864.5 | 21.275 | 0.03 | 4.86 |
| 2520 | 882.4 | 22.942 | 0.01 | 9.28 |
| 2560 | 913.8 | 24.686 | 0.01 | 15.15 |

Another run, with the order's mean over the atoms, and the least move among the elements:

| T (K) | Enthalpy (meV/atom) | V (Å³/atom) | Mean order | Move |
| --- | --- | --- | --- | --- |
| 120 | 0.0 | 12.280 | 0.99 | 0.00 |
| 160 | 10.0 | 12.297 | 0.99 | 0.00 |
| 200 | 19.4 | 12.312 | 0.98 | 0.00 |
| 240 | 29.8 | 12.331 | 0.98 | 0.00 |
| 280 | 41.1 | 12.356 | 0.98 | 0.00 |
| 320 | 51.5 | 12.356 | 0.97 | 0.00 |
| 360 | 61.4 | 12.355 | 0.97 | 0.00 |
| 400 | 74.2 | 12.398 | 0.97 | 0.00 |
| 440 | 84.3 | 12.402 | 0.96 | 0.00 |
| 480 | 93.7 | 12.411 | 0.96 | 0.00 |
| 520 | 102.3 | 12.440 | 0.96 | 0.00 |
| 560 | 112.9 | 12.468 | 0.96 | 0.00 |
| 600 | 126.4 | 12.475 | 0.95 | 0.00 |
| 640 | 133.0 | 12.482 | 0.95 | 0.00 |
| 680 | 144.3 | 12.527 | 0.95 | 0.00 |
| 720 | 152.9 | 12.526 | 0.94 | 0.00 |
| 760 | 164.7 | 12.541 | 0.94 | 0.00 |
| 800 | 175.5 | 12.549 | 0.94 | 0.00 |
| 840 | 184.1 | 12.556 | 0.93 | 0.00 |
| 880 | 199.1 | 12.576 | 0.93 | 0.00 |
| 920 | 215.4 | 12.636 | 0.93 | 0.00 |
| 960 | 222.1 | 12.635 | 0.92 | 0.00 |
| 1000 | 229.5 | 12.670 | 0.92 | 0.00 |
| 1040 | 245.0 | 12.662 | 0.91 | 0.00 |
| 1080 | 251.7 | 12.688 | 0.91 | 0.00 |
| 1120 | 269.7 | 12.707 | 0.91 | 0.00 |
| 1160 | 276.7 | 12.746 | 0.90 | 0.00 |
| 1200 | 289.2 | 12.724 | 0.90 | 0.00 |
| 1240 | 288.2 | 12.769 | 0.90 | 0.00 |
| 1280 | 302.3 | 12.806 | 0.89 | 0.00 |
| 1320 | 322.5 | 12.808 | 0.89 | 0.00 |
| 1360 | 343.8 | 12.860 | 0.88 | 0.00 |
| 1400 | 331.1 | 12.837 | 0.89 | 0.00 |
| 1440 | 349.6 | 12.840 | 0.89 | 0.00 |
| 1480 | 360.9 | 12.904 | 0.88 | 0.00 |
| 1520 | 360.5 | 12.903 | 0.88 | 0.00 |
| 1560 | 380.7 | 12.988 | 0.87 | 0.00 |
| 1600 | 396.5 | 12.990 | 0.87 | 0.00 |
| 1640 | 407.3 | 12.988 | 0.86 | 0.00 |
| 1680 | 431.2 | 13.078 | 0.86 | 0.00 |
| 1720 | 449.0 | 13.076 | 0.85 | 0.00 |
| 1760 | 441.3 | 13.009 | 0.86 | 0.00 |
| 1800 | 456.4 | 13.061 | 0.85 | 0.00 |
| 1840 | 476.3 | 13.187 | 0.84 | 0.00 |
| 1880 | 491.2 | 13.175 | 0.84 | 0.00 |
| 1920 | 494.1 | 13.118 | 0.84 | 0.00 |
| 1960 | 505.3 | 13.221 | 0.83 | 0.00 |
| 2000 | 511.9 | 13.302 | 0.82 | 0.00 |
| 2040 | 528.4 | 13.289 | 0.82 | 0.00 |
| 2080 | 549.6 | 13.366 | 0.81 | 0.00 |
| 2120 | 563.7 | 13.456 | 0.81 | 0.00 |
| 2160 | 561.6 | 13.414 | 0.80 | 0.00 |
| 2200 | 581.6 | 13.449 | 0.79 | 0.00 |
| 2240 | 593.1 | 13.526 | 0.79 | 0.00 |
| 2280 | 613.7 | 13.653 | 0.78 | 0.00 |
| 2320 | 637.1 | 13.725 | 0.77 | 0.00 |
| 2360 | 620.4 | 13.548 | 0.78 | 0.00 |
| 2400 | 644.1 | 13.800 | 0.76 | 0.00 |
| 2440 | 671.9 | 13.772 | 0.76 | 0.00 |
| 2480 | 682.2 | 13.977 | 0.74 | 0.01 |
| 2520 | 756.5 | 15.685 | 0.53 | 0.11 |
| 2560 | 860.3 | 20.110 | 0.08 | 3.29 |
| 2600 | 930.9 | 23.465 | 0.01 | 9.39 |
| 2640 | 946.6 | 24.965 | 0.01 | 8.98 |

Read in the same way, the runs give:

| Run | Order lost (K) | Flows (K) |
| --- | --- | --- |
| 1 | 2520 | 2520 |
| 2 | 2480 | 2480 |
| 3 | 2560 | 2560 |

Over 3 independent heating runs the order was lost at 2520 ± 23 K. That error is the runs' scatter, and leaves out the potential's own. It is the standard error of the mean, or half the step between rows if that is larger.

#### The crystal beside its own melt

A second copy of the box was melted, and cooled to 1800 K. That melt and the crystal were each followed there for 8 ps at zero pressure. The enthalpy is from the crystal at rest. Errors are from five blocks, and are doubled, since blocks so short are correlated.

|  | Enthalpy (meV/atom) | V (Å³/atom) |
| --- | --- | --- |
| Crystal | 496.9 ± 9.4 | 13.164 ± 0.040 |
| Melt | 726.1 ± 6.2 | 23.379 ± 0.528 |

So the difference in enthalpy at that temperature is 726.1 − 496.9 = 229 ± 11 meV per atom, and the volume changes by 23.379/13.164 − 1 = 78%. A melt that is thick at that temperature may not have had time to settle, which those errors leave out. So large a change suggests that the melt holds a gas, and the difference in enthalpy serves below only as a unit.

A surface takes away the barrier to melting, so such a melt was stacked on a slab of the crystal 32.2 Å thick, cut across the b axis where that leaves the least dipole. That gave 1440 atoms, 61.9 Å long, with two interfaces of 392 Å². Copies settled for 4 ps at each temperature and then ran for 40 ps at zero pressure. Melting takes up heat and freezing gives it out, so the enthalpy shows which side grows. The table has it in meV per atom, from the mean of each run's first three values.

| Time (ps) | 1430 K | 1610 K | 1790 K | 1970 K | 2150 K | 2330 K |
| --- | --- | --- | --- | --- | --- | --- |
| 1 | 0.5 | 1.6 | -4.5 | -13.7 | -16.3 | -19.0 |
| 3 | -0.3 | -1.3 | -0.8 | -2.3 | -5.4 | 7.2 |
| 5 | -0.2 | -0.3 | 5.3 | 15.9 | 21.7 | 11.7 |
| 7 | -3.5 | 9.5 | 10.2 | 28.7 | 28.2 | 19.5 |
| 9 | -4.3 | 9.1 | 7.7 | 38.5 | 53.8 | 25.8 |
| 11 | 0.5 | -1.9 | 14.0 | 41.9 | 54.7 | 47.4 |
| 13 | -0.9 | -2.8 | 14.7 | 66.2 | 55.1 | 44.8 |
| 15 | 1.7 | 4.3 | 19.0 | 72.1 | 61.5 | 34.3 |
| 17 | -5.5 | -0.5 | 24.1 | 84.4 | 59.9 | 37.8 |
| 19 | -1.3 | 1.2 | 37.7 | 99.6 | 72.5 | 31.5 |
| 21 | -4.7 | 3.7 | 40.1 | 86.9 | 61.4 | 36.1 |
| 23 | -7.3 | 5.0 | 40.7 | 99.6 | 64.8 | 58.1 |
| 25 | -7.5 | 8.9 | 55.0 | 96.8 | 76.0 | 50.2 |
| 27 | -10.3 | 14.1 | 65.7 | 98.4 | 75.2 | 41.9 |
| 29 | -6.1 | 8.2 | 64.2 | 100.3 | 75.4 | 47.4 |
| 31 | -8.8 | 11.8 | 73.1 | 99.2 | 66.2 | 47.0 |
| 33 | -14.0 | 8.7 | 84.8 | 96.7 | 63.6 | 53.0 |
| 35 | -10.2 | 14.7 | 101.8 | 99.8 | 64.5 | 48.9 |
| 37 | -5.0 | 16.0 | 110.0 | 95.5 | 67.8 | 44.3 |
| 39 | -6.4 | 11.4 | 102.8 | 92.9 | 64.6 | 48.3 |

The mean of the last three values, over the melt's excess enthalpy of 229 meV per atom, is the run's rise. It misses what melted sooner, so it can be small in a hot run whose slab has gone. Its error is from the scatter between successive values, taken 1.6 times since they are correlated. The table also gives the share of each element's atoms in the slab that ended within 1.5 Å of where they began, and the share of the melt's atoms within 0.7 Å of the crystal's lattice, carried on beyond its faces, at the start and at the end. A run melts if its rise is over 6% and over twice its error. If instead no element kept 30% of its places, its slab counts as gone, by melting while it settled, provided that a colder run melted. Otherwise it has only left its places, as sliding would do too. It grows if half the melt ends on the lattice, or if the enthalpy fell by 6% and the share on the lattice rose by 10 points, since a cold melt also gives out heat by relaxing.

| T (K) | Rise (%) | O kept (%) | K kept (%) | Nb kept (%) | Ru kept (%) | Ta kept (%) | Melt on the lattice (%) | Verdict |
| --- | --- | --- | --- | --- | --- | --- | --- | --- |
| 1430 | -3 ± 1 | 90 | 96 | 100 | 95 | 100 | 10 to 10 | steady |
| 1610 | 6 ± 2 | 74 | 85 | 84 | 83 | 91 | 7 to 7 | melts |
| 1790 | 46 ± 2 | 4 | 2 | 0 | 2 | 5 | 8 to 4 | melts |
| 1970 | 42 ± 4 | 1 | 0 | 0 | 2 | 0 | 4 to 4 | melts |
| 2150 | 29 ± 4 | 0 | 0 | 0 | 0 | 0 | 6 to 4 | melts |
| 2330 | 21 ± 4 | 0 | 0 | 2 | 0 | 0 | 6 to 5 | melts |

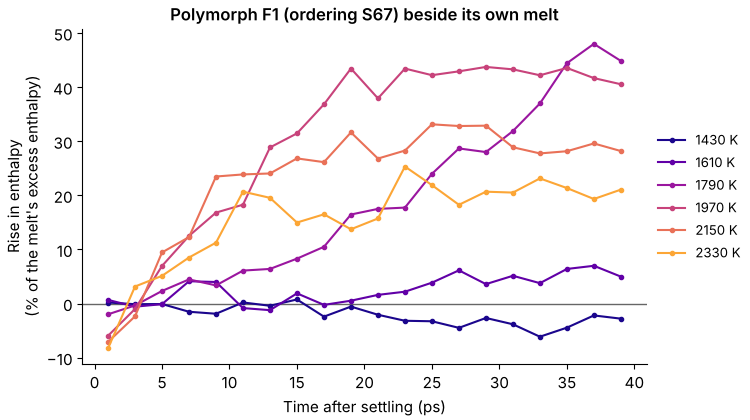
The enthalpy of a box of polymorph F1 (ordering S67) and its melt against time, at 6 temperatures, from each run's start and as a share of the melt's excess enthalpy. A rising line is melting, and a falling one is growth or a relaxing melt. A level line is a slab that neither melts nor grows, or one that has already gone.

Beside its own melt it melted from 1610 K, and at 1430 K did not clearly melt in 40 ps. It was never seen to grow, so the melting point may be well below 1610 K, and below runs in which the slab stood. A complex crystal grows far more slowly than it melts, and a slab this thin can melt a little below the bulk. This is melting to a liquid of the same composition, and a real sample may first split into other compounds, which takes longer than any of these runs.

#### Runs at fixed temperatures

Independent runs began from the crystal at rest. Each settled for 10 ps and was measured for 20 ps at zero pressure, and then ran for 20 ps in its mean cell with a weak thermostat, so that the vibrations are undisturbed. The temperatures were chosen from the runs above. The enthalpy is measured from the crystal at rest, and errors are from five blocks.

| T set (K) | T found (K) | Enthalpy (meV/atom) | V (Å³/atom) | a (Å) | b (Å) | c (Å) | α (°) | β (°) | γ (°) |
| --- | --- | --- | --- | --- | --- | --- | --- | --- | --- |
| 300 | 298 | 77.2 ± 0.5 | 12.352 ± 0.003 | 8.836 ± 0.002 | 8.840 ± 0.001 | 11.180 ± 0.004 | 108.46 ± 0.03 | 108.35 ± 0.02 | 101.57 ± 0.03 |
| 600 | 596 | 155.3 ± 1.4 | 12.478 ± 0.005 | 8.869 ± 0.003 | 8.865 ± 0.003 | 11.221 ± 0.003 | 108.50 ± 0.03 | 108.34 ± 0.03 | 101.56 ± 0.02 |
| 900 | 898 | 235.6 ± 1.2 | 12.613 ± 0.004 | 8.900 ± 0.001 | 8.901 ± 0.003 | 11.255 ± 0.002 | 108.44 ± 0.05 | 108.38 ± 0.03 | 101.57 ± 0.03 |
| 1175 | 1165 | 307.5 ± 1.8 | 12.734 ± 0.004 | 8.935 ± 0.004 | 8.925 ± 0.002 | 11.287 ± 0.003 | 108.44 ± 0.05 | 108.32 ± 0.05 | 101.61 ± 0.01 |
| 1475 | 1477 | 394.9 ± 3.4 | 12.914 ± 0.003 | 8.964 ± 0.009 | 8.967 ± 0.005 | 11.355 ± 0.007 | 108.55 ± 0.04 | 108.23 ± 0.07 | 101.56 ± 0.04 |

A run that is still changing shows a drift. These are successive tenths of each measured stretch, as the enthalpy in meV per atom and V in Å³ per atom.

| Tenth | 300 K | 600 K | 900 K | 1175 K | 1475 K |
| --- | --- | --- | --- | --- | --- |
| 1 | 76.4, 12.347 | 160.8, 12.467 | 231.4, 12.622 | 301.5, 12.712 | 404.9, 12.894 |
| 2 | 79.2, 12.356 | 158.3, 12.484 | 230.7, 12.614 | 304.2, 12.752 | 411.3, 12.957 |
| 3 | 79.0, 12.341 | 155.2, 12.501 | 236.1, 12.606 | 308.3, 12.728 | 393.8, 12.906 |
| 4 | 77.5, 12.346 | 156.5, 12.468 | 238.6, 12.609 | 301.4, 12.713 | 392.9, 12.925 |
| 5 | 75.3, 12.353 | 151.2, 12.486 | 235.8, 12.628 | 303.4, 12.720 | 395.5, 12.888 |
| 6 | 75.4, 12.352 | 156.5, 12.486 | 238.4, 12.620 | 310.1, 12.760 | 384.8, 12.933 |
| 7 | 76.9, 12.349 | 155.6, 12.473 | 234.0, 12.588 | 320.3, 12.753 | 382.3, 12.904 |
| 8 | 77.7, 12.368 | 156.7, 12.493 | 237.8, 12.626 | 306.3, 12.718 | 397.3, 12.916 |
| 9 | 77.5, 12.348 | 151.7, 12.462 | 242.3, 12.629 | 308.4, 12.733 | 395.5, 12.910 |
| 10 | 77.0, 12.363 | 150.9, 12.458 | 231.4, 12.586 | 310.9, 12.754 | 391.0, 12.909 |

Straight lines were put through the runs at 300, 600, 900, 1175 and 1475 K. They take the two coldest runs, and further ones for as long as the framework stands, no element diffuses and the relaxed frame stays within 3 meV per atom of the coldest's (below). A line's slope is Σ (T − T̄) y / Σ (T − T̄)², where T is the temperature found and Σ (T − T̄)² = 857107 K². With y = ln V, the volume's expansion is 32.017/857107 = 37 ± 1 × 10⁻⁶/K. The same for a, b and c gives 12 ± 1, 12 ± 1 and 13 ± 1 × 10⁻⁶/K. With y the enthalpy in meV, the heat capacity is 230643/857107 = 0.2691 meV/K per atom, or 3.12 ± 0.03 k. The errors are from the blocks' errors, or from the points' scatter about the line where that is larger. These are means over that range with classical nuclei, and a classical harmonic crystal has exactly 3 k.

#### Whether it survives

The last frame of each run was relaxed at 0 K, cell and all. A crystal that only vibrated returns to its starting energy, one that gathered defects ends above it, and an end below it is a lower structure or distortion that this box can hold. The framework counts as standing if the order's mean over the atoms is over 0.2 and some element's is over 0.3.

| T (K) | O order | K order | Nb order | Ru order | Ta order | Mean order | Relaxed energy (meV/atom) | Relaxed V (Å³/atom) | Atoms off their sites |
| --- | --- | --- | --- | --- | --- | --- | --- | --- | --- |
| 300 | 0.97 | 0.98 | 0.99 | 0.99 | 0.99 | 0.97 | 0.0 | 12.240 | 0 |
| 600 | 0.94 | 0.96 | 0.98 | 0.99 | 0.98 | 0.95 | 0.1 | 12.232 | 0 |
| 900 | 0.91 | 0.93 | 0.97 | 0.98 | 0.98 | 0.93 | 0.0 | 12.235 | 0 |
| 1175 | 0.88 | 0.91 | 0.97 | 0.98 | 0.97 | 0.90 | 0.0 | 12.234 | 0 |
| 1475 | 0.85 | 0.90 | 0.96 | 0.97 | 0.96 | 0.88 | 0.0 | 12.237 | 0 |

The framework stood for 50 ps at 300, 600, 900, 1175 and 1475 K. Relaxed at 0 K, the last frame from 300, 600, 900, 1175 and 1475 K returned to the starting structure. No element's own diffusion was resolved while the framework stood.

#### Thermal motion

The atoms' paths were followed over the last 40 ps of each run.

The mean squared displacement of O, in Å²:

| Time (ps) | 300 K | 600 K | 900 K | 1175 K | 1475 K |
| --- | --- | --- | --- | --- | --- |
| 0.05 | 0.039 | 0.077 | 0.120 | 0.156 | 0.198 |
| 0.10 | 0.032 | 0.063 | 0.098 | 0.130 | 0.168 |
| 0.15 | 0.026 | 0.052 | 0.085 | 0.118 | 0.158 |
| 0.25 | 0.030 | 0.059 | 0.093 | 0.123 | 0.160 |
| 0.45 | 0.027 | 0.054 | 0.086 | 0.114 | 0.150 |
| 0.75 | 0.028 | 0.055 | 0.088 | 0.119 | 0.157 |
| 1.35 | 0.028 | 0.056 | 0.089 | 0.120 | 0.157 |
| 2.30 | 0.028 | 0.056 | 0.090 | 0.118 | 0.157 |
| 4.00 | 0.028 | 0.057 | 0.089 | 0.118 | 0.156 |
| 6.00 | 0.028 | 0.057 | 0.089 | 0.119 | 0.155 |
| 8.00 | 0.029 | 0.056 | 0.088 | 0.119 | 0.158 |
| 10.00 | 0.028 | 0.057 | 0.090 | 0.120 | 0.155 |
| 12.00 | 0.028 | 0.057 | 0.089 | 0.118 | 0.158 |
| 14.00 | 0.029 | 0.057 | 0.088 | 0.119 | 0.159 |
| 16.00 | 0.028 | 0.057 | 0.087 | 0.122 | 0.156 |

The mean squared displacement of K, in Å²:

| Time (ps) | 300 K | 600 K | 900 K | 1175 K | 1475 K |
| --- | --- | --- | --- | --- | --- |
| 0.05 | 0.037 | 0.073 | 0.111 | 0.142 | 0.174 |
| 0.10 | 0.065 | 0.126 | 0.191 | 0.248 | 0.309 |
| 0.15 | 0.032 | 0.064 | 0.100 | 0.137 | 0.181 |
| 0.25 | 0.045 | 0.086 | 0.133 | 0.171 | 0.212 |
| 0.45 | 0.041 | 0.079 | 0.121 | 0.154 | 0.192 |
| 0.75 | 0.035 | 0.068 | 0.108 | 0.143 | 0.182 |
| 1.35 | 0.037 | 0.073 | 0.113 | 0.150 | 0.185 |
| 2.30 | 0.037 | 0.072 | 0.112 | 0.143 | 0.186 |
| 4.00 | 0.038 | 0.072 | 0.109 | 0.146 | 0.187 |
| 6.00 | 0.037 | 0.073 | 0.113 | 0.147 | 0.187 |
| 8.00 | 0.036 | 0.072 | 0.110 | 0.147 | 0.184 |
| 10.00 | 0.036 | 0.071 | 0.110 | 0.148 | 0.186 |
| 12.00 | 0.036 | 0.073 | 0.113 | 0.148 | 0.188 |
| 14.00 | 0.037 | 0.076 | 0.109 | 0.142 | 0.181 |
| 16.00 | 0.036 | 0.072 | 0.109 | 0.145 | 0.187 |

The mean squared displacement of Nb, in Å²:

| Time (ps) | 300 K | 600 K | 900 K | 1175 K | 1475 K |
| --- | --- | --- | --- | --- | --- |
| 0.05 | 0.014 | 0.026 | 0.040 | 0.052 | 0.066 |
| 0.10 | 0.026 | 0.048 | 0.074 | 0.098 | 0.126 |
| 0.15 | 0.032 | 0.056 | 0.085 | 0.111 | 0.144 |
| 0.25 | 0.033 | 0.052 | 0.075 | 0.097 | 0.126 |
| 0.45 | 0.023 | 0.038 | 0.058 | 0.077 | 0.102 |
| 0.75 | 0.030 | 0.048 | 0.069 | 0.090 | 0.119 |
| 1.35 | 0.027 | 0.044 | 0.066 | 0.089 | 0.114 |
| 2.30 | 0.026 | 0.045 | 0.066 | 0.084 | 0.115 |
| 4.00 | 0.026 | 0.043 | 0.066 | 0.085 | 0.118 |
| 6.00 | 0.025 | 0.045 | 0.065 | 0.086 | 0.115 |
| 8.00 | 0.026 | 0.043 | 0.067 | 0.084 | 0.118 |
| 10.00 | 0.025 | 0.043 | 0.064 | 0.087 | 0.113 |
| 12.00 | 0.027 | 0.045 | 0.070 | 0.084 | 0.116 |
| 14.00 | 0.026 | 0.045 | 0.065 | 0.084 | 0.111 |
| 16.00 | 0.027 | 0.043 | 0.066 | 0.087 | 0.117 |

The mean squared displacement of Ru, in Å²:

| Time (ps) | 300 K | 600 K | 900 K | 1175 K | 1475 K |
| --- | --- | --- | --- | --- | --- |
| 0.05 | 0.011 | 0.022 | 0.034 | 0.045 | 0.058 |
| 0.10 | 0.017 | 0.034 | 0.054 | 0.075 | 0.101 |
| 0.15 | 0.017 | 0.033 | 0.052 | 0.074 | 0.102 |
| 0.25 | 0.018 | 0.031 | 0.046 | 0.062 | 0.082 |
| 0.45 | 0.012 | 0.023 | 0.037 | 0.052 | 0.072 |
| 0.75 | 0.016 | 0.029 | 0.043 | 0.061 | 0.084 |
| 1.35 | 0.015 | 0.027 | 0.043 | 0.060 | 0.080 |
| 2.30 | 0.014 | 0.028 | 0.043 | 0.057 | 0.082 |
| 4.00 | 0.015 | 0.026 | 0.042 | 0.058 | 0.080 |
| 6.00 | 0.015 | 0.027 | 0.042 | 0.059 | 0.078 |
| 8.00 | 0.014 | 0.027 | 0.043 | 0.058 | 0.079 |
| 10.00 | 0.014 | 0.027 | 0.041 | 0.057 | 0.078 |
| 12.00 | 0.015 | 0.027 | 0.044 | 0.055 | 0.081 |
| 14.00 | 0.015 | 0.026 | 0.042 | 0.059 | 0.075 |
| 16.00 | 0.014 | 0.027 | 0.043 | 0.053 | 0.077 |

The mean squared displacement of Ta, in Å²:

| Time (ps) | 300 K | 600 K | 900 K | 1175 K | 1475 K |
| --- | --- | --- | --- | --- | --- |
| 0.05 | 0.008 | 0.016 | 0.025 | 0.032 | 0.040 |
| 0.10 | 0.020 | 0.039 | 0.061 | 0.080 | 0.102 |
| 0.15 | 0.028 | 0.051 | 0.080 | 0.105 | 0.136 |
| 0.25 | 0.028 | 0.048 | 0.072 | 0.095 | 0.124 |
| 0.45 | 0.014 | 0.027 | 0.044 | 0.060 | 0.081 |
| 0.75 | 0.025 | 0.041 | 0.061 | 0.079 | 0.103 |
| 1.35 | 0.021 | 0.037 | 0.059 | 0.077 | 0.100 |
| 2.30 | 0.020 | 0.037 | 0.057 | 0.074 | 0.098 |
| 4.00 | 0.020 | 0.035 | 0.057 | 0.075 | 0.097 |
| 6.00 | 0.019 | 0.036 | 0.057 | 0.079 | 0.095 |
| 8.00 | 0.019 | 0.036 | 0.055 | 0.075 | 0.099 |
| 10.00 | 0.019 | 0.035 | 0.055 | 0.076 | 0.091 |
| 12.00 | 0.020 | 0.035 | 0.055 | 0.073 | 0.096 |
| 14.00 | 0.019 | 0.034 | 0.058 | 0.072 | 0.103 |
| 16.00 | 0.020 | 0.036 | 0.054 | 0.072 | 0.099 |

U is the variance of an atom's position along one direction, for the atoms that kept to one site, with their mean position over each picosecond within 1 Å of it, and B = 8π²U is the thermal factor that diffraction would measure. Their errors are from the scatter among copies of one site, and from how far the run was off its temperature, and are doubled, since the copies don't move independently. The counts and the furthest move compare an atom's mean position in the last picosecond with that in the first, so they leave out vibration and fast turning. D is a sixth of the slope of the mean squared displacement, between a tenth and four tenths of the run. It is resolved if it's over three times its error, from resampling the atoms, and ten atoms went beyond 2 Å, or if it's over twice its error and five went beyond 6 Å. The element then diffuses if two went beyond 6 Å, and otherwise D is an upper limit. Short of that, it changes place if any atom went beyond 2 Å, and strays if over a quarter of its atoms didn't keep to one site. Otherwise it vibrates, off its site if half its atoms ended over 0.5 Å from any.

| T (K) | Element | Atoms | Kept one site | Median from a site (Å) | U (Å²) | B (Å²) | Over 2 Å | Over 6 Å | Furthest (Å) | D (cm²/s) | Verdict |
| --- | --- | --- | --- | --- | --- | --- | --- | --- | --- | --- | --- |
| 300 | O | 288 | 288 | 0.02 | 0.0047 ± 0.0001 | 0.37 ± 0.01 | 0 | 0 | 0.0 | not resolved | vibrates |
| 300 | K | 96 | 96 | 0.01 | 0.0062 ± 0.0001 | 0.49 ± 0.01 | 0 | 0 | 0.0 | not resolved | vibrates |
| 300 | Nb | 32 | 32 | 0.06 | 0.0044 ± 0.0001 | 0.35 ± 0.01 | 0 | 0 | 0.1 | not resolved | vibrates |
| 300 | Ru | 32 | 32 | 0.02 | 0.0024 ± 0.0001 | 0.19 ± 0.01 | 0 | 0 | 0.1 | not resolved | vibrates |
| 300 | Ta | 32 | 32 | 0.03 | 0.0033 ± 0.0001 | 0.26 ± 0.01 | 0 | 0 | 0.1 | not resolved | vibrates |
| 600 | O | 288 | 288 | 0.02 | 0.0094 ± 0.0001 | 0.74 ± 0.01 | 0 | 0 | 0.0 | not resolved | vibrates |
| 600 | K | 96 | 96 | 0.02 | 0.0120 ± 0.0002 | 0.95 ± 0.01 | 0 | 0 | 0.0 | not resolved | vibrates |
| 600 | Nb | 32 | 32 | 0.06 | 0.0074 ± 0.0001 | 0.58 ± 0.01 | 0 | 0 | 0.0 | not resolved | vibrates |
| 600 | Ru | 32 | 32 | 0.03 | 0.0045 ± 0.0001 | 0.36 ± 0.01 | 0 | 0 | 0.0 | not resolved | vibrates |
| 600 | Ta | 32 | 32 | 0.03 | 0.0060 ± 0.0001 | 0.47 ± 0.01 | 0 | 0 | 0.1 | not resolved | vibrates |
| 900 | O | 288 | 288 | 0.03 | 0.0149 ± 0.0001 | 1.18 ± 0.01 | 0 | 0 | 0.1 | not resolved | vibrates |
| 900 | K | 96 | 96 | 0.02 | 0.0186 ± 0.0002 | 1.47 ± 0.02 | 0 | 0 | 0.1 | not resolved | vibrates |
| 900 | Nb | 32 | 32 | 0.07 | 0.0110 ± 0.0001 | 0.87 ± 0.01 | 0 | 0 | 0.0 | not resolved | vibrates |
| 900 | Ru | 32 | 32 | 0.03 | 0.0071 ± 0.0001 | 0.56 ± 0.01 | 0 | 0 | 0.0 | not resolved | vibrates |
| 900 | Ta | 32 | 32 | 0.03 | 0.0093 ± 0.0001 | 0.73 ± 0.01 | 0 | 0 | 0.0 | not resolved | vibrates |
| 1175 | O | 288 | 288 | 0.03 | 0.0199 ± 0.0004 | 1.57 ± 0.03 | 0 | 0 | 0.1 | not resolved | vibrates |
| 1175 | K | 96 | 96 | 0.03 | 0.0244 ± 0.0005 | 1.93 ± 0.04 | 0 | 0 | 0.1 | not resolved | vibrates |
| 1175 | Nb | 32 | 32 | 0.06 | 0.0145 ± 0.0003 | 1.14 ± 0.02 | 0 | 0 | 0.1 | not resolved | vibrates |
| 1175 | Ru | 32 | 32 | 0.04 | 0.0098 ± 0.0002 | 0.77 ± 0.02 | 0 | 0 | 0.1 | not resolved | vibrates |
| 1175 | Ta | 32 | 32 | 0.04 | 0.0124 ± 0.0003 | 0.98 ± 0.03 | 0 | 0 | 0.1 | not resolved | vibrates |
| 1475 | O | 288 | 288 | 0.03 | 0.0261 ± 0.0001 | 2.06 ± 0.01 | 0 | 0 | 0.1 | not resolved | vibrates |
| 1475 | K | 96 | 96 | 0.03 | 0.0310 ± 0.0003 | 2.44 ± 0.02 | 0 | 0 | 0.1 | not resolved | vibrates |
| 1475 | Nb | 32 | 32 | 0.06 | 0.0190 ± 0.0002 | 1.50 ± 0.02 | 0 | 0 | 0.1 | not resolved | vibrates |
| 1475 | Ru | 32 | 32 | 0.04 | 0.0133 ± 0.0001 | 1.05 ± 0.01 | 0 | 0 | 0.1 | not resolved | vibrates |
| 1475 | Ta | 32 | 32 | 0.05 | 0.0163 ± 0.0003 | 1.29 ± 0.02 | 0 | 0 | 0.1 | not resolved | vibrates |

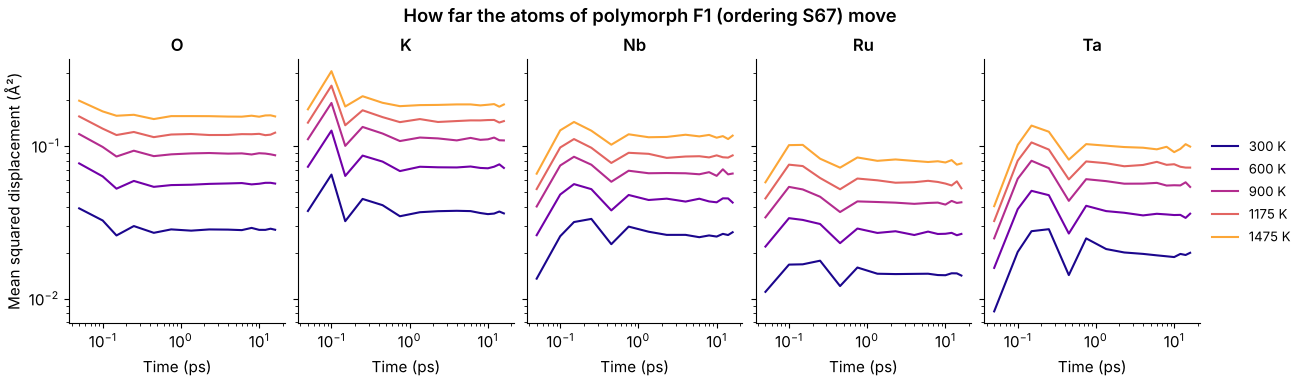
Each element's mean squared displacement against time in polymorph F1 (ordering S67), with no defects put in. A level line is bounded motion, such as vibration or a group's turning, and one that keeps rising is hopping, diffusion or the sliding of layers or chains.

#### Radial distributions

g(r) is the density of one element's atoms at a distance r from another's, over their mean density. It was gathered in the mean cell in steps of 0.05 Å, and is printed in steps of 0.1 Å from the first that isn't empty.

At 300 K:

| r (Å) | O–O | O–K | O–Nb | O–Ru | O–Ta | K–K | K–Nb | K–Ru | K–Ta | Nb–Nb | Nb–Ru | Nb–Ta | Ru–Ru | Ru–Ta | Ta–Ta |
| --- | --- | --- | --- | --- | --- | --- | --- | --- | --- | --- | --- | --- | --- | --- | --- |
| 1.75 | 0 | 0 | 0.05 | 0.04 | 0 | 0 | 0 | 0 | 0 | 0 | 0 | 0 | 0 | 0 | 0 |
| 1.85 | 0 | 0 | 3.65 | 5.27 | 2.48 | 0 | 0 | 0 | 0 | 0 | 0 | 0 | 0 | 0 | 0 |
| 1.95 | 0 | 0 | 11.10 | 14.68 | 12.43 | 0 | 0 | 0 | 0 | 0 | 0 | 0 | 0 | 0 | 0 |
| 2.05 | 0 | 0 | 7.59 | 5.50 | 8.51 | 0 | 0 | 0 | 0 | 0 | 0 | 0 | 0 | 0 | 0 |
| 2.15 | 0 | 0 | 2.22 | 0.26 | 1.41 | 0 | 0 | 0 | 0 | 0 | 0 | 0 | 0 | 0 | 0 |
| 2.25 | 0 | 0 | 0.24 | 0 | 0.05 | 0 | 0 | 0 | 0 | 0 | 0 | 0 | 0 | 0 | 0 |
| 2.35 | 0 | 0 | 0.02 | 0 | 0 | 0 | 0 | 0 | 0 | 0 | 0 | 0 | 0 | 0 | 0 |
| 2.45 | 0 | 0.03 | 0 | 0 | 0 | 0 | 0 | 0 | 0 | 0 | 0 | 0 | 0 | 0 | 0 |
| 2.55 | 0.10 | 0.71 | 0 | 0 | 0 | 0 | 0 | 0 | 0 | 0 | 0 | 0 | 0 | 0 | 0 |
| 2.65 | 1.80 | 4.10 | 0 | 0 | 0 | 0 | 0 | 0 | 0 | 0 | 0 | 0 | 0 | 0 | 0 |
| 2.75 | 7.05 | 8.90 | 0 | 0 | 0 | 0 | 0 | 0 | 0 | 0 | 0 | 0 | 0 | 0 | 0 |
| 2.85 | 6.33 | 7.71 | 0 | 0 | 0 | 0 | 0 | 0 | 0 | 0 | 0 | 0 | 0 | 0 | 0 |
| 2.95 | 1.41 | 3.10 | 0 | 0 | 0 | 0 | 0 | 0 | 0 | 0 | 0 | 0 | 0 | 0 | 0 |
| 3.05 | 0.08 | 0.59 | 0 | 0 | 0 | 0 | 0 | 0.01 | 0 | 0 | 0 | 0 | 0 | 0 | 0 |
| 3.15 | 0 | 0.06 | 0 | 0 | 0 | 0 | 0.25 | 0.25 | 0.16 | 0 | 0 | 0 | 0 | 0 | 0 |
| 3.25 | 0 | 0 | 0 | 0 | 0 | 0 | 2.92 | 2.99 | 2.38 | 0 | 0 | 0 | 0 | 0 | 0 |
| 3.35 | 0 | 0 | 0 | 0 | 0 | 0 | 10.98 | 11.63 | 10.38 | 0 | 0 | 0 | 0 | 0 | 0 |
| 3.45 | 0 | 0 | 0 | 0 | 0 | 0 | 12.71 | 13.16 | 13.53 | 0 | 0 | 0 | 0 | 0 | 0 |
| 3.55 | 0 | 0 | 0 | 0 | 0 | 0.01 | 5.73 | 4.94 | 6.01 | 0 | 0 | 0 | 0 | 0 | 0 |
| 3.65 | 0.05 | 0 | 0 | 0 | 0 | 0.18 | 0.91 | 0.68 | 0.93 | 0 | 0 | 0 | 0 | 0 | 0 |
| 3.75 | 0.35 | 0 | 0 | 0 | 0 | 1.34 | 0.06 | 0.04 | 0.06 | 0 | 0.10 | 0 | 0.48 | 0.07 | 0 |
| 3.85 | 1.41 | 0 | 0 | 0 | 0 | 4.58 | 0 | 0 | 0 | 0.54 | 5.87 | 1.17 | 5.05 | 4.18 | 1.40 |
| 3.95 | 2.61 | 0 | 0 | 0 | 0 | 6.73 | 0 | 0 | 0 | 5.50 | 17.65 | 11.85 | 4.00 | 12.17 | 12.81 |
| 4.05 | 1.47 | 0 | 0.01 | 0 | 0.01 | 4.43 | 0 | 0 | 0 | 3.07 | 4.60 | 5.47 | 0.20 | 2.52 | 4.38 |
| 4.15 | 0.34 | 0 | 0.29 | 0.14 | 0.18 | 1.40 | 0 | 0 | 0 | 0.19 | 0.17 | 0.16 | 0 | 0.04 | 0.13 |
| 4.25 | 0.05 | 0 | 2.22 | 1.73 | 1.87 | 0.19 | 0 | 0 | 0 | 0 | 0 | 0 | 0 | 0 | 0 |
| 4.35 | 0 | 0 | 6.46 | 6.66 | 6.32 | 0.02 | 0 | 0 | 0 | 0 | 0 | 0 | 0 | 0 | 0 |
| 4.45 | 0 | 0.01 | 7.27 | 8.11 | 7.73 | 0 | 0 | 0 | 0 | 0 | 0 | 0 | 0 | 0 | 0 |
| 4.55 | 0.11 | 0.13 | 3.25 | 3.10 | 3.44 | 0 | 0 | 0 | 0 | 0 | 0 | 0 | 0 | 0 | 0 |
| 4.65 | 0.88 | 1.20 | 0.62 | 0.37 | 0.53 | 0 | 0 | 0 | 0 | 0 | 0 | 0 | 0 | 0 | 0 |
| 4.75 | 2.98 | 4.48 | 0.04 | 0.02 | 0.03 | 0 | 0 | 0 | 0 | 0 | 0 | 0 | 0 | 0 | 0 |
| 4.85 | 4.14 | 6.44 | 0 | 0 | 0 | 0 | 0 | 0 | 0 | 0 | 0 | 0 | 0 | 0 | 0 |
| 4.95 | 2.42 | 3.63 | 0 | 0 | 0 | 0 | 0 | 0 | 0 | 0 | 0 | 0 | 0 | 0 | 0 |
| 5.05 | 0.60 | 0.81 | 0 | 0 | 0 | 0 | 0 | 0 | 0 | 0 | 0 | 0 | 0 | 0 | 0 |
| 5.15 | 0.06 | 0.08 | 0 | 0 | 0 | 0.01 | 0 | 0 | 0 | 0 | 0 | 0 | 0 | 0 | 0 |
| 5.25 | 0.01 | 0 | 0 | 0 | 0 | 0.09 | 0 | 0 | 0 | 0.02 | 0.01 | 0.01 | 0 | 0 | 0 |
| 5.35 | 0.15 | 0 | 0 | 0 | 0 | 0.75 | 0 | 0 | 0 | 0.47 | 0.20 | 0.46 | 0.07 | 0.17 | 0.09 |
| 5.45 | 0.97 | 0 | 0 | 0 | 0 | 3.18 | 0 | 0 | 0 | 3.17 | 2.16 | 3.82 | 1.87 | 2.25 | 1.76 |
| 5.55 | 2.33 | 0 | 0 | 0 | 0 | 6.31 | 0 | 0 | 0 | 7.64 | 6.32 | 8.66 | 8.42 | 8.27 | 5.55 |
| 5.65 | 2.05 | 0 | 0.14 | 0.08 | 0.10 | 5.61 | 0 | 0 | 0 | 5.89 | 5.24 | 7.21 | 8.83 | 7.43 | 5.25 |
| 5.75 | 0.68 | 0 | 1.21 | 1.00 | 1.05 | 2.36 | 0 | 0 | 0 | 1.61 | 1.30 | 2.15 | 1.88 | 1.79 | 1.41 |
| 5.85 | 0.10 | 0.01 | 4.11 | 4.34 | 4.12 | 0.53 | 0 | 0 | 0 | 0.14 | 0.12 | 0.17 | 0.08 | 0.11 | 0.06 |
| 5.95 | 0.04 | 0.12 | 5.28 | 5.76 | 5.60 | 0.04 | 0 | 0 | 0 | 0 | 0 | 0 | 0 | 0 | 0 |

At 600 K:

| r (Å) | O–O | O–K | O–Nb | O–Ru | O–Ta | K–K | K–Nb | K–Ru | K–Ta | Nb–Nb | Nb–Ru | Nb–Ta | Ru–Ru | Ru–Ta | Ta–Ta |
| --- | --- | --- | --- | --- | --- | --- | --- | --- | --- | --- | --- | --- | --- | --- | --- |
| 1.75 | 0 | 0 | 0.30 | 0.40 | 0.08 | 0 | 0 | 0 | 0 | 0 | 0 | 0 | 0 | 0 | 0 |
| 1.85 | 0 | 0 | 5.00 | 5.89 | 3.98 | 0 | 0 | 0 | 0 | 0 | 0 | 0 | 0 | 0 | 0 |
| 1.95 | 0 | 0 | 8.98 | 11.69 | 10.28 | 0 | 0 | 0 | 0 | 0 | 0 | 0 | 0 | 0 | 0 |
| 2.05 | 0 | 0 | 6.64 | 6.31 | 7.58 | 0 | 0 | 0 | 0 | 0 | 0 | 0 | 0 | 0 | 0 |
| 2.15 | 0 | 0 | 3.04 | 1.37 | 2.53 | 0 | 0 | 0 | 0 | 0 | 0 | 0 | 0 | 0 | 0 |
| 2.25 | 0 | 0 | 0.89 | 0.11 | 0.50 | 0 | 0 | 0 | 0 | 0 | 0 | 0 | 0 | 0 | 0 |
| 2.35 | 0 | 0.03 | 0.11 | 0.01 | 0.05 | 0 | 0 | 0 | 0 | 0 | 0 | 0 | 0 | 0 | 0 |
| 2.45 | 0.03 | 0.32 | 0.01 | 0 | 0 | 0 | 0 | 0 | 0 | 0 | 0 | 0 | 0 | 0 | 0 |
| 2.55 | 0.41 | 1.69 | 0 | 0 | 0 | 0 | 0 | 0 | 0 | 0 | 0 | 0 | 0 | 0 | 0 |
| 2.65 | 2.36 | 4.46 | 0 | 0 | 0 | 0 | 0 | 0 | 0 | 0 | 0 | 0 | 0 | 0 | 0 |
| 2.75 | 5.50 | 6.74 | 0 | 0 | 0 | 0 | 0 | 0 | 0 | 0 | 0 | 0 | 0 | 0 | 0 |
| 2.85 | 5.51 | 6.16 | 0 | 0 | 0 | 0 | 0 | 0 | 0 | 0 | 0 | 0 | 0 | 0 | 0 |
| 2.95 | 2.42 | 3.82 | 0 | 0 | 0 | 0 | 0 | 0 | 0 | 0 | 0 | 0 | 0 | 0 | 0 |
| 3.05 | 0.54 | 1.57 | 0 | 0 | 0 | 0 | 0.07 | 0.10 | 0.04 | 0 | 0 | 0 | 0 | 0 | 0 |
| 3.15 | 0.06 | 0.42 | 0 | 0 | 0 | 0 | 0.93 | 1.00 | 0.71 | 0 | 0 | 0 | 0 | 0 | 0 |
| 3.25 | 0.01 | 0.09 | 0 | 0 | 0 | 0 | 3.89 | 4.24 | 3.47 | 0 | 0 | 0 | 0 | 0 | 0 |
| 3.35 | 0 | 0.01 | 0 | 0 | 0 | 0 | 8.92 | 9.02 | 8.71 | 0 | 0 | 0 | 0 | 0 | 0 |
| 3.45 | 0.01 | 0 | 0 | 0 | 0 | 0.01 | 10.13 | 10.74 | 10.38 | 0 | 0 | 0 | 0 | 0 | 0 |
| 3.55 | 0.04 | 0 | 0 | 0 | 0 | 0.13 | 6.72 | 6.23 | 6.97 | 0 | 0 | 0 | 0 | 0 | 0 |
| 3.65 | 0.15 | 0 | 0 | 0 | 0 | 0.66 | 2.40 | 2.10 | 2.63 | 0 | 0.01 | 0 | 0 | 0 | 0 |
| 3.75 | 0.49 | 0 | 0 | 0 | 0 | 1.97 | 0.56 | 0.39 | 0.57 | 0.05 | 0.47 | 0.07 | 0.72 | 0.26 | 0.09 |
| 3.85 | 1.26 | 0 | 0 | 0 | 0 | 3.86 | 0.07 | 0.03 | 0.05 | 0.74 | 6.00 | 2.33 | 3.89 | 3.99 | 2.67 |
| 3.95 | 1.98 | 0 | 0.01 | 0.01 | 0 | 4.83 | 0 | 0 | 0.01 | 4.25 | 13.43 | 8.45 | 3.93 | 9.70 | 9.29 |
| 4.05 | 1.49 | 0 | 0.11 | 0.06 | 0.08 | 4.08 | 0 | 0 | 0 | 3.43 | 7.18 | 6.60 | 1.12 | 4.43 | 6.10 |
| 4.15 | 0.64 | 0 | 0.73 | 0.47 | 0.54 | 2.33 | 0 | 0 | 0 | 0.82 | 1.29 | 1.21 | 0.08 | 0.61 | 0.69 |
| 4.25 | 0.21 | 0 | 2.60 | 2.24 | 2.34 | 0.84 | 0 | 0 | 0 | 0.04 | 0.07 | 0.07 | 0 | 0.05 | 0.01 |
| 4.35 | 0.06 | 0.01 | 5.08 | 5.28 | 5.18 | 0.20 | 0 | 0 | 0 | 0 | 0.01 | 0 | 0 | 0 | 0 |
| 4.45 | 0.08 | 0.06 | 5.79 | 6.53 | 6.08 | 0.04 | 0 | 0 | 0 | 0 | 0 | 0 | 0 | 0 | 0 |
| 4.55 | 0.35 | 0.42 | 3.91 | 4.07 | 4.03 | 0.01 | 0 | 0 | 0 | 0 | 0 | 0 | 0 | 0 | 0 |
| 4.65 | 1.18 | 1.67 | 1.57 | 1.33 | 1.57 | 0 | 0 | 0 | 0 | 0 | 0 | 0 | 0 | 0 | 0 |
| 4.75 | 2.40 | 3.68 | 0.37 | 0.22 | 0.33 | 0 | 0 | 0 | 0 | 0 | 0 | 0 | 0 | 0 | 0 |
| 4.85 | 3.08 | 4.82 | 0.05 | 0.02 | 0.05 | 0 | 0 | 0 | 0 | 0 | 0 | 0 | 0 | 0 | 0 |
| 4.95 | 2.44 | 3.78 | 0 | 0 | 0 | 0 | 0 | 0 | 0 | 0 | 0 | 0 | 0 | 0 | 0 |
| 5.05 | 1.23 | 1.80 | 0 | 0 | 0 | 0.01 | 0 | 0 | 0 | 0 | 0 | 0 | 0 | 0 | 0 |
| 5.15 | 0.40 | 0.51 | 0 | 0 | 0 | 0.06 | 0 | 0 | 0 | 0.01 | 0 | 0.01 | 0 | 0 | 0 |
| 5.25 | 0.14 | 0.09 | 0 | 0 | 0 | 0.36 | 0 | 0 | 0 | 0.07 | 0.03 | 0.11 | 0.01 | 0.01 | 0.02 |
| 5.35 | 0.32 | 0.01 | 0 | 0 | 0 | 1.25 | 0 | 0 | 0 | 0.84 | 0.38 | 0.82 | 0.21 | 0.42 | 0.36 |
| 5.45 | 0.95 | 0 | 0 | 0 | 0.01 | 2.98 | 0 | 0 | 0 | 3.26 | 2.14 | 3.70 | 2.08 | 2.52 | 1.82 |
| 5.55 | 1.71 | 0 | 0.05 | 0.03 | 0.04 | 4.60 | 0 | 0 | 0 | 5.58 | 5.01 | 6.68 | 6.62 | 6.22 | 4.38 |
| 5.65 | 1.77 | 0 | 0.36 | 0.24 | 0.32 | 4.61 | 0 | 0 | 0 | 5.39 | 4.83 | 6.67 | 8.03 | 6.89 | 4.47 |
| 5.75 | 1.05 | 0.01 | 1.43 | 1.25 | 1.33 | 3.16 | 0 | 0 | 0 | 3.09 | 2.42 | 3.55 | 3.78 | 3.34 | 2.40 |
| 5.85 | 0.37 | 0.07 | 3.29 | 3.44 | 3.22 | 1.41 | 0 | 0 | 0 | 0.64 | 0.52 | 0.87 | 0.46 | 0.66 | 0.66 |
| 5.95 | 0.19 | 0.34 | 4.13 | 4.65 | 4.38 | 0.42 | 0 | 0 | 0 | 0.13 | 0.07 | 0.13 | 0.03 | 0.04 | 0.06 |

At 900 K:

| r (Å) | O–O | O–K | O–Nb | O–Ru | O–Ta | K–K | K–Nb | K–Ru | K–Ta | Nb–Nb | Nb–Ru | Nb–Ta | Ru–Ru | Ru–Ta | Ta–Ta |
| --- | --- | --- | --- | --- | --- | --- | --- | --- | --- | --- | --- | --- | --- | --- | --- |
| 1.65 | 0 | 0 | 0.01 | 0.01 | 0 | 0 | 0 | 0 | 0 | 0 | 0 | 0 | 0 | 0 | 0 |
| 1.75 | 0 | 0 | 0.65 | 0.93 | 0.33 | 0 | 0 | 0 | 0 | 0 | 0 | 0 | 0 | 0 | 0 |
| 1.85 | 0 | 0 | 5.43 | 6.22 | 4.49 | 0 | 0 | 0 | 0 | 0 | 0 | 0 | 0 | 0 | 0 |
| 1.95 | 0 | 0 | 7.84 | 9.49 | 8.94 | 0 | 0 | 0 | 0 | 0 | 0 | 0 | 0 | 0 | 0 |
| 2.05 | 0 | 0 | 5.96 | 6.45 | 6.95 | 0 | 0 | 0 | 0 | 0 | 0 | 0 | 0 | 0 | 0 |
| 2.15 | 0 | 0 | 3.29 | 2.16 | 3.14 | 0 | 0 | 0 | 0 | 0 | 0 | 0 | 0 | 0 | 0 |
| 2.25 | 0 | 0.01 | 1.32 | 0.52 | 0.99 | 0 | 0 | 0 | 0 | 0 | 0 | 0 | 0 | 0 | 0 |
| 2.35 | 0 | 0.13 | 0.41 | 0.06 | 0.21 | 0 | 0 | 0 | 0 | 0 | 0 | 0 | 0 | 0 | 0 |
| 2.45 | 0.11 | 0.80 | 0.11 | 0 | 0.02 | 0 | 0 | 0 | 0 | 0 | 0 | 0 | 0 | 0 | 0 |
| 2.55 | 0.72 | 2.29 | 0.01 | 0 | 0 | 0 | 0 | 0 | 0 | 0 | 0 | 0 | 0 | 0 | 0 |
| 2.65 | 2.47 | 4.28 | 0 | 0 | 0 | 0 | 0 | 0 | 0 | 0 | 0 | 0 | 0 | 0 | 0 |
| 2.75 | 4.60 | 5.52 | 0 | 0 | 0 | 0 | 0 | 0 | 0 | 0 | 0 | 0 | 0 | 0 | 0 |
| 2.85 | 4.80 | 5.12 | 0 | 0 | 0 | 0 | 0 | 0 | 0 | 0 | 0 | 0 | 0 | 0 | 0 |
| 2.95 | 2.82 | 3.82 | 0 | 0 | 0 | 0 | 0.02 | 0.02 | 0.03 | 0 | 0 | 0 | 0 | 0 | 0 |
| 3.05 | 1.05 | 2.14 | 0 | 0 | 0 | 0 | 0.28 | 0.30 | 0.22 | 0 | 0 | 0 | 0 | 0 | 0 |
| 3.15 | 0.25 | 0.91 | 0 | 0 | 0 | 0 | 1.48 | 1.53 | 1.23 | 0 | 0 | 0 | 0 | 0 | 0 |
| 3.25 | 0.05 | 0.32 | 0 | 0 | 0 | 0 | 4.29 | 4.62 | 3.89 | 0 | 0 | 0 | 0 | 0 | 0 |
| 3.35 | 0.01 | 0.10 | 0 | 0 | 0 | 0.02 | 7.55 | 7.83 | 7.53 | 0 | 0 | 0 | 0 | 0 | 0 |
| 3.45 | 0.03 | 0.02 | 0 | 0 | 0 | 0.07 | 8.44 | 8.71 | 8.75 | 0 | 0 | 0 | 0 | 0 | 0 |
| 3.55 | 0.08 | 0 | 0 | 0 | 0 | 0.36 | 6.50 | 6.47 | 6.73 | 0 | 0 | 0 | 0 | 0 | 0 |
| 3.65 | 0.24 | 0 | 0 | 0 | 0 | 0.96 | 3.48 | 3.14 | 3.58 | 0 | 0.06 | 0 | 0.03 | 0.01 | 0 |
| 3.75 | 0.55 | 0 | 0 | 0 | 0 | 2.11 | 1.31 | 1.11 | 1.31 | 0.12 | 1.04 | 0.23 | 0.73 | 0.56 | 0.20 |
| 3.85 | 1.12 | 0 | 0 | 0 | 0 | 3.18 | 0.37 | 0.21 | 0.36 | 0.91 | 5.82 | 2.58 | 2.97 | 3.98 | 2.87 |
| 3.95 | 1.56 | 0 | 0.05 | 0.03 | 0.03 | 3.95 | 0.08 | 0.06 | 0.05 | 3.43 | 10.83 | 6.80 | 3.59 | 7.39 | 7.04 |
| 4.05 | 1.40 | 0 | 0.30 | 0.17 | 0.22 | 3.64 | 0.01 | 0.01 | 0.01 | 3.56 | 7.80 | 6.45 | 1.98 | 5.45 | 6.80 |
| 4.15 | 0.80 | 0 | 1.05 | 0.79 | 0.86 | 2.58 | 0 | 0 | 0 | 1.11 | 2.37 | 2.37 | 0.41 | 1.42 | 1.76 |
| 4.25 | 0.37 | 0 | 2.57 | 2.37 | 2.41 | 1.39 | 0 | 0 | 0 | 0.20 | 0.59 | 0.35 | 0.03 | 0.26 | 0.22 |
| 4.35 | 0.17 | 0.03 | 4.22 | 4.36 | 4.21 | 0.53 | 0 | 0 | 0 | 0.04 | 0.08 | 0.03 | 0 | 0.01 | 0.02 |
| 4.45 | 0.21 | 0.19 | 4.89 | 5.34 | 5.16 | 0.19 | 0 | 0 | 0 | 0 | 0.01 | 0 | 0 | 0 | 0 |
| 4.55 | 0.54 | 0.69 | 3.90 | 4.24 | 4.06 | 0.04 | 0 | 0 | 0 | 0 | 0 | 0 | 0 | 0 | 0 |
| 4.65 | 1.22 | 1.74 | 2.17 | 2.10 | 2.26 | 0.01 | 0 | 0 | 0 | 0 | 0 | 0 | 0 | 0 | 0 |
| 4.75 | 2.02 | 3.12 | 0.86 | 0.71 | 0.80 | 0 | 0 | 0 | 0 | 0 | 0 | 0 | 0 | 0 | 0 |
| 4.85 | 2.47 | 3.91 | 0.25 | 0.16 | 0.22 | 0 | 0 | 0 | 0 | 0 | 0 | 0 | 0 | 0 | 0 |
| 4.95 | 2.24 | 3.47 | 0.06 | 0.02 | 0.03 | 0 | 0 | 0 | 0 | 0 | 0 | 0 | 0 | 0 | 0 |
| 5.05 | 1.49 | 2.23 | 0 | 0 | 0 | 0.05 | 0 | 0 | 0 | 0 | 0 | 0 | 0 | 0 | 0 |
| 5.15 | 0.77 | 1.04 | 0 | 0 | 0 | 0.21 | 0 | 0 | 0 | 0.04 | 0 | 0.01 | 0.01 | 0.01 | 0 |
| 5.25 | 0.39 | 0.36 | 0 | 0 | 0 | 0.60 | 0 | 0 | 0 | 0.32 | 0.09 | 0.20 | 0.09 | 0.07 | 0.08 |
| 5.35 | 0.45 | 0.09 | 0.01 | 0 | 0 | 1.47 | 0 | 0 | 0 | 1.16 | 0.52 | 1.02 | 0.50 | 0.58 | 0.52 |
| 5.45 | 0.90 | 0.02 | 0.02 | 0.01 | 0.01 | 2.69 | 0 | 0 | 0 | 2.57 | 2.02 | 3.11 | 2.07 | 2.35 | 1.62 |
| 5.55 | 1.39 | 0 | 0.14 | 0.09 | 0.10 | 3.65 | 0 | 0 | 0 | 4.82 | 3.95 | 5.61 | 5.46 | 5.16 | 3.72 |
| 5.65 | 1.52 | 0.01 | 0.52 | 0.41 | 0.46 | 3.81 | 0 | 0 | 0 | 4.81 | 4.50 | 6.34 | 6.83 | 6.07 | 4.08 |
| 5.75 | 1.11 | 0.05 | 1.45 | 1.34 | 1.35 | 3.15 | 0 | 0 | 0 | 3.43 | 2.94 | 4.04 | 4.72 | 4.08 | 2.93 |
| 5.85 | 0.64 | 0.17 | 2.74 | 2.81 | 2.76 | 1.97 | 0 | 0 | 0 | 1.36 | 1.16 | 1.76 | 1.42 | 1.51 | 0.99 |
| 5.95 | 0.42 | 0.47 | 3.38 | 3.73 | 3.57 | 0.95 | 0 | 0 | 0.01 | 0.45 | 0.25 | 0.46 | 0.20 | 0.31 | 0.27 |

At 1175 K:

| r (Å) | O–O | O–K | O–Nb | O–Ru | O–Ta | K–K | K–Nb | K–Ru | K–Ta | Nb–Nb | Nb–Ru | Nb–Ta | Ru–Ru | Ru–Ta | Ta–Ta |
| --- | --- | --- | --- | --- | --- | --- | --- | --- | --- | --- | --- | --- | --- | --- | --- |
| 1.65 | 0 | 0 | 0.01 | 0.02 | 0.01 | 0 | 0 | 0 | 0 | 0 | 0 | 0 | 0 | 0 | 0 |
| 1.75 | 0 | 0 | 1.31 | 1.39 | 0.72 | 0 | 0 | 0 | 0 | 0 | 0 | 0 | 0 | 0 | 0 |
| 1.85 | 0 | 0 | 5.48 | 6.04 | 4.97 | 0 | 0 | 0 | 0 | 0 | 0 | 0 | 0 | 0 | 0 |
| 1.95 | 0 | 0 | 7.12 | 8.21 | 7.90 | 0 | 0 | 0 | 0 | 0 | 0 | 0 | 0 | 0 | 0 |
| 2.05 | 0 | 0 | 5.41 | 6.30 | 6.25 | 0 | 0 | 0 | 0 | 0 | 0 | 0 | 0 | 0 | 0 |
| 2.15 | 0 | 0 | 3.29 | 2.74 | 3.36 | 0 | 0 | 0 | 0 | 0 | 0 | 0 | 0 | 0 | 0 |
| 2.25 | 0 | 0.04 | 1.62 | 0.88 | 1.41 | 0 | 0 | 0 | 0 | 0 | 0 | 0 | 0 | 0 | 0 |
| 2.35 | 0.03 | 0.28 | 0.70 | 0.22 | 0.43 | 0 | 0 | 0 | 0 | 0 | 0 | 0 | 0 | 0 | 0 |
| 2.45 | 0.21 | 1.06 | 0.19 | 0.04 | 0.12 | 0 | 0 | 0 | 0 | 0 | 0 | 0 | 0 | 0 | 0 |
| 2.55 | 0.91 | 2.47 | 0.05 | 0.01 | 0.02 | 0 | 0 | 0 | 0 | 0 | 0 | 0 | 0 | 0 | 0 |
| 2.65 | 2.47 | 4.11 | 0.01 | 0 | 0 | 0 | 0 | 0 | 0 | 0 | 0 | 0 | 0 | 0 | 0 |
| 2.75 | 4.09 | 4.90 | 0 | 0 | 0 | 0 | 0 | 0 | 0 | 0 | 0 | 0 | 0 | 0 | 0 |
| 2.85 | 4.28 | 4.69 | 0 | 0 | 0 | 0 | 0.01 | 0 | 0 | 0 | 0 | 0 | 0 | 0 | 0 |
| 2.95 | 2.91 | 3.60 | 0 | 0 | 0 | 0 | 0.06 | 0.11 | 0.04 | 0 | 0 | 0 | 0 | 0 | 0 |
| 3.05 | 1.41 | 2.31 | 0 | 0 | 0 | 0 | 0.44 | 0.58 | 0.35 | 0 | 0 | 0 | 0 | 0 | 0 |
| 3.15 | 0.47 | 1.27 | 0 | 0 | 0 | 0 | 1.77 | 1.97 | 1.47 | 0 | 0 | 0 | 0 | 0 | 0 |
| 3.25 | 0.14 | 0.55 | 0 | 0 | 0 | 0.01 | 4.34 | 4.31 | 4.04 | 0 | 0 | 0 | 0 | 0 | 0 |
| 3.35 | 0.04 | 0.20 | 0 | 0 | 0 | 0.04 | 6.67 | 7.11 | 6.70 | 0 | 0 | 0 | 0 | 0 | 0 |
| 3.45 | 0.05 | 0.07 | 0 | 0 | 0 | 0.17 | 7.48 | 8.08 | 7.85 | 0 | 0 | 0 | 0 | 0 | 0 |
| 3.55 | 0.12 | 0.01 | 0 | 0 | 0 | 0.46 | 6.41 | 6.11 | 6.48 | 0 | 0.01 | 0 | 0.01 | 0 | 0 |
| 3.65 | 0.26 | 0 | 0 | 0 | 0 | 1.11 | 3.93 | 3.51 | 4.11 | 0 | 0.11 | 0.02 | 0.09 | 0.06 | 0.04 |
| 3.75 | 0.56 | 0 | 0 | 0 | 0 | 2.07 | 1.88 | 1.68 | 1.89 | 0.08 | 1.33 | 0.37 | 0.90 | 0.70 | 0.35 |
| 3.85 | 1.00 | 0 | 0.03 | 0.01 | 0.02 | 2.90 | 0.68 | 0.52 | 0.62 | 1.15 | 5.22 | 2.55 | 2.28 | 3.51 | 2.59 |
| 3.95 | 1.41 | 0 | 0.12 | 0.07 | 0.09 | 3.41 | 0.21 | 0.17 | 0.19 | 2.82 | 9.54 | 6.30 | 3.32 | 6.63 | 6.91 |
| 4.05 | 1.27 | 0 | 0.42 | 0.27 | 0.34 | 3.38 | 0.03 | 0.03 | 0.03 | 2.98 | 7.87 | 6.28 | 1.94 | 5.37 | 5.95 |
| 4.15 | 0.89 | 0 | 1.14 | 0.95 | 1.08 | 2.59 | 0.01 | 0.01 | 0.01 | 1.79 | 3.37 | 2.58 | 1.01 | 2.15 | 2.46 |
| 4.25 | 0.47 | 0.02 | 2.44 | 2.27 | 2.29 | 1.64 | 0 | 0 | 0 | 0.46 | 0.97 | 0.73 | 0.17 | 0.58 | 0.54 |
| 4.35 | 0.28 | 0.08 | 3.72 | 3.90 | 3.76 | 0.81 | 0 | 0 | 0 | 0.07 | 0.21 | 0.09 | 0.02 | 0.11 | 0.13 |
| 4.45 | 0.31 | 0.27 | 4.35 | 4.76 | 4.50 | 0.35 | 0 | 0 | 0 | 0.02 | 0.03 | 0 | 0 | 0 | 0 |
| 4.55 | 0.64 | 0.78 | 3.74 | 4.07 | 3.93 | 0.12 | 0 | 0 | 0 | 0 | 0.02 | 0 | 0 | 0 | 0 |
| 4.65 | 1.19 | 1.71 | 2.52 | 2.50 | 2.51 | 0.03 | 0 | 0 | 0 | 0 | 0 | 0 | 0 | 0 | 0 |
| 4.75 | 1.80 | 2.78 | 1.25 | 1.13 | 1.23 | 0.01 | 0 | 0 | 0 | 0 | 0 | 0 | 0 | 0 | 0 |
| 4.85 | 2.17 | 3.45 | 0.47 | 0.35 | 0.46 | 0.01 | 0 | 0 | 0 | 0 | 0 | 0 | 0 | 0 | 0 |
| 4.95 | 2.07 | 3.26 | 0.15 | 0.08 | 0.12 | 0.02 | 0 | 0 | 0 | 0 | 0 | 0 | 0 | 0 | 0 |
| 5.05 | 1.57 | 2.38 | 0.03 | 0.02 | 0.02 | 0.09 | 0 | 0 | 0 | 0 | 0 | 0 | 0 | 0 | 0 |
| 5.15 | 0.99 | 1.37 | 0.01 | 0 | 0 | 0.27 | 0 | 0 | 0 | 0.05 | 0.04 | 0.04 | 0.02 | 0.02 | 0.02 |
| 5.25 | 0.60 | 0.59 | 0 | 0 | 0 | 0.73 | 0 | 0 | 0 | 0.41 | 0.15 | 0.32 | 0.05 | 0.15 | 0.13 |
| 5.35 | 0.58 | 0.21 | 0.01 | 0.01 | 0.01 | 1.45 | 0 | 0 | 0 | 1.09 | 0.54 | 1.28 | 0.65 | 0.85 | 0.46 |
| 5.45 | 0.86 | 0.06 | 0.05 | 0.02 | 0.04 | 2.39 | 0 | 0 | 0 | 2.50 | 1.79 | 2.90 | 2.14 | 2.31 | 1.63 |
| 5.55 | 1.21 | 0.02 | 0.18 | 0.12 | 0.17 | 3.23 | 0 | 0 | 0 | 4.14 | 3.23 | 4.75 | 5.00 | 4.31 | 3.01 |
| 5.65 | 1.33 | 0.03 | 0.58 | 0.52 | 0.55 | 3.51 | 0 | 0 | 0 | 4.41 | 3.94 | 5.51 | 6.06 | 5.39 | 3.66 |
| 5.75 | 1.14 | 0.07 | 1.40 | 1.27 | 1.34 | 2.99 | 0 | 0 | 0 | 3.65 | 3.25 | 4.40 | 4.64 | 4.16 | 3.01 |
| 5.85 | 0.79 | 0.22 | 2.43 | 2.48 | 2.41 | 2.23 | 0 | 0 | 0 | 1.92 | 1.80 | 2.39 | 2.16 | 2.19 | 1.65 |
| 5.95 | 0.57 | 0.51 | 3.00 | 3.26 | 3.07 | 1.23 | 0.02 | 0 | 0.01 | 0.71 | 0.60 | 0.86 | 0.59 | 0.70 | 0.52 |

At 1475 K:

| r (Å) | O–O | O–K | O–Nb | O–Ru | O–Ta | K–K | K–Nb | K–Ru | K–Ta | Nb–Nb | Nb–Ru | Nb–Ta | Ru–Ru | Ru–Ta | Ta–Ta |
| --- | --- | --- | --- | --- | --- | --- | --- | --- | --- | --- | --- | --- | --- | --- | --- |
| 1.65 | 0 | 0 | 0.06 | 0.09 | 0.02 | 0 | 0 | 0 | 0 | 0 | 0 | 0 | 0 | 0 | 0 |
| 1.75 | 0 | 0 | 1.56 | 1.98 | 1.04 | 0 | 0 | 0 | 0 | 0 | 0 | 0 | 0 | 0 | 0 |
| 1.85 | 0 | 0 | 5.71 | 5.81 | 5.11 | 0 | 0 | 0 | 0 | 0 | 0 | 0 | 0 | 0 | 0 |
| 1.95 | 0 | 0 | 6.56 | 7.38 | 7.36 | 0 | 0 | 0 | 0 | 0 | 0 | 0 | 0 | 0 | 0 |
| 2.05 | 0 | 0 | 4.81 | 5.66 | 5.57 | 0 | 0 | 0 | 0 | 0 | 0 | 0 | 0 | 0 | 0 |
| 2.15 | 0 | 0.01 | 3.21 | 3.05 | 3.48 | 0 | 0 | 0 | 0 | 0 | 0 | 0 | 0 | 0 | 0 |
| 2.25 | 0.01 | 0.10 | 1.84 | 1.37 | 1.74 | 0 | 0 | 0 | 0 | 0 | 0 | 0 | 0 | 0 | 0 |
| 2.35 | 0.06 | 0.43 | 0.87 | 0.44 | 0.70 | 0 | 0 | 0 | 0 | 0 | 0 | 0 | 0 | 0 | 0 |
| 2.45 | 0.30 | 1.27 | 0.42 | 0.15 | 0.23 | 0 | 0 | 0 | 0 | 0 | 0 | 0 | 0 | 0 | 0 |
| 2.55 | 1.03 | 2.52 | 0.17 | 0.04 | 0.06 | 0 | 0 | 0 | 0 | 0 | 0 | 0 | 0 | 0 | 0 |
| 2.65 | 2.31 | 3.84 | 0.05 | 0.01 | 0.02 | 0 | 0 | 0 | 0 | 0 | 0 | 0 | 0 | 0 | 0 |
| 2.75 | 3.62 | 4.38 | 0.01 | 0 | 0 | 0 | 0 | 0 | 0 | 0 | 0 | 0 | 0 | 0 | 0 |
| 2.85 | 3.93 | 4.29 | 0 | 0 | 0 | 0 | 0.02 | 0.04 | 0.02 | 0 | 0 | 0 | 0 | 0 | 0 |
| 2.95 | 2.98 | 3.53 | 0 | 0 | 0 | 0 | 0.18 | 0.12 | 0.07 | 0 | 0 | 0 | 0 | 0 | 0 |
| 3.05 | 1.68 | 2.45 | 0 | 0 | 0 | 0 | 0.60 | 0.76 | 0.52 | 0 | 0 | 0 | 0 | 0 | 0 |
| 3.15 | 0.72 | 1.53 | 0 | 0 | 0 | 0 | 1.85 | 2.08 | 1.75 | 0 | 0 | 0 | 0 | 0 | 0 |
| 3.25 | 0.27 | 0.78 | 0 | 0 | 0 | 0.02 | 4.23 | 4.39 | 3.57 | 0 | 0 | 0 | 0 | 0 | 0 |
| 3.35 | 0.11 | 0.37 | 0 | 0 | 0 | 0.09 | 6.11 | 6.32 | 6.05 | 0 | 0 | 0 | 0 | 0 | 0 |
| 3.45 | 0.09 | 0.14 | 0 | 0 | 0 | 0.26 | 6.81 | 6.87 | 7.06 | 0 | 0 | 0 | 0.02 | 0 | 0 |
| 3.55 | 0.15 | 0.05 | 0 | 0 | 0 | 0.58 | 6.14 | 6.01 | 6.39 | 0 | 0 | 0.01 | 0 | 0 | 0.02 |
| 3.65 | 0.30 | 0.01 | 0 | 0 | 0 | 1.14 | 4.21 | 4.12 | 4.49 | 0.03 | 0.24 | 0.09 | 0.17 | 0.09 | 0.06 |
| 3.75 | 0.55 | 0 | 0.01 | 0 | 0.01 | 1.85 | 2.29 | 2.21 | 2.46 | 0.25 | 1.36 | 0.55 | 0.97 | 0.84 | 0.49 |
| 3.85 | 0.91 | 0 | 0.05 | 0.02 | 0.03 | 2.67 | 1.10 | 0.92 | 1.03 | 1.14 | 4.75 | 2.44 | 1.96 | 3.24 | 2.73 |
| 3.95 | 1.19 | 0 | 0.17 | 0.12 | 0.15 | 3.06 | 0.41 | 0.34 | 0.37 | 2.33 | 8.14 | 5.12 | 2.68 | 5.74 | 6.02 |
| 4.05 | 1.20 | 0 | 0.50 | 0.38 | 0.43 | 3.16 | 0.12 | 0.11 | 0.11 | 2.85 | 7.27 | 5.72 | 2.26 | 5.06 | 5.57 |
| 4.15 | 0.94 | 0.01 | 1.25 | 0.99 | 1.10 | 2.54 | 0.04 | 0.02 | 0.04 | 1.85 | 4.36 | 3.54 | 1.10 | 2.95 | 3.09 |
| 4.25 | 0.58 | 0.03 | 2.23 | 2.16 | 2.19 | 1.81 | 0.01 | 0 | 0.01 | 0.74 | 1.90 | 1.09 | 0.49 | 0.97 | 0.90 |
| 4.35 | 0.42 | 0.12 | 3.32 | 3.41 | 3.32 | 1.09 | 0 | 0 | 0 | 0.19 | 0.55 | 0.39 | 0.07 | 0.27 | 0.23 |
| 4.45 | 0.44 | 0.34 | 3.85 | 4.18 | 3.99 | 0.58 | 0 | 0 | 0 | 0.06 | 0.15 | 0.05 | 0.01 | 0.04 | 0.04 |
| 4.55 | 0.68 | 0.84 | 3.54 | 3.86 | 3.73 | 0.23 | 0 | 0 | 0 | 0.02 | 0.03 | 0.01 | 0.04 | 0 | 0.01 |
| 4.65 | 1.11 | 1.58 | 2.66 | 2.80 | 2.76 | 0.08 | 0 | 0 | 0 | 0 | 0 | 0 | 0 | 0 | 0 |
| 4.75 | 1.59 | 2.44 | 1.60 | 1.54 | 1.66 | 0.03 | 0 | 0 | 0 | 0 | 0 | 0 | 0 | 0 | 0 |
| 4.85 | 1.93 | 3.05 | 0.82 | 0.70 | 0.71 | 0.03 | 0 | 0 | 0 | 0 | 0 | 0 | 0 | 0 | 0 |
| 4.95 | 1.92 | 3.02 | 0.34 | 0.23 | 0.29 | 0.03 | 0 | 0 | 0 | 0 | 0 | 0 | 0 | 0 | 0.01 |
| 5.05 | 1.60 | 2.45 | 0.12 | 0.06 | 0.08 | 0.13 | 0 | 0 | 0 | 0.02 | 0 | 0.01 | 0 | 0.02 | 0.01 |
| 5.15 | 1.15 | 1.65 | 0.04 | 0.02 | 0.03 | 0.36 | 0 | 0 | 0 | 0.08 | 0.06 | 0.09 | 0.01 | 0.05 | 0.04 |
| 5.25 | 0.83 | 0.89 | 0.01 | 0.01 | 0.01 | 0.72 | 0 | 0 | 0 | 0.43 | 0.18 | 0.41 | 0.12 | 0.20 | 0.26 |
| 5.35 | 0.71 | 0.41 | 0.02 | 0.01 | 0.01 | 1.39 | 0 | 0 | 0 | 1.00 | 0.72 | 1.14 | 0.50 | 0.74 | 0.56 |
| 5.45 | 0.84 | 0.15 | 0.07 | 0.05 | 0.06 | 2.15 | 0 | 0 | 0 | 2.20 | 1.79 | 2.49 | 2.27 | 1.96 | 1.54 |
| 5.55 | 1.07 | 0.06 | 0.25 | 0.17 | 0.21 | 2.82 | 0 | 0 | 0 | 3.53 | 2.83 | 4.18 | 3.72 | 3.69 | 2.55 |
| 5.65 | 1.21 | 0.05 | 0.62 | 0.51 | 0.56 | 3.14 | 0 | 0 | 0 | 3.92 | 3.66 | 4.80 | 5.26 | 4.85 | 3.10 |
| 5.75 | 1.11 | 0.11 | 1.27 | 1.24 | 1.22 | 2.94 | 0 | 0 | 0 | 3.53 | 2.96 | 4.45 | 4.82 | 4.35 | 2.97 |
| 5.85 | 0.90 | 0.25 | 2.05 | 2.09 | 2.09 | 2.35 | 0.01 | 0 | 0 | 2.49 | 2.02 | 2.83 | 3.09 | 2.82 | 1.88 |
| 5.95 | 0.72 | 0.50 | 2.60 | 2.78 | 2.68 | 1.54 | 0.03 | 0.02 | 0.02 | 1.29 | 0.91 | 1.67 | 1.25 | 1.18 | 1.03 |

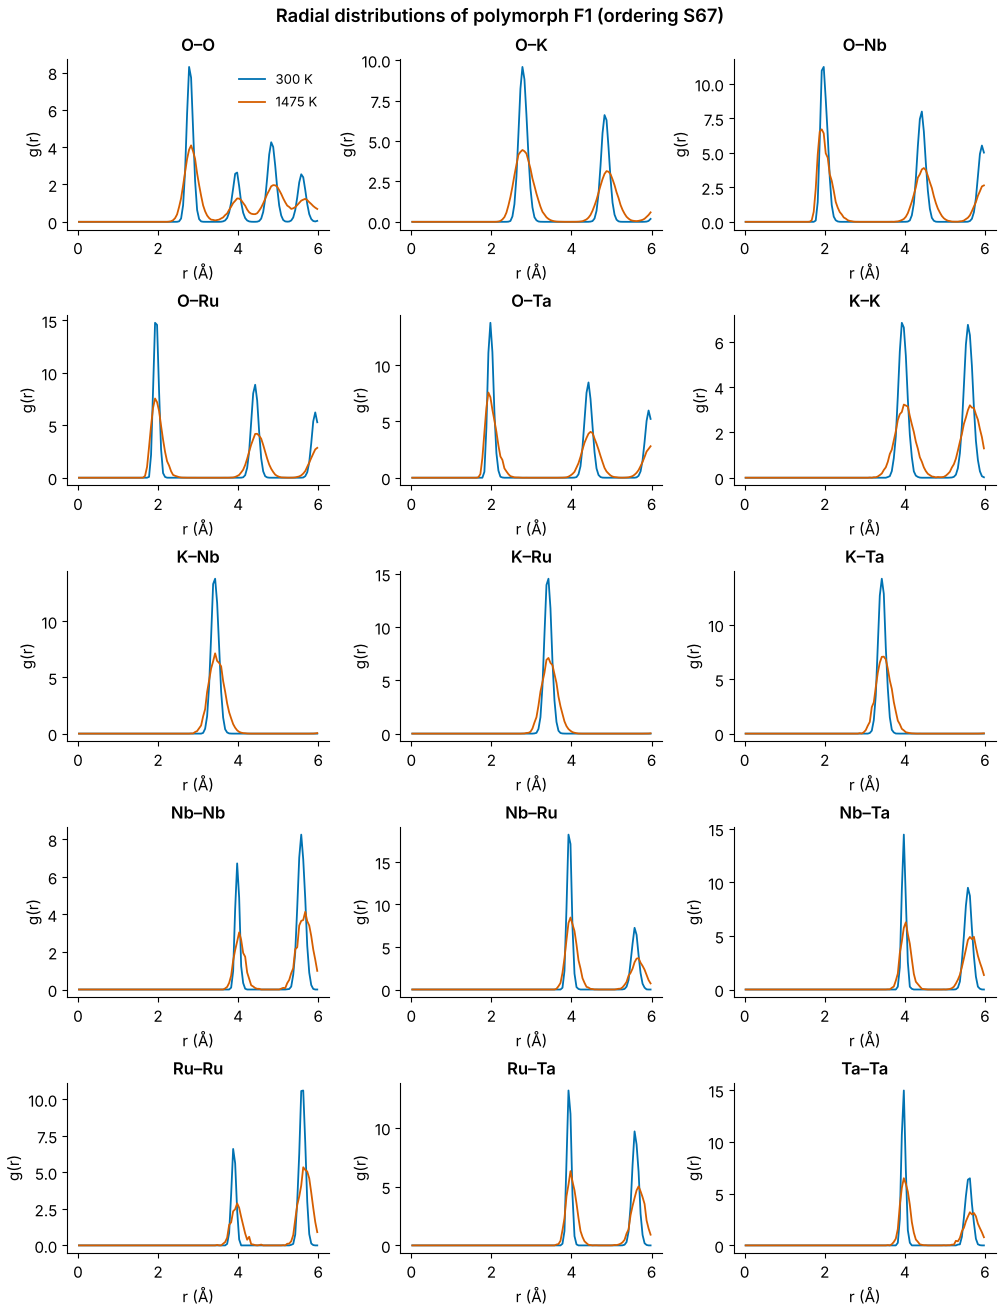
The radial distribution of each pair of elements in polymorph F1 (ordering S67), at 300 and 1475 K.

The number of neighbours is the integral of 4πr²ρ g(r) out to the minimum after the first peak, on the finer steps. A peak under 0.8 doesn't count, and a pair is left out unless g(r), smoothed, then falls to under 1 and under 0.6 of the peak within the range gathered.

| T (K) | Pair | Peak (Å) | Height | Minimum (Å) | Of the second round the first | Of the first round the second |
| --- | --- | --- | --- | --- | --- | --- |
| 300 | O–O | 2.78 | 8.3 | 3.35 | 8.00 | 8.00 |
| 600 | O–O | 2.83 | 6.2 | 3.35 | 8.00 | 8.00 |
| 900 | O–O | 2.83 | 5.1 | 3.40 | 8.00 | 8.00 |
| 1175 | O–O | 2.83 | 4.4 | 3.40 | 8.01 | 8.01 |
| 1475 | O–O | 2.83 | 4.1 | 3.45 | 8.03 | 8.03 |
| 300 | O–K | 2.78 | 9.6 | 3.45 | 4.00 | 12.00 |
| 600 | O–K | 2.78 | 7.0 | 3.65 | 4.00 | 12.00 |
| 900 | O–K | 2.78 | 5.6 | 3.75 | 4.00 | 12.00 |
| 1175 | O–K | 2.78 | 5.0 | 3.85 | 4.00 | 12.00 |
| 1475 | O–K | 2.78 | 4.4 | 3.95 | 4.00 | 12.00 |
| 300 | O–Nb | 1.98 | 11.2 | 2.55 | 0.67 | 6.00 |
| 600 | O–Nb | 1.93 | 9.0 | 2.75 | 0.67 | 6.00 |
| 900 | O–Nb | 1.93 | 7.9 | 2.80 | 0.67 | 6.00 |
| 1175 | O–Nb | 1.93 | 7.3 | 2.90 | 0.67 | 6.00 |
| 1475 | O–Nb | 1.93 | 6.7 | 3.00 | 0.67 | 6.00 |
| 300 | O–Ru | 1.93 | 14.8 | 2.40 | 0.67 | 6.00 |
| 600 | O–Ru | 1.98 | 12.0 | 2.50 | 0.67 | 6.00 |
| 900 | O–Ru | 1.98 | 9.7 | 2.60 | 0.67 | 6.00 |
| 1175 | O–Ru | 1.93 | 8.4 | 2.85 | 0.67 | 6.00 |
| 1475 | O–Ru | 1.93 | 7.6 | 3.10 | 0.67 | 6.00 |
| 300 | O–Ta | 1.98 | 13.8 | 2.45 | 0.67 | 6.00 |
| 600 | O–Ta | 1.98 | 10.8 | 2.65 | 0.67 | 6.00 |
| 900 | O–Ta | 1.98 | 9.3 | 2.70 | 0.67 | 6.00 |
| 1175 | O–Ta | 1.98 | 8.0 | 2.80 | 0.67 | 6.00 |
| 1475 | O–Ta | 1.93 | 7.6 | 3.05 | 0.67 | 6.00 |
| 300 | K–K | 3.93 | 6.8 | 4.55 | 6.00 | 6.00 |
| 600 | K–K | 3.98 | 5.0 | 4.75 | 6.00 | 6.00 |
| 900 | K–K | 3.98 | 4.0 | 4.80 | 6.00 | 6.00 |
| 1175 | K–K | 4.03 | 3.6 | 4.85 | 6.00 | 6.00 |
| 1475 | K–K | 3.98 | 3.2 | 4.85 | 6.00 | 6.00 |
| 300 | K–Nb | 3.43 | 13.8 | 4.00 | 2.67 | 8.00 |
| 600 | K–Nb | 3.43 | 10.5 | 4.10 | 2.67 | 8.00 |
| 900 | K–Nb | 3.48 | 8.5 | 4.25 | 2.67 | 8.00 |
| 1175 | K–Nb | 3.43 | 7.5 | 4.40 | 2.67 | 8.00 |
| 1475 | K–Nb | 3.43 | 7.1 | 4.45 | 2.67 | 8.00 |
| 300 | K–Ru | 3.43 | 14.5 | 4.00 | 2.67 | 8.00 |
| 600 | K–Ru | 3.43 | 11.4 | 4.10 | 2.67 | 8.00 |
| 900 | K–Ru | 3.43 | 9.0 | 4.25 | 2.67 | 8.00 |
| 1175 | K–Ru | 3.43 | 8.3 | 4.35 | 2.67 | 8.00 |
| 1475 | K–Ru | 3.43 | 7.1 | 4.40 | 2.67 | 8.00 |
| 300 | K–Ta | 3.43 | 14.2 | 4.00 | 2.67 | 8.00 |
| 600 | K–Ta | 3.43 | 10.7 | 4.15 | 2.67 | 8.00 |
| 900 | K–Ta | 3.43 | 8.9 | 4.20 | 2.67 | 8.00 |
| 1175 | K–Ta | 3.48 | 7.9 | 4.45 | 2.67 | 8.00 |
| 1475 | K–Ta | 3.48 | 7.1 | 4.55 | 2.67 | 8.00 |
| 300 | Nb–Nb | 3.98 | 6.7 | 4.35 | 1.00 | 1.00 |
| 600 | Nb–Nb | 3.98 | 5.0 | 4.45 | 1.00 | 1.00 |
| 900 | Nb–Nb | 4.03 | 4.0 | 4.55 | 1.00 | 1.00 |
| 1175 | Nb–Nb | 4.03 | 3.1 | 4.60 | 1.00 | 1.00 |
| 1475 | Nb–Nb | 4.03 | 3.0 | 4.70 | 1.00 | 1.00 |
| 300 | Nb–Ru | 3.93 | 18.2 | 4.35 | 3.00 | 3.00 |
| 600 | Nb–Ru | 3.98 | 13.7 | 4.50 | 3.00 | 3.00 |
| 900 | Nb–Ru | 3.98 | 11.2 | 4.60 | 3.00 | 3.00 |
| 1175 | Nb–Ru | 3.98 | 9.8 | 4.70 | 3.00 | 3.00 |
| 1475 | Nb–Ru | 3.98 | 8.5 | 4.80 | 3.00 | 3.00 |
| 300 | Nb–Ta | 3.98 | 14.5 | 4.35 | 2.00 | 2.00 |
| 600 | Nb–Ta | 3.98 | 10.3 | 4.40 | 2.00 | 2.00 |
| 900 | Nb–Ta | 3.98 | 7.9 | 4.50 | 2.00 | 2.00 |
| 1175 | Nb–Ta | 3.98 | 7.1 | 4.55 | 2.00 | 2.00 |
| 1475 | Nb–Ta | 4.03 | 6.3 | 4.70 | 2.00 | 2.00 |
| 300 | Ru–Ru | 3.88 | 6.6 | 4.20 | 1.00 | 1.00 |
| 600 | Ru–Ru | 3.88 | 5.0 | 4.35 | 1.00 | 1.00 |
| 900 | Ru–Ru | 3.93 | 3.9 | 4.45 | 1.00 | 1.00 |
| 1175 | Ru–Ru | 3.93 | 3.6 | 4.50 | 1.00 | 1.00 |
| 1475 | Ru–Ru | 3.98 | 2.9 | 4.75 | 1.00 | 1.00 |
| 300 | Ru–Ta | 3.93 | 13.2 | 4.30 | 2.00 | 2.00 |
| 600 | Ru–Ta | 3.93 | 10.3 | 4.45 | 2.00 | 2.00 |
| 900 | Ru–Ta | 3.98 | 7.6 | 4.50 | 2.00 | 2.00 |
| 1175 | Ru–Ta | 3.98 | 7.3 | 4.55 | 2.00 | 2.00 |
| 1475 | Ru–Ta | 3.98 | 6.3 | 4.80 | 2.00 | 2.00 |
| 300 | Ta–Ta | 3.98 | 15.0 | 4.30 | 2.00 | 2.00 |
| 600 | Ta–Ta | 3.98 | 10.3 | 4.40 | 2.00 | 2.00 |
| 900 | Ta–Ta | 4.03 | 8.2 | 4.55 | 2.00 | 2.00 |
| 1175 | Ta–Ta | 3.98 | 8.1 | 4.55 | 2.00 | 2.00 |
| 1475 | Ta–Ta | 3.98 | 6.5 | 4.70 | 2.00 | 2.00 |

#### Vibrational spectra

Each element's spectrum is the power of the Fourier transform of its velocities, in overlapping windows of 4 ps, with the frequencies corrected for the time step. For comparison the 1440 harmonic modes of the same box were found at 0 K by finite displacements, up to 27.9 THz, and none is imaginary beyond 0.3i THz. The difference between the two is from expansion and anharmonic motion.

The spectrum of O in 1/THz, smoothed by a Gaussian of σ = 0.30 THz, up to 31.8 THz and without the empty rows:

| THz | Harmonic | 300 K | 600 K | 900 K | 1175 K | 1475 K |
| --- | --- | --- | --- | --- | --- | --- |
| 0.25 | 0.001 | 0.000 | 0.000 | 0.000 | 0.000 | 0.000 |
| 1.25 | 0.000 | 0.000 | 0.000 | 0.000 | 0.001 | 0.001 |
| 1.75 | 0.001 | 0.001 | 0.001 | 0.002 | 0.002 | 0.003 |
| 2.25 | 0.002 | 0.002 | 0.002 | 0.003 | 0.004 | 0.005 |
| 2.75 | 0.003 | 0.004 | 0.004 | 0.005 | 0.005 | 0.007 |
| 3.25 | 0.004 | 0.005 | 0.006 | 0.007 | 0.008 | 0.010 |
| 3.75 | 0.007 | 0.008 | 0.010 | 0.011 | 0.013 | 0.015 |
| 4.25 | 0.016 | 0.016 | 0.016 | 0.018 | 0.021 | 0.022 |
| 4.75 | 0.035 | 0.031 | 0.029 | 0.028 | 0.029 | 0.028 |
| 5.25 | 0.037 | 0.038 | 0.036 | 0.038 | 0.037 | 0.036 |
| 5.75 | 0.043 | 0.042 | 0.042 | 0.045 | 0.043 | 0.046 |
| 6.25 | 0.076 | 0.075 | 0.068 | 0.067 | 0.064 | 0.065 |
| 6.75 | 0.087 | 0.087 | 0.081 | 0.080 | 0.076 | 0.073 |
| 7.25 | 0.074 | 0.075 | 0.073 | 0.074 | 0.073 | 0.073 |
| 7.75 | 0.070 | 0.069 | 0.072 | 0.072 | 0.074 | 0.077 |
| 8.25 | 0.072 | 0.069 | 0.073 | 0.073 | 0.077 | 0.081 |
| 8.75 | 0.058 | 0.067 | 0.068 | 0.076 | 0.083 | 0.090 |
| 9.25 | 0.061 | 0.075 | 0.085 | 0.092 | 0.103 | 0.103 |
| 9.75 | 0.098 | 0.103 | 0.108 | 0.100 | 0.100 | 0.095 |
| 10.25 | 0.097 | 0.092 | 0.090 | 0.085 | 0.084 | 0.083 |
| 10.75 | 0.064 | 0.071 | 0.076 | 0.078 | 0.081 | 0.083 |
| 11.25 | 0.067 | 0.075 | 0.078 | 0.082 | 0.084 | 0.085 |
| 11.75 | 0.074 | 0.080 | 0.081 | 0.083 | 0.086 | 0.086 |
| 12.25 | 0.076 | 0.078 | 0.083 | 0.085 | 0.086 | 0.088 |
| 12.75 | 0.076 | 0.079 | 0.090 | 0.088 | 0.084 | 0.081 |
| 13.25 | 0.091 | 0.079 | 0.082 | 0.072 | 0.064 | 0.060 |
| 13.75 | 0.056 | 0.049 | 0.048 | 0.047 | 0.044 | 0.043 |
| 14.25 | 0.025 | 0.035 | 0.038 | 0.040 | 0.039 | 0.039 |
| 14.75 | 0.040 | 0.044 | 0.044 | 0.043 | 0.040 | 0.039 |
| 15.25 | 0.065 | 0.056 | 0.050 | 0.046 | 0.042 | 0.039 |
| 15.75 | 0.075 | 0.063 | 0.051 | 0.045 | 0.041 | 0.037 |
| 16.25 | 0.078 | 0.062 | 0.047 | 0.041 | 0.038 | 0.034 |
| 16.75 | 0.070 | 0.054 | 0.041 | 0.036 | 0.033 | 0.031 |
| 17.25 | 0.057 | 0.040 | 0.034 | 0.031 | 0.030 | 0.028 |
| 17.75 | 0.027 | 0.025 | 0.025 | 0.026 | 0.026 | 0.025 |
| 18.25 | 0.002 | 0.013 | 0.017 | 0.020 | 0.022 | 0.022 |
| 18.75 | 0.000 | 0.009 | 0.014 | 0.017 | 0.019 | 0.020 |
| 19.25 | 0.001 | 0.009 | 0.013 | 0.015 | 0.017 | 0.017 |
| 19.75 | 0.004 | 0.009 | 0.013 | 0.015 | 0.015 | 0.016 |
| 20.25 | 0.010 | 0.011 | 0.013 | 0.013 | 0.013 | 0.014 |
| 20.75 | 0.012 | 0.012 | 0.012 | 0.012 | 0.012 | 0.012 |
| 21.25 | 0.015 | 0.011 | 0.011 | 0.011 | 0.011 | 0.011 |
| 21.75 | 0.009 | 0.009 | 0.010 | 0.010 | 0.010 | 0.010 |
| 22.25 | 0.002 | 0.007 | 0.009 | 0.009 | 0.009 | 0.009 |
| 22.75 | 0.005 | 0.008 | 0.008 | 0.008 | 0.008 | 0.009 |
| 23.25 | 0.010 | 0.006 | 0.007 | 0.008 | 0.008 | 0.010 |
| 23.75 | 0.002 | 0.005 | 0.006 | 0.008 | 0.009 | 0.011 |
| 24.25 | 0.000 | 0.006 | 0.008 | 0.011 | 0.011 | 0.013 |
| 24.75 | 0.006 | 0.011 | 0.013 | 0.014 | 0.015 | 0.016 |
| 25.25 | 0.025 | 0.019 | 0.018 | 0.017 | 0.018 | 0.017 |
| 25.75 | 0.027 | 0.023 | 0.021 | 0.020 | 0.019 | 0.018 |
| 26.25 | 0.023 | 0.023 | 0.021 | 0.020 | 0.018 | 0.016 |
| 26.75 | 0.027 | 0.021 | 0.019 | 0.017 | 0.015 | 0.013 |
| 27.25 | 0.019 | 0.017 | 0.014 | 0.012 | 0.010 | 0.009 |
| 27.75 | 0.013 | 0.011 | 0.009 | 0.007 | 0.007 | 0.005 |
| 28.25 | 0.003 | 0.004 | 0.004 | 0.003 | 0.004 | 0.004 |
| 28.75 | 0.000 | 0.001 | 0.002 | 0.002 | 0.003 | 0.003 |
| 29.25 | 0.000 | 0.001 | 0.001 | 0.002 | 0.002 | 0.002 |
| 29.75 | 0.000 | 0.001 | 0.001 | 0.001 | 0.002 | 0.002 |
| 30.25 | 0.000 | 0.000 | 0.001 | 0.001 | 0.001 | 0.002 |
| 30.75 | 0.000 | 0.000 | 0.001 | 0.001 | 0.001 | 0.001 |
| 31.25 | 0.000 | 0.000 | 0.001 | 0.001 | 0.001 | 0.001 |
| 31.75 | 0.000 | 0.000 | 0.000 | 0.001 | 0.001 | 0.001 |

The spectrum of K in 1/THz, smoothed by a Gaussian of σ = 0.30 THz, up to 31.8 THz and without the empty rows:

| THz | Harmonic | 300 K | 600 K | 900 K | 1175 K | 1475 K |
| --- | --- | --- | --- | --- | --- | --- |
| 0.25 | 0.002 | 0.000 | 0.000 | 0.000 | 0.000 | 0.000 |
| 0.75 | 0.000 | 0.000 | 0.000 | 0.000 | 0.000 | 0.001 |
| 1.25 | 0.001 | 0.001 | 0.001 | 0.001 | 0.002 | 0.002 |
| 1.75 | 0.004 | 0.006 | 0.005 | 0.006 | 0.007 | 0.009 |
| 2.25 | 0.008 | 0.010 | 0.010 | 0.012 | 0.015 | 0.017 |
| 2.75 | 0.013 | 0.016 | 0.016 | 0.019 | 0.021 | 0.025 |
| 3.25 | 0.023 | 0.025 | 0.028 | 0.031 | 0.036 | 0.042 |
| 3.75 | 0.041 | 0.047 | 0.051 | 0.055 | 0.068 | 0.079 |
| 4.25 | 0.107 | 0.114 | 0.124 | 0.127 | 0.148 | 0.159 |
| 4.75 | 0.335 | 0.315 | 0.307 | 0.289 | 0.291 | 0.285 |
| 5.25 | 0.556 | 0.502 | 0.471 | 0.449 | 0.419 | 0.402 |
| 5.75 | 0.392 | 0.404 | 0.398 | 0.403 | 0.373 | 0.362 |
| 6.25 | 0.222 | 0.240 | 0.240 | 0.252 | 0.246 | 0.254 |
| 6.75 | 0.143 | 0.153 | 0.156 | 0.157 | 0.161 | 0.156 |
| 7.25 | 0.072 | 0.078 | 0.084 | 0.083 | 0.085 | 0.078 |
| 7.75 | 0.030 | 0.034 | 0.040 | 0.039 | 0.042 | 0.039 |
| 8.25 | 0.016 | 0.017 | 0.020 | 0.021 | 0.022 | 0.022 |
| 8.75 | 0.009 | 0.010 | 0.011 | 0.012 | 0.014 | 0.014 |
| 9.25 | 0.005 | 0.007 | 0.008 | 0.009 | 0.010 | 0.011 |
| 9.75 | 0.005 | 0.005 | 0.006 | 0.006 | 0.007 | 0.008 |
| 10.25 | 0.003 | 0.004 | 0.004 | 0.005 | 0.005 | 0.006 |
| 10.75 | 0.001 | 0.002 | 0.003 | 0.003 | 0.004 | 0.005 |
| 11.25 | 0.001 | 0.002 | 0.002 | 0.003 | 0.004 | 0.004 |
| 11.75 | 0.001 | 0.001 | 0.002 | 0.003 | 0.003 | 0.003 |
| 12.25 | 0.001 | 0.001 | 0.002 | 0.002 | 0.003 | 0.003 |
| 12.75 | 0.001 | 0.001 | 0.002 | 0.002 | 0.002 | 0.003 |
| 13.25 | 0.001 | 0.001 | 0.002 | 0.002 | 0.002 | 0.002 |
| 13.75 | 0.001 | 0.001 | 0.001 | 0.001 | 0.001 | 0.002 |
| 14.25 | 0.000 | 0.001 | 0.001 | 0.001 | 0.001 | 0.001 |
| 14.75 | 0.000 | 0.000 | 0.001 | 0.001 | 0.001 | 0.001 |
| 15.25 | 0.000 | 0.000 | 0.000 | 0.001 | 0.001 | 0.001 |
| 15.75 | 0.000 | 0.000 | 0.000 | 0.001 | 0.001 | 0.001 |
| 16.25 | 0.000 | 0.000 | 0.000 | 0.000 | 0.001 | 0.001 |
| 16.75 | 0.000 | 0.000 | 0.000 | 0.000 | 0.001 | 0.001 |
| 17.25 | 0.000 | 0.000 | 0.000 | 0.000 | 0.000 | 0.001 |
| 17.75 | 0.000 | 0.000 | 0.000 | 0.000 | 0.000 | 0.001 |

The spectrum of Nb in 1/THz, smoothed by a Gaussian of σ = 0.30 THz, up to 31.8 THz and without the empty rows:

| THz | Harmonic | 300 K | 600 K | 900 K | 1175 K | 1475 K |
| --- | --- | --- | --- | --- | --- | --- |
| 0.25 | 0.005 | 0.001 | 0.001 | 0.000 | 0.001 | 0.001 |
| 0.75 | 0.009 | 0.004 | 0.003 | 0.002 | 0.003 | 0.003 |
| 1.25 | 0.036 | 0.022 | 0.013 | 0.011 | 0.011 | 0.014 |
| 1.75 | 0.053 | 0.073 | 0.052 | 0.040 | 0.042 | 0.047 |
| 2.25 | 0.077 | 0.101 | 0.093 | 0.081 | 0.085 | 0.083 |
| 2.75 | 0.108 | 0.094 | 0.099 | 0.105 | 0.104 | 0.104 |
| 3.25 | 0.108 | 0.095 | 0.106 | 0.111 | 0.107 | 0.114 |
| 3.75 | 0.106 | 0.100 | 0.104 | 0.108 | 0.113 | 0.120 |
| 4.25 | 0.103 | 0.099 | 0.107 | 0.116 | 0.127 | 0.136 |
| 4.75 | 0.122 | 0.122 | 0.131 | 0.140 | 0.135 | 0.136 |
| 5.25 | 0.108 | 0.107 | 0.110 | 0.117 | 0.110 | 0.106 |
| 5.75 | 0.074 | 0.078 | 0.080 | 0.087 | 0.085 | 0.087 |
| 6.25 | 0.079 | 0.078 | 0.079 | 0.088 | 0.090 | 0.102 |
| 6.75 | 0.098 | 0.101 | 0.106 | 0.117 | 0.123 | 0.126 |
| 7.25 | 0.114 | 0.119 | 0.126 | 0.126 | 0.131 | 0.119 |
| 7.75 | 0.100 | 0.111 | 0.121 | 0.109 | 0.114 | 0.098 |
| 8.25 | 0.115 | 0.106 | 0.107 | 0.097 | 0.094 | 0.087 |
| 8.75 | 0.097 | 0.092 | 0.089 | 0.086 | 0.082 | 0.077 |
| 9.25 | 0.075 | 0.089 | 0.082 | 0.074 | 0.069 | 0.062 |
| 9.75 | 0.092 | 0.081 | 0.063 | 0.055 | 0.049 | 0.044 |
| 10.25 | 0.061 | 0.048 | 0.039 | 0.037 | 0.035 | 0.035 |
| 10.75 | 0.022 | 0.027 | 0.028 | 0.030 | 0.030 | 0.032 |
| 11.25 | 0.017 | 0.024 | 0.027 | 0.030 | 0.029 | 0.028 |
| 11.75 | 0.022 | 0.027 | 0.028 | 0.028 | 0.027 | 0.026 |
| 12.25 | 0.022 | 0.025 | 0.024 | 0.026 | 0.025 | 0.026 |
| 12.75 | 0.020 | 0.024 | 0.028 | 0.028 | 0.026 | 0.026 |
| 13.25 | 0.026 | 0.029 | 0.033 | 0.027 | 0.024 | 0.022 |
| 13.75 | 0.024 | 0.026 | 0.024 | 0.020 | 0.018 | 0.016 |
| 14.25 | 0.012 | 0.017 | 0.015 | 0.014 | 0.013 | 0.012 |
| 14.75 | 0.010 | 0.013 | 0.011 | 0.010 | 0.010 | 0.010 |
| 15.25 | 0.011 | 0.010 | 0.009 | 0.008 | 0.008 | 0.008 |
| 15.75 | 0.010 | 0.007 | 0.006 | 0.006 | 0.007 | 0.007 |
| 16.25 | 0.010 | 0.005 | 0.005 | 0.005 | 0.006 | 0.006 |
| 16.75 | 0.013 | 0.004 | 0.004 | 0.005 | 0.005 | 0.006 |
| 17.25 | 0.011 | 0.003 | 0.004 | 0.004 | 0.004 | 0.006 |
| 17.75 | 0.005 | 0.003 | 0.003 | 0.004 | 0.004 | 0.005 |
| 18.25 | 0.000 | 0.003 | 0.003 | 0.003 | 0.004 | 0.005 |
| 18.75 | 0.000 | 0.003 | 0.003 | 0.003 | 0.004 | 0.005 |
| 19.25 | 0.000 | 0.002 | 0.003 | 0.003 | 0.004 | 0.004 |
| 19.75 | 0.000 | 0.002 | 0.003 | 0.003 | 0.003 | 0.004 |
| 20.25 | 0.001 | 0.002 | 0.003 | 0.003 | 0.003 | 0.004 |
| 20.75 | 0.001 | 0.002 | 0.002 | 0.003 | 0.003 | 0.003 |
| 21.25 | 0.002 | 0.002 | 0.002 | 0.002 | 0.003 | 0.003 |
| 21.75 | 0.001 | 0.001 | 0.002 | 0.002 | 0.003 | 0.003 |
| 22.25 | 0.000 | 0.001 | 0.002 | 0.002 | 0.002 | 0.003 |
| 22.75 | 0.001 | 0.001 | 0.002 | 0.002 | 0.002 | 0.002 |
| 23.25 | 0.001 | 0.001 | 0.001 | 0.002 | 0.002 | 0.002 |
| 23.75 | 0.000 | 0.001 | 0.001 | 0.002 | 0.002 | 0.002 |
| 24.25 | 0.000 | 0.001 | 0.001 | 0.002 | 0.002 | 0.002 |
| 24.75 | 0.001 | 0.001 | 0.002 | 0.002 | 0.002 | 0.002 |
| 25.25 | 0.002 | 0.002 | 0.002 | 0.002 | 0.002 | 0.002 |
| 25.75 | 0.002 | 0.002 | 0.002 | 0.002 | 0.002 | 0.002 |
| 26.25 | 0.002 | 0.002 | 0.002 | 0.002 | 0.002 | 0.002 |
| 26.75 | 0.002 | 0.001 | 0.001 | 0.001 | 0.001 | 0.001 |
| 27.25 | 0.001 | 0.001 | 0.001 | 0.001 | 0.001 | 0.001 |
| 27.75 | 0.001 | 0.001 | 0.001 | 0.001 | 0.001 | 0.001 |
| 28.25 | 0.000 | 0.000 | 0.001 | 0.001 | 0.001 | 0.001 |
| 28.75 | 0.000 | 0.000 | 0.000 | 0.001 | 0.001 | 0.001 |
| 29.25 | 0.000 | 0.000 | 0.000 | 0.000 | 0.001 | 0.001 |
| 29.75 | 0.000 | 0.000 | 0.000 | 0.000 | 0.000 | 0.001 |

The spectrum of Ru in 1/THz, smoothed by a Gaussian of σ = 0.30 THz, up to 31.8 THz and without the empty rows:

| THz | Harmonic | 300 K | 600 K | 900 K | 1175 K | 1475 K |
| --- | --- | --- | --- | --- | --- | --- |
| 0.25 | 0.005 | 0.000 | 0.000 | 0.000 | 0.000 | 0.000 |
| 0.75 | 0.003 | 0.001 | 0.001 | 0.001 | 0.001 | 0.001 |
| 1.25 | 0.017 | 0.008 | 0.005 | 0.005 | 0.005 | 0.007 |
| 1.75 | 0.030 | 0.032 | 0.024 | 0.020 | 0.023 | 0.027 |
| 2.25 | 0.037 | 0.047 | 0.044 | 0.041 | 0.044 | 0.049 |
| 2.75 | 0.045 | 0.044 | 0.048 | 0.050 | 0.054 | 0.060 |
| 3.25 | 0.049 | 0.046 | 0.059 | 0.061 | 0.074 | 0.087 |
| 3.75 | 0.054 | 0.065 | 0.080 | 0.090 | 0.112 | 0.129 |
| 4.25 | 0.085 | 0.095 | 0.105 | 0.120 | 0.146 | 0.151 |
| 4.75 | 0.104 | 0.115 | 0.117 | 0.127 | 0.139 | 0.147 |
| 5.25 | 0.099 | 0.111 | 0.112 | 0.129 | 0.126 | 0.131 |
| 5.75 | 0.117 | 0.120 | 0.123 | 0.136 | 0.124 | 0.124 |
| 6.25 | 0.133 | 0.133 | 0.133 | 0.130 | 0.126 | 0.125 |
| 6.75 | 0.123 | 0.127 | 0.128 | 0.119 | 0.112 | 0.108 |
| 7.25 | 0.107 | 0.105 | 0.102 | 0.098 | 0.087 | 0.089 |
| 7.75 | 0.078 | 0.076 | 0.083 | 0.082 | 0.078 | 0.077 |
| 8.25 | 0.068 | 0.068 | 0.076 | 0.080 | 0.079 | 0.076 |
| 8.75 | 0.063 | 0.077 | 0.084 | 0.087 | 0.089 | 0.086 |
| 9.25 | 0.092 | 0.105 | 0.103 | 0.099 | 0.093 | 0.082 |
| 9.75 | 0.125 | 0.115 | 0.097 | 0.086 | 0.074 | 0.062 |
| 10.25 | 0.105 | 0.084 | 0.069 | 0.063 | 0.056 | 0.049 |
| 10.75 | 0.062 | 0.057 | 0.051 | 0.049 | 0.049 | 0.043 |
| 11.25 | 0.044 | 0.045 | 0.046 | 0.047 | 0.047 | 0.038 |
| 11.75 | 0.041 | 0.047 | 0.047 | 0.043 | 0.039 | 0.033 |
| 12.25 | 0.047 | 0.044 | 0.041 | 0.037 | 0.033 | 0.031 |
| 12.75 | 0.039 | 0.040 | 0.043 | 0.037 | 0.034 | 0.029 |
| 13.25 | 0.056 | 0.051 | 0.046 | 0.033 | 0.027 | 0.022 |
| 13.75 | 0.057 | 0.039 | 0.029 | 0.022 | 0.018 | 0.015 |
| 14.25 | 0.025 | 0.020 | 0.016 | 0.015 | 0.013 | 0.012 |
| 14.75 | 0.011 | 0.013 | 0.012 | 0.012 | 0.011 | 0.010 |
| 15.25 | 0.013 | 0.010 | 0.010 | 0.009 | 0.009 | 0.009 |
| 15.75 | 0.013 | 0.009 | 0.008 | 0.008 | 0.008 | 0.008 |
| 16.25 | 0.009 | 0.006 | 0.006 | 0.006 | 0.007 | 0.007 |
| 16.75 | 0.006 | 0.004 | 0.005 | 0.005 | 0.006 | 0.006 |
| 17.25 | 0.005 | 0.003 | 0.004 | 0.004 | 0.005 | 0.006 |
| 17.75 | 0.003 | 0.002 | 0.003 | 0.004 | 0.005 | 0.005 |
| 18.25 | 0.000 | 0.002 | 0.003 | 0.003 | 0.004 | 0.005 |
| 18.75 | 0.000 | 0.002 | 0.003 | 0.003 | 0.004 | 0.004 |
| 19.25 | 0.000 | 0.002 | 0.003 | 0.003 | 0.003 | 0.004 |
| 19.75 | 0.000 | 0.002 | 0.002 | 0.003 | 0.003 | 0.004 |
| 20.25 | 0.001 | 0.002 | 0.002 | 0.002 | 0.003 | 0.003 |
| 20.75 | 0.001 | 0.002 | 0.002 | 0.002 | 0.002 | 0.003 |
| 21.25 | 0.001 | 0.001 | 0.002 | 0.002 | 0.002 | 0.003 |
| 21.75 | 0.001 | 0.001 | 0.001 | 0.002 | 0.002 | 0.002 |
| 22.25 | 0.000 | 0.001 | 0.001 | 0.002 | 0.002 | 0.002 |
| 22.75 | 0.000 | 0.001 | 0.001 | 0.002 | 0.002 | 0.002 |
| 23.25 | 0.000 | 0.001 | 0.001 | 0.002 | 0.002 | 0.002 |
| 23.75 | 0.000 | 0.001 | 0.001 | 0.002 | 0.002 | 0.002 |
| 24.25 | 0.000 | 0.001 | 0.002 | 0.002 | 0.002 | 0.002 |
| 24.75 | 0.001 | 0.002 | 0.002 | 0.002 | 0.002 | 0.002 |
| 25.25 | 0.004 | 0.003 | 0.002 | 0.002 | 0.002 | 0.002 |
| 25.75 | 0.004 | 0.003 | 0.003 | 0.002 | 0.002 | 0.002 |
| 26.25 | 0.002 | 0.002 | 0.002 | 0.002 | 0.002 | 0.002 |
| 26.75 | 0.002 | 0.002 | 0.002 | 0.002 | 0.001 | 0.001 |
| 27.25 | 0.001 | 0.001 | 0.001 | 0.001 | 0.001 | 0.001 |
| 27.75 | 0.000 | 0.001 | 0.001 | 0.001 | 0.001 | 0.001 |
| 28.25 | 0.000 | 0.000 | 0.000 | 0.000 | 0.001 | 0.001 |
| 28.75 | 0.000 | 0.000 | 0.000 | 0.000 | 0.000 | 0.001 |
| 29.25 | 0.000 | 0.000 | 0.000 | 0.000 | 0.000 | 0.001 |

The spectrum of Ta in 1/THz, smoothed by a Gaussian of σ = 0.30 THz, up to 31.8 THz and without the empty rows:

| THz | Harmonic | 300 K | 600 K | 900 K | 1175 K | 1475 K |
| --- | --- | --- | --- | --- | --- | --- |
| 0.25 | 0.009 | 0.000 | 0.000 | 0.001 | 0.001 | 0.001 |
| 0.75 | 0.016 | 0.003 | 0.003 | 0.003 | 0.004 | 0.005 |
| 1.25 | 0.081 | 0.029 | 0.020 | 0.019 | 0.021 | 0.029 |
| 1.75 | 0.179 | 0.150 | 0.111 | 0.093 | 0.096 | 0.112 |
| 2.25 | 0.187 | 0.228 | 0.217 | 0.195 | 0.203 | 0.204 |
| 2.75 | 0.138 | 0.180 | 0.211 | 0.225 | 0.241 | 0.242 |
| 3.25 | 0.162 | 0.173 | 0.184 | 0.202 | 0.211 | 0.209 |
| 3.75 | 0.152 | 0.152 | 0.150 | 0.167 | 0.176 | 0.178 |
| 4.25 | 0.108 | 0.128 | 0.144 | 0.156 | 0.167 | 0.172 |
| 4.75 | 0.131 | 0.139 | 0.155 | 0.155 | 0.149 | 0.132 |
| 5.25 | 0.100 | 0.106 | 0.110 | 0.106 | 0.098 | 0.087 |
| 5.75 | 0.066 | 0.075 | 0.077 | 0.081 | 0.074 | 0.078 |
| 6.25 | 0.073 | 0.083 | 0.082 | 0.090 | 0.084 | 0.092 |
| 6.75 | 0.097 | 0.106 | 0.099 | 0.098 | 0.089 | 0.086 |
| 7.25 | 0.098 | 0.085 | 0.084 | 0.078 | 0.070 | 0.064 |
| 7.75 | 0.080 | 0.067 | 0.068 | 0.057 | 0.056 | 0.050 |
| 8.25 | 0.071 | 0.060 | 0.056 | 0.048 | 0.046 | 0.042 |
| 8.75 | 0.055 | 0.048 | 0.044 | 0.041 | 0.038 | 0.034 |
| 9.25 | 0.044 | 0.041 | 0.035 | 0.031 | 0.027 | 0.026 |
| 9.75 | 0.035 | 0.028 | 0.023 | 0.020 | 0.017 | 0.018 |
| 10.25 | 0.017 | 0.014 | 0.013 | 0.014 | 0.013 | 0.015 |
| 10.75 | 0.008 | 0.010 | 0.011 | 0.012 | 0.013 | 0.014 |
| 11.25 | 0.008 | 0.011 | 0.011 | 0.012 | 0.012 | 0.013 |
| 11.75 | 0.011 | 0.012 | 0.011 | 0.011 | 0.011 | 0.012 |
| 12.25 | 0.010 | 0.010 | 0.010 | 0.010 | 0.011 | 0.011 |
| 12.75 | 0.010 | 0.010 | 0.012 | 0.012 | 0.011 | 0.011 |
| 13.25 | 0.015 | 0.013 | 0.013 | 0.011 | 0.009 | 0.009 |
| 13.75 | 0.010 | 0.009 | 0.008 | 0.007 | 0.006 | 0.006 |
| 14.25 | 0.003 | 0.005 | 0.005 | 0.005 | 0.004 | 0.004 |
| 14.75 | 0.001 | 0.003 | 0.003 | 0.003 | 0.004 | 0.004 |
| 15.25 | 0.001 | 0.003 | 0.003 | 0.003 | 0.003 | 0.003 |
| 15.75 | 0.001 | 0.002 | 0.002 | 0.002 | 0.002 | 0.003 |
| 16.25 | 0.001 | 0.001 | 0.002 | 0.002 | 0.002 | 0.002 |
| 16.75 | 0.001 | 0.001 | 0.001 | 0.002 | 0.002 | 0.002 |
| 17.25 | 0.001 | 0.001 | 0.001 | 0.001 | 0.002 | 0.002 |
| 17.75 | 0.001 | 0.001 | 0.001 | 0.001 | 0.002 | 0.002 |
| 18.25 | 0.000 | 0.001 | 0.001 | 0.001 | 0.002 | 0.002 |
| 18.75 | 0.000 | 0.001 | 0.001 | 0.001 | 0.001 | 0.002 |
| 19.25 | 0.000 | 0.001 | 0.001 | 0.001 | 0.001 | 0.002 |
| 19.75 | 0.000 | 0.001 | 0.001 | 0.001 | 0.001 | 0.002 |
| 20.25 | 0.000 | 0.001 | 0.001 | 0.001 | 0.001 | 0.002 |
| 20.75 | 0.000 | 0.001 | 0.001 | 0.001 | 0.001 | 0.001 |
| 21.25 | 0.000 | 0.001 | 0.001 | 0.001 | 0.001 | 0.001 |
| 21.75 | 0.000 | 0.001 | 0.001 | 0.001 | 0.001 | 0.001 |
| 22.25 | 0.000 | 0.001 | 0.001 | 0.001 | 0.001 | 0.001 |
| 22.75 | 0.000 | 0.001 | 0.001 | 0.001 | 0.001 | 0.001 |
| 23.25 | 0.001 | 0.001 | 0.001 | 0.001 | 0.001 | 0.001 |
| 23.75 | 0.000 | 0.000 | 0.001 | 0.001 | 0.001 | 0.001 |
| 24.25 | 0.000 | 0.000 | 0.001 | 0.001 | 0.001 | 0.001 |
| 24.75 | 0.000 | 0.001 | 0.001 | 0.001 | 0.001 | 0.001 |
| 25.25 | 0.001 | 0.001 | 0.001 | 0.001 | 0.001 | 0.001 |
| 25.75 | 0.001 | 0.001 | 0.001 | 0.001 | 0.001 | 0.001 |
| 26.25 | 0.001 | 0.001 | 0.001 | 0.001 | 0.001 | 0.001 |
| 26.75 | 0.001 | 0.001 | 0.001 | 0.001 | 0.001 | 0.001 |
| 27.25 | 0.001 | 0.001 | 0.001 | 0.001 | 0.001 | 0.001 |

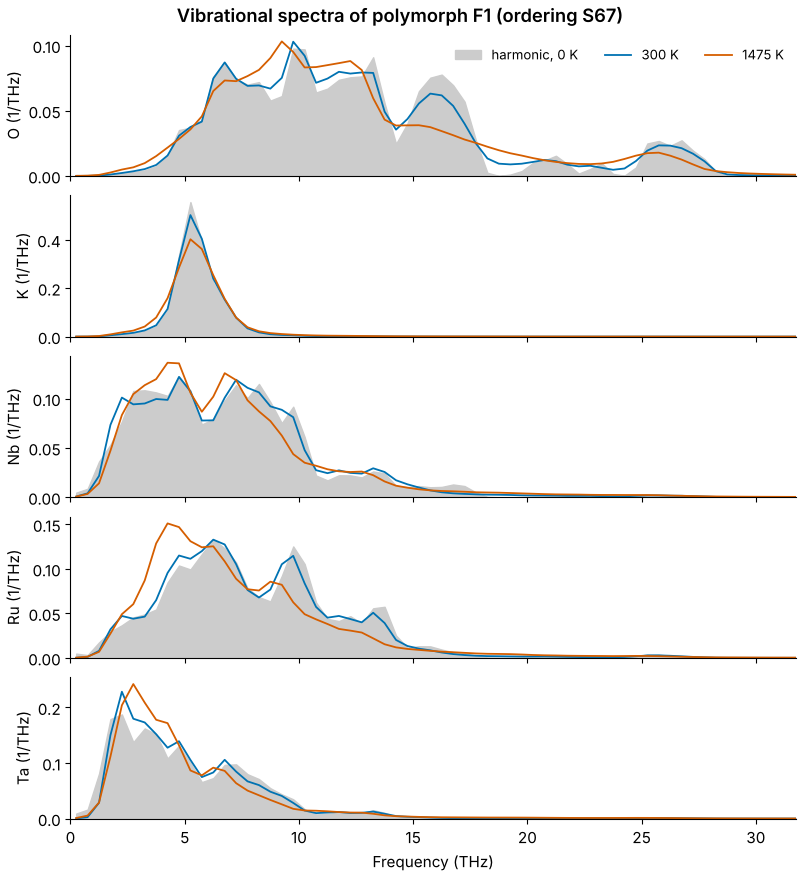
Each element's vibrational spectrum in polymorph F1 (ordering S67), from its velocities at 300 and 1475 K, over the harmonic spectrum of the same box at 0 K (grey). Each curve has an area of 1.

Each element's mean frequency is the first moment of its spectrum before smoothing, from 0.2 THz to a quarter above the highest harmonic mode. Broad tails count in it, so it can rise while the peaks fall. The table has it in THz, with the error from the scatter between parts of the run, and its change from the harmonic one.

| Element | Harmonic | 300 K | 600 K | 900 K | 1175 K | 1475 K |
| --- | --- | --- | --- | --- | --- | --- |
| O | 12.51 | 12.45 ± 0.06 (−0.5%) | 12.38 ± 0.05 (−1.1%) | 12.34 ± 0.04 (−1.4%) | 12.25 ± 0.05 (−2.1%) | 12.16 ± 0.02 (−2.8%) |
| K | 5.54 | 5.60 ± 0.01 (+1.0%) | 5.63 ± 0.01 (+1.7%) | 5.66 ± 0.01 (+2.1%) | 5.65 ± 0.02 (+2.0%) | 5.63 ± 0.02 (+1.6%) |
| Nb | 6.91 | 7.00 ± 0.04 (+1.3%) | 7.05 ± 0.02 (+2.2%) | 7.06 ± 0.04 (+2.2%) | 7.04 ± 0.03 (+1.9%) | 7.00 ± 0.03 (+1.3%) |
| Ru | 8.06 | 7.94 ± 0.03 (−1.4%) | 7.83 ± 0.02 (−2.8%) | 7.69 ± 0.03 (−4.5%) | 7.50 ± 0.04 (−6.8%) | 7.31 ± 0.02 (−9.2%) |
| Ta | 5.01 | 5.11 ± 0.06 (+2.0%) | 5.15 ± 0.06 (+2.9%) | 5.15 ± 0.05 (+2.9%) | 5.06 ± 0.05 (+1.0%) | 5.04 ± 0.01 (+0.6%) |

### Ordering F1-11

#### The box

Relaxed again in the learned potential, the cell has 45 atoms, with a = 8.801, b = 8.811 and c = 8.829 Å, α = 66.4°, β = 66.3° and γ = 66.5°. Its volume is 12.247 Å³ per atom, 1.1% less than in r²SCAN+rVV10. This is the smallest cell with its shortest edges, and all directions below refer to it.

| Atom | Element | x | y | z |
| --- | --- | --- | --- | --- |
| 1 | O | 0.2824 | 0.9424 | 0.1095 |
| 2 | O | 0.3341 | 0.8382 | 0.8194 |
| 3 | O | 0.1695 | 0.6663 | 0.1622 |
| 4 | O | 0.7236 | 0.0557 | 0.8906 |
| 5 | O | 0.7818 | 0.9452 | 0.6082 |
| 6 | O | 0.6137 | 0.7787 | 0.9394 |
| 7 | O | 0.1693 | 0.1635 | 0.6668 |
| 8 | O | 0.2261 | 0.0549 | 0.3872 |
| 9 | O | 0.0603 | 0.8891 | 0.7195 |
| 10 | O | 0.6144 | 0.2787 | 0.4430 |
| 11 | O | 0.6690 | 0.1680 | 0.1632 |
| 12 | O | 0.5031 | 0.0007 | 0.4967 |
| 13 | O | 0.0596 | 0.3857 | 0.2242 |
| 14 | O | 0.1161 | 0.2735 | 0.9503 |
| 15 | O | 0.9542 | 0.1107 | 0.2755 |
| 16 | O | 0.5029 | 0.4973 | 0.9984 |
| 17 | O | 0.5569 | 0.3858 | 0.7262 |
| 18 | O | 0.3920 | 0.2200 | 0.0583 |
| 19 | O | 0.9472 | 0.6082 | 0.7798 |
| 20 | O | 0.0017 | 0.4977 | 0.5033 |
| 21 | O | 0.8303 | 0.3292 | 0.8386 |
| 22 | O | 0.3905 | 0.7227 | 0.5545 |
| 23 | O | 0.4463 | 0.6108 | 0.2751 |
| 24 | O | 0.2789 | 0.4416 | 0.6131 |
| 25 | O | 0.8381 | 0.8327 | 0.3310 |
| 26 | O | 0.8899 | 0.7209 | 0.0558 |
| 27 | O | 0.7230 | 0.5555 | 0.3897 |
| 28 | K | 0.0052 | 0.9988 | 0.0008 |
| 29 | K | 0.4463 | 0.1080 | 0.7806 |
| 30 | K | 0.8936 | 0.2189 | 0.5580 |
| 31 | K | 0.3373 | 0.3297 | 0.3358 |
| 32 | K | 0.7817 | 0.4407 | 0.1137 |
| 33 | K | 0.2261 | 0.5542 | 0.8915 |
| 34 | K | 0.6675 | 0.6657 | 0.6707 |
| 35 | K | 0.1153 | 0.7775 | 0.4467 |
| 36 | K | 0.5579 | 0.8886 | 0.2247 |
| 37 | Nb | 0.3948 | 0.7198 | 0.0637 |
| 38 | Nb | 0.8394 | 0.8351 | 0.8371 |
| 39 | Nb | 0.5032 | 0.4961 | 0.5126 |
| 40 | Ru | 0.2810 | 0.9452 | 0.6097 |
| 41 | Ru | 0.1739 | 0.1630 | 0.1707 |
| 42 | Ru | 0.6098 | 0.2751 | 0.9522 |
| 43 | Ta | 0.7264 | 0.0524 | 0.3920 |
| 44 | Ta | 0.0561 | 0.3840 | 0.7309 |
| 45 | Ta | 0.9509 | 0.6039 | 0.2818 |

It was repeated 2×2×2 times, which gives 360 atoms and a box 15.5 Å wide at its narrowest. The time step was 2 fs, set by the lightest atom.

#### Heating until it flows

Three independent runs began at 100 K and were heated at 20 K/ps at zero pressure, with the cell free to change size and shape. The first run's table has every element. Each row is a mean over 2 ps. An element's order is the projection of its 20 strongest Bragg amplitudes on those of the crystal at rest, Re Σ F(hkl) F₀(hkl)* / Σ |F₀(hkl)|². Vibration lowers it gently, and melting takes it to 0. Its move is the mean squared shift, in Å², of its atoms' mean positions since two rows before. The order counts as lost from where its mean over the atoms stays under 0.25, which sliding layers or turning groups can bring about too. The box flows from where every element's move stays over 1.5 Å².

| T (K) | Enthalpy (meV/atom) | V (Å³/atom) | O order | K order | Nb order | Ru order | Ta order | Mean order | O move | K move | Nb move | Ru move | Ta move |
| --- | --- | --- | --- | --- | --- | --- | --- | --- | --- | --- | --- | --- | --- |
| 120 | 0.0 | 12.287 | 0.99 | 0.99 | 0.99 | 1.00 | 1.00 | 0.99 | 0.00 | 0.00 | 0.00 | 0.00 | 0.00 |
| 160 | 9.5 | 12.297 | 0.99 | 0.99 | 0.99 | 1.00 | 1.00 | 0.99 | 0.00 | 0.00 | 0.00 | 0.00 | 0.00 |
| 200 | 21.4 | 12.306 | 0.98 | 0.99 | 0.99 | 1.00 | 1.00 | 0.98 | 0.00 | 0.00 | 0.00 | 0.00 | 0.00 |
| 240 | 31.3 | 12.336 | 0.98 | 0.98 | 0.99 | 1.00 | 0.99 | 0.98 | 0.00 | 0.00 | 0.00 | 0.00 | 0.00 |
| 280 | 41.7 | 12.340 | 0.97 | 0.98 | 0.99 | 1.00 | 0.99 | 0.98 | 0.00 | 0.00 | 0.00 | 0.00 | 0.00 |
| 320 | 49.6 | 12.347 | 0.97 | 0.98 | 0.99 | 0.99 | 0.99 | 0.98 | 0.00 | 0.00 | 0.00 | 0.00 | 0.00 |
| 360 | 60.0 | 12.381 | 0.97 | 0.97 | 0.99 | 0.99 | 0.99 | 0.97 | 0.00 | 0.00 | 0.00 | 0.00 | 0.00 |
| 400 | 72.1 | 12.400 | 0.96 | 0.97 | 0.99 | 0.99 | 0.99 | 0.97 | 0.00 | 0.00 | 0.00 | 0.00 | 0.00 |
| 440 | 82.6 | 12.409 | 0.96 | 0.97 | 0.98 | 0.99 | 0.99 | 0.97 | 0.00 | 0.00 | 0.00 | 0.00 | 0.00 |
| 480 | 93.5 | 12.419 | 0.95 | 0.97 | 0.98 | 0.99 | 0.99 | 0.96 | 0.00 | 0.00 | 0.00 | 0.00 | 0.00 |
| 520 | 97.3 | 12.432 | 0.95 | 0.96 | 0.98 | 0.99 | 0.99 | 0.96 | 0.00 | 0.00 | 0.00 | 0.00 | 0.00 |
| 560 | 112.7 | 12.449 | 0.95 | 0.96 | 0.98 | 0.99 | 0.99 | 0.96 | 0.00 | 0.00 | 0.00 | 0.00 | 0.00 |
| 600 | 123.9 | 12.471 | 0.94 | 0.95 | 0.98 | 0.99 | 0.99 | 0.95 | 0.00 | 0.00 | 0.00 | 0.00 | 0.00 |
| 640 | 137.5 | 12.485 | 0.93 | 0.95 | 0.98 | 0.99 | 0.99 | 0.95 | 0.00 | 0.00 | 0.00 | 0.00 | 0.00 |
| 680 | 144.8 | 12.525 | 0.93 | 0.95 | 0.98 | 0.99 | 0.98 | 0.95 | 0.00 | 0.00 | 0.00 | 0.00 | 0.00 |
| 720 | 160.4 | 12.518 | 0.93 | 0.95 | 0.98 | 0.99 | 0.98 | 0.94 | 0.00 | 0.00 | 0.00 | 0.00 | 0.00 |
| 760 | 164.7 | 12.551 | 0.92 | 0.95 | 0.98 | 0.99 | 0.98 | 0.94 | 0.00 | 0.00 | 0.00 | 0.00 | 0.00 |
| 800 | 178.8 | 12.576 | 0.92 | 0.95 | 0.97 | 0.99 | 0.98 | 0.94 | 0.00 | 0.00 | 0.00 | 0.00 | 0.00 |
| 840 | 192.6 | 12.593 | 0.91 | 0.94 | 0.97 | 0.99 | 0.98 | 0.93 | 0.00 | 0.00 | 0.00 | 0.00 | 0.00 |
| 880 | 198.1 | 12.614 | 0.91 | 0.93 | 0.97 | 0.98 | 0.98 | 0.93 | 0.00 | 0.00 | 0.00 | 0.00 | 0.00 |
| 920 | 208.4 | 12.620 | 0.91 | 0.93 | 0.97 | 0.98 | 0.98 | 0.92 | 0.00 | 0.00 | 0.00 | 0.00 | 0.00 |
| 960 | 222.0 | 12.642 | 0.90 | 0.93 | 0.97 | 0.98 | 0.98 | 0.92 | 0.00 | 0.00 | 0.00 | 0.00 | 0.00 |
| 1000 | 230.8 | 12.687 | 0.90 | 0.93 | 0.97 | 0.98 | 0.98 | 0.92 | 0.00 | 0.00 | 0.00 | 0.00 | 0.00 |
| 1040 | 239.7 | 12.686 | 0.90 | 0.93 | 0.97 | 0.98 | 0.98 | 0.92 | 0.00 | 0.00 | 0.00 | 0.00 | 0.00 |
| 1080 | 249.6 | 12.696 | 0.89 | 0.92 | 0.96 | 0.98 | 0.97 | 0.91 | 0.00 | 0.00 | 0.00 | 0.00 | 0.00 |
| 1120 | 267.9 | 12.748 | 0.89 | 0.92 | 0.97 | 0.98 | 0.97 | 0.91 | 0.00 | 0.00 | 0.00 | 0.00 | 0.00 |
| 1160 | 279.8 | 12.734 | 0.88 | 0.91 | 0.96 | 0.98 | 0.97 | 0.91 | 0.00 | 0.00 | 0.00 | 0.00 | 0.00 |
| 1200 | 281.7 | 12.748 | 0.88 | 0.92 | 0.96 | 0.98 | 0.97 | 0.90 | 0.00 | 0.00 | 0.00 | 0.00 | 0.00 |
| 1240 | 294.2 | 12.709 | 0.87 | 0.91 | 0.96 | 0.98 | 0.97 | 0.90 | 0.00 | 0.00 | 0.00 | 0.00 | 0.00 |
| 1280 | 301.3 | 12.745 | 0.87 | 0.91 | 0.97 | 0.98 | 0.97 | 0.90 | 0.00 | 0.00 | 0.00 | 0.00 | 0.00 |
| 1320 | 307.7 | 12.839 | 0.87 | 0.90 | 0.96 | 0.98 | 0.97 | 0.90 | 0.00 | 0.00 | 0.00 | 0.00 | 0.00 |
| 1360 | 323.2 | 12.856 | 0.87 | 0.90 | 0.96 | 0.97 | 0.97 | 0.89 | 0.00 | 0.00 | 0.00 | 0.00 | 0.00 |
| 1400 | 347.3 | 12.865 | 0.85 | 0.90 | 0.96 | 0.97 | 0.96 | 0.88 | 0.00 | 0.00 | 0.00 | 0.00 | 0.00 |
| 1440 | 352.1 | 12.865 | 0.85 | 0.89 | 0.96 | 0.97 | 0.96 | 0.88 | 0.00 | 0.00 | 0.00 | 0.00 | 0.00 |
| 1480 | 366.5 | 12.917 | 0.84 | 0.89 | 0.96 | 0.97 | 0.96 | 0.87 | 0.00 | 0.00 | 0.00 | 0.00 | 0.00 |
| 1520 | 376.0 | 12.911 | 0.84 | 0.89 | 0.95 | 0.97 | 0.96 | 0.88 | 0.00 | 0.00 | 0.00 | 0.00 | 0.00 |
| 1560 | 390.0 | 12.957 | 0.84 | 0.89 | 0.95 | 0.97 | 0.96 | 0.87 | 0.00 | 0.00 | 0.00 | 0.00 | 0.00 |
| 1600 | 390.5 | 12.950 | 0.84 | 0.88 | 0.95 | 0.97 | 0.96 | 0.87 | 0.00 | 0.00 | 0.00 | 0.00 | 0.00 |
| 1640 | 405.0 | 12.997 | 0.83 | 0.88 | 0.95 | 0.96 | 0.96 | 0.87 | 0.00 | 0.00 | 0.00 | 0.00 | 0.00 |
| 1680 | 426.2 | 13.049 | 0.82 | 0.87 | 0.95 | 0.97 | 0.95 | 0.86 | 0.00 | 0.00 | 0.00 | 0.00 | 0.00 |
| 1720 | 441.3 | 13.135 | 0.81 | 0.86 | 0.94 | 0.96 | 0.95 | 0.85 | 0.00 | 0.00 | 0.00 | 0.00 | 0.00 |
| 1760 | 450.1 | 13.056 | 0.81 | 0.87 | 0.94 | 0.96 | 0.95 | 0.85 | 0.00 | 0.00 | 0.00 | 0.00 | 0.00 |
| 1800 | 457.2 | 13.144 | 0.81 | 0.87 | 0.95 | 0.96 | 0.95 | 0.85 | 0.00 | 0.00 | 0.00 | 0.00 | 0.00 |
| 1840 | 460.2 | 13.221 | 0.80 | 0.86 | 0.94 | 0.96 | 0.95 | 0.84 | 0.00 | 0.00 | 0.00 | 0.00 | 0.00 |
| 1880 | 491.6 | 13.160 | 0.79 | 0.86 | 0.94 | 0.96 | 0.95 | 0.84 | 0.00 | 0.00 | 0.00 | 0.00 | 0.00 |
| 1920 | 502.1 | 13.218 | 0.79 | 0.86 | 0.94 | 0.95 | 0.95 | 0.83 | 0.00 | 0.00 | 0.00 | 0.00 | 0.00 |
| 1960 | 501.4 | 13.149 | 0.79 | 0.86 | 0.94 | 0.96 | 0.95 | 0.83 | 0.00 | 0.00 | 0.00 | 0.00 | 0.00 |
| 2000 | 530.9 | 13.335 | 0.77 | 0.84 | 0.94 | 0.95 | 0.94 | 0.82 | 0.00 | 0.00 | 0.01 | 0.00 | 0.00 |
| 2040 | 523.7 | 13.248 | 0.78 | 0.85 | 0.93 | 0.95 | 0.94 | 0.83 | 0.00 | 0.00 | 0.00 | 0.00 | 0.00 |
| 2080 | 535.6 | 13.390 | 0.77 | 0.85 | 0.93 | 0.95 | 0.94 | 0.82 | 0.00 | 0.00 | 0.01 | 0.00 | 0.00 |
| 2120 | 563.0 | 13.453 | 0.76 | 0.84 | 0.93 | 0.94 | 0.94 | 0.81 | 0.00 | 0.00 | 0.01 | 0.00 | 0.00 |
| 2160 | 565.3 | 13.343 | 0.75 | 0.83 | 0.94 | 0.94 | 0.94 | 0.80 | 0.00 | 0.00 | 0.01 | 0.00 | 0.01 |
| 2200 | 583.5 | 13.534 | 0.73 | 0.82 | 0.92 | 0.93 | 0.93 | 0.79 | 0.01 | 0.00 | 0.01 | 0.01 | 0.01 |
| 2240 | 616.7 | 13.656 | 0.72 | 0.82 | 0.91 | 0.92 | 0.93 | 0.78 | 0.00 | 0.00 | 0.01 | 0.01 | 0.01 |
| 2280 | 593.2 | 13.502 | 0.74 | 0.82 | 0.93 | 0.94 | 0.93 | 0.79 | 0.00 | 0.00 | 0.01 | 0.01 | 0.01 |
| 2320 | 631.7 | 13.717 | 0.71 | 0.81 | 0.91 | 0.93 | 0.92 | 0.77 | 0.01 | 0.00 | 0.02 | 0.01 | 0.01 |
| 2360 | 625.3 | 13.701 | 0.72 | 0.80 | 0.92 | 0.92 | 0.92 | 0.78 | 0.01 | 0.00 | 0.01 | 0.01 | 0.01 |
| 2400 | 647.7 | 13.666 | 0.71 | 0.81 | 0.92 | 0.93 | 0.93 | 0.77 | 0.01 | 0.00 | 0.02 | 0.01 | 0.01 |
| 2440 | 657.3 | 13.955 | 0.68 | 0.80 | 0.90 | 0.91 | 0.91 | 0.75 | 0.01 | 0.00 | 0.02 | 0.02 | 0.02 |
| 2480 | 719.0 | 14.870 | 0.53 | 0.72 | 0.82 | 0.82 | 0.84 | 0.63 | 0.09 | 0.02 | 0.07 | 0.06 | 0.05 |
| 2520 | 828.9 | 18.423 | 0.11 | 0.26 | 0.37 | 0.35 | 0.47 | 0.19 | 2.87 | 1.35 | 1.39 | 1.96 | 1.09 |
| 2560 | 889.1 | 21.585 | 0.00 | 0.03 | 0.06 | 0.09 | 0.08 | 0.02 | 12.08 | 11.73 | 5.65 | 7.44 | 7.35 |
| 2600 | 910.6 | 23.871 | 0.00 | 0.00 | 0.00 | 0.01 | 0.01 | 0.00 | 21.95 | 29.73 | 10.84 | 19.19 | 15.89 |
| 2640 | 955.4 | 25.899 | -0.01 | 0.00 | 0.00 | 0.01 | 0.00 | -0.01 | 21.35 | 38.12 | 13.05 | 25.54 | 12.93 |

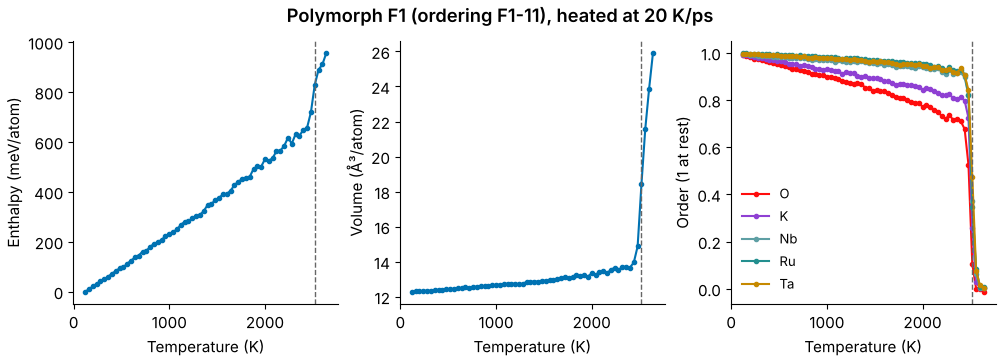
The enthalpy (from the first point), volume and each element's order as polymorph F1 (ordering F1-11) is heated at 20 K/ps in the learned potential. The dashed line, at 2520 K, is where the order's mean over the atoms falls under 0.25 for good.

Heated at 20 K/ps, the crystal lost its order at about 2520 K, and all its atoms flowed from about 2560 K. At 2640 K the box had swelled to twice its volume, as when something boils off. A perfect crystal with no surface superheats at this rate, so it would melt below where it flowed.

Another run, with the order's mean over the atoms, and the least move among the elements:

| T (K) | Enthalpy (meV/atom) | V (Å³/atom) | Mean order | Move |
| --- | --- | --- | --- | --- |
| 120 | 0.0 | 12.284 | 0.99 | 0.00 |
| 160 | 10.1 | 12.293 | 0.99 | 0.00 |
| 200 | 20.9 | 12.311 | 0.98 | 0.00 |
| 240 | 31.4 | 12.330 | 0.98 | 0.00 |
| 280 | 40.6 | 12.354 | 0.98 | 0.00 |
| 320 | 53.5 | 12.363 | 0.97 | 0.00 |
| 360 | 61.2 | 12.390 | 0.97 | 0.00 |
| 400 | 70.6 | 12.394 | 0.97 | 0.00 |
| 440 | 81.4 | 12.411 | 0.97 | 0.00 |
| 480 | 94.6 | 12.462 | 0.96 | 0.00 |
| 520 | 107.9 | 12.450 | 0.96 | 0.00 |
| 560 | 116.3 | 12.480 | 0.96 | 0.00 |
| 600 | 127.5 | 12.467 | 0.95 | 0.00 |
| 640 | 143.5 | 12.493 | 0.95 | 0.00 |
| 680 | 153.1 | 12.520 | 0.94 | 0.00 |
| 720 | 151.5 | 12.530 | 0.95 | 0.00 |
| 760 | 168.7 | 12.540 | 0.94 | 0.00 |
| 800 | 180.6 | 12.554 | 0.93 | 0.00 |
| 840 | 182.8 | 12.555 | 0.93 | 0.00 |
| 880 | 188.5 | 12.574 | 0.93 | 0.00 |
| 920 | 211.2 | 12.623 | 0.93 | 0.00 |
| 960 | 227.2 | 12.689 | 0.92 | 0.00 |
| 1000 | 234.7 | 12.670 | 0.92 | 0.00 |
| 1040 | 241.5 | 12.680 | 0.92 | 0.00 |
| 1080 | 252.9 | 12.686 | 0.91 | 0.00 |
| 1120 | 265.1 | 12.733 | 0.91 | 0.00 |
| 1160 | 270.9 | 12.753 | 0.91 | 0.00 |
| 1200 | 284.1 | 12.763 | 0.90 | 0.00 |
| 1240 | 295.1 | 12.793 | 0.90 | 0.00 |
| 1280 | 312.2 | 12.798 | 0.90 | 0.00 |
| 1320 | 320.6 | 12.838 | 0.89 | 0.00 |
| 1360 | 338.0 | 12.810 | 0.89 | 0.00 |
| 1400 | 338.0 | 12.833 | 0.89 | 0.00 |
| 1440 | 353.5 | 12.877 | 0.88 | 0.00 |
| 1480 | 363.3 | 12.910 | 0.87 | 0.00 |
| 1520 | 366.2 | 12.888 | 0.88 | 0.00 |
| 1560 | 382.4 | 12.918 | 0.87 | 0.00 |
| 1600 | 408.6 | 12.974 | 0.86 | 0.00 |
| 1640 | 412.6 | 13.013 | 0.86 | 0.00 |
| 1680 | 420.6 | 13.053 | 0.86 | 0.00 |
| 1720 | 419.6 | 13.019 | 0.86 | 0.00 |
| 1760 | 443.2 | 13.081 | 0.86 | 0.00 |
| 1800 | 471.8 | 13.097 | 0.84 | 0.00 |
| 1840 | 481.1 | 13.138 | 0.84 | 0.00 |
| 1880 | 474.6 | 13.200 | 0.84 | 0.00 |
| 1920 | 492.3 | 13.169 | 0.83 | 0.00 |
| 1960 | 500.8 | 13.292 | 0.82 | 0.00 |
| 2000 | 501.4 | 13.238 | 0.84 | 0.00 |
| 2040 | 513.4 | 13.182 | 0.83 | 0.00 |
| 2080 | 547.2 | 13.310 | 0.81 | 0.00 |
| 2120 | 535.6 | 13.330 | 0.82 | 0.00 |
| 2160 | 544.2 | 13.300 | 0.82 | 0.00 |
| 2200 | 569.4 | 13.427 | 0.81 | 0.00 |
| 2240 | 573.3 | 13.434 | 0.80 | 0.00 |
| 2280 | 590.0 | 13.499 | 0.79 | 0.00 |
| 2320 | 620.8 | 13.673 | 0.78 | 0.00 |
| 2360 | 669.3 | 13.758 | 0.75 | 0.00 |
| 2400 | 697.8 | 14.045 | 0.72 | 0.01 |
| 2440 | 697.0 | 14.284 | 0.72 | 0.01 |
| 2480 | 728.2 | 14.691 | 0.65 | 0.02 |
| 2520 | 831.9 | 18.336 | 0.22 | 1.34 |
| 2560 | 862.6 | 21.651 | 0.01 | 9.44 |
| 2600 | 913.8 | 23.466 | 0.00 | 12.01 |
| 2640 | 920.5 | 24.585 | 0.00 | 11.76 |

Another run, with the order's mean over the atoms, and the least move among the elements:

| T (K) | Enthalpy (meV/atom) | V (Å³/atom) | Mean order | Move |
| --- | --- | --- | --- | --- |
| 120 | 0.0 | 12.284 | 0.99 | 0.00 |
| 160 | 10.5 | 12.292 | 0.99 | 0.00 |
| 200 | 20.0 | 12.308 | 0.98 | 0.00 |
| 240 | 29.3 | 12.322 | 0.98 | 0.00 |
| 280 | 40.4 | 12.324 | 0.98 | 0.00 |
| 320 | 52.3 | 12.362 | 0.97 | 0.00 |
| 360 | 58.4 | 12.399 | 0.97 | 0.00 |
| 400 | 71.0 | 12.393 | 0.97 | 0.00 |
| 440 | 83.7 | 12.389 | 0.96 | 0.00 |
| 480 | 98.3 | 12.436 | 0.96 | 0.00 |
| 520 | 101.7 | 12.459 | 0.96 | 0.00 |
| 560 | 117.0 | 12.480 | 0.96 | 0.00 |
| 600 | 122.0 | 12.471 | 0.95 | 0.00 |
| 640 | 133.3 | 12.483 | 0.95 | 0.00 |
| 680 | 137.5 | 12.508 | 0.95 | 0.00 |
| 720 | 151.5 | 12.520 | 0.94 | 0.00 |
| 760 | 167.7 | 12.536 | 0.94 | 0.00 |
| 800 | 178.6 | 12.586 | 0.94 | 0.00 |
| 840 | 188.1 | 12.586 | 0.93 | 0.00 |
| 880 | 193.5 | 12.605 | 0.93 | 0.00 |
| 920 | 198.7 | 12.619 | 0.93 | 0.00 |
| 960 | 213.7 | 12.636 | 0.93 | 0.00 |
| 1000 | 224.1 | 12.649 | 0.92 | 0.00 |
| 1040 | 237.9 | 12.659 | 0.92 | 0.00 |
| 1080 | 245.6 | 12.689 | 0.92 | 0.00 |
| 1120 | 257.3 | 12.742 | 0.91 | 0.00 |
| 1160 | 276.7 | 12.789 | 0.91 | 0.00 |
| 1200 | 283.1 | 12.746 | 0.91 | 0.00 |
| 1240 | 293.8 | 12.739 | 0.90 | 0.00 |
| 1280 | 302.9 | 12.755 | 0.90 | 0.00 |
| 1320 | 324.4 | 12.840 | 0.89 | 0.00 |
| 1360 | 335.9 | 12.853 | 0.89 | 0.00 |
| 1400 | 340.6 | 12.893 | 0.89 | 0.00 |
| 1440 | 345.1 | 12.906 | 0.89 | 0.00 |
| 1480 | 360.9 | 12.901 | 0.88 | 0.00 |
| 1520 | 363.8 | 12.883 | 0.88 | 0.00 |
| 1560 | 377.2 | 12.957 | 0.87 | 0.00 |
| 1600 | 398.3 | 13.014 | 0.87 | 0.00 |
| 1640 | 395.4 | 12.956 | 0.87 | 0.00 |
| 1680 | 408.6 | 13.040 | 0.86 | 0.00 |
| 1720 | 424.1 | 13.098 | 0.86 | 0.00 |
| 1760 | 444.5 | 13.109 | 0.85 | 0.00 |
| 1800 | 466.1 | 13.168 | 0.84 | 0.00 |
| 1840 | 458.5 | 13.111 | 0.85 | 0.00 |
| 1880 | 478.6 | 13.130 | 0.83 | 0.00 |
| 1920 | 494.8 | 13.234 | 0.83 | 0.00 |
| 1960 | 504.3 | 13.306 | 0.83 | 0.00 |
| 2000 | 530.6 | 13.417 | 0.81 | 0.00 |
| 2040 | 504.5 | 13.232 | 0.83 | 0.00 |
| 2080 | 541.3 | 13.341 | 0.81 | 0.00 |
| 2120 | 545.6 | 13.318 | 0.82 | 0.00 |
| 2160 | 564.9 | 13.446 | 0.81 | 0.00 |
| 2200 | 580.6 | 13.504 | 0.80 | 0.00 |
| 2240 | 574.9 | 13.460 | 0.80 | 0.00 |
| 2280 | 584.2 | 13.525 | 0.79 | 0.00 |
| 2320 | 626.3 | 13.561 | 0.78 | 0.00 |
| 2360 | 646.1 | 13.703 | 0.77 | 0.00 |
| 2400 | 640.8 | 13.704 | 0.77 | 0.00 |
| 2440 | 655.7 | 13.829 | 0.77 | 0.00 |
| 2480 | 664.3 | 13.869 | 0.76 | 0.00 |
| 2520 | 698.5 | 14.046 | 0.73 | 0.00 |
| 2560 | 750.7 | 14.953 | 0.61 | 0.03 |
| 2600 | 864.9 | 19.518 | 0.16 | 1.70 |
| 2640 | 922.0 | 22.540 | 0.01 | 8.35 |
| 2680 | 940.5 | 24.177 | 0.00 | 9.63 |
| 2720 | 967.4 | 24.920 | 0.00 | 7.87 |

Read in the same way, the runs give:

| Run | Order lost (K) | Flows (K) |
| --- | --- | --- |
| 1 | 2520 | 2560 |
| 2 | 2520 | 2560 |
| 3 | 2600 | 2600 |

Over 3 independent heating runs the order was lost at 2547 ± 27 K. That error is the runs' scatter, and leaves out the potential's own. It is the standard error of the mean, or half the step between rows if that is larger.

#### The crystal beside its own melt

A second copy of the box was melted, and cooled to 1800 K. That melt and the crystal were each followed there for 8 ps at zero pressure. The enthalpy is from the crystal at rest. Errors are from five blocks, and are doubled, since blocks so short are correlated.

|  | Enthalpy (meV/atom) | V (Å³/atom) |
| --- | --- | --- |
| Crystal | 486.0 ± 6.6 | 13.147 ± 0.062 |
| Melt | 740.5 ± 1.1 | 24.146 ± 0.730 |

So the difference in enthalpy at that temperature is 740.5 − 486.0 = 255 ± 7 meV per atom, and the volume changes by 24.146/13.147 − 1 = 84%. A melt that is thick at that temperature may not have had time to settle, which those errors leave out. So large a change suggests that the melt holds a gas, and the difference in enthalpy serves below only as a unit.

A surface takes away the barrier to melting, so such a melt was stacked on a slab of the crystal 31.7 Å thick, cut across the c axis where that leaves the least dipole. That gave 1080 atoms, 62.8 Å long, with two interfaces of 299 Å². Copies settled for 4 ps at each temperature and then ran for 40 ps at zero pressure. Melting takes up heat and freezing gives it out, so the enthalpy shows which side grows. The table has it in meV per atom, from the mean of each run's first three values.

| Time (ps) | 1430 K | 1610 K | 1790 K | 1970 K | 2150 K | 2330 K |
| --- | --- | --- | --- | --- | --- | --- |
| 1 | 4.0 | -2.2 | 6.5 | -9.8 | -20.4 | -36.2 |
| 3 | 5.1 | -1.5 | -6.6 | 4.6 | -5.2 | -4.7 |
| 5 | -9.1 | 3.8 | 0.1 | 5.3 | 25.6 | 40.8 |
| 7 | -7.2 | 5.9 | 3.5 | 4.9 | 44.4 | 39.7 |
| 9 | -5.5 | 5.9 | 8.4 | 18.9 | 52.9 | 50.0 |
| 11 | -8.5 | -4.8 | 13.2 | 27.3 | 68.4 | 56.3 |
| 13 | -6.3 | -4.7 | 22.2 | 44.3 | 70.7 | 60.4 |
| 15 | -14.7 | -12.9 | 12.1 | 52.5 | 72.9 | 70.0 |
| 17 | -10.3 | -14.1 | 24.2 | 52.9 | 74.1 | 66.0 |
| 19 | -11.7 | -8.9 | 35.6 | 79.8 | 78.6 | 81.2 |
| 21 | -6.9 | -0.3 | 18.6 | 85.9 | 76.2 | 66.5 |
| 23 | -7.6 | 2.6 | 16.6 | 99.3 | 87.8 | 70.0 |
| 25 | -1.9 | -7.1 | 31.1 | 97.3 | 87.3 | 78.6 |
| 27 | -3.1 | -12.5 | 29.5 | 97.9 | 78.1 | 71.4 |
| 29 | -9.4 | -2.2 | 47.4 | 110.4 | 90.8 | 81.5 |
| 31 | -9.0 | -7.0 | 40.3 | 109.9 | 93.9 | 74.5 |
| 33 | -6.8 | -5.2 | 41.1 | 104.7 | 83.2 | 71.9 |
| 35 | -17.1 | -8.4 | 52.2 | 108.9 | 86.9 | 73.0 |
| 37 | -9.1 | 1.8 | 67.0 | 106.4 | 93.3 | 68.6 |
| 39 | -10.8 | 4.7 | 65.3 | 113.0 | 90.6 | 77.5 |

The mean of the last three values, over the melt's excess enthalpy of 255 meV per atom, is the run's rise. It misses what melted sooner, so it can be small in a hot run whose slab has gone. Its error is from the scatter between successive values, taken 1.6 times since they are correlated. The table also gives the share of each element's atoms in the slab that ended within 1.5 Å of where they began, and the share of the melt's atoms within 0.7 Å of the crystal's lattice, carried on beyond its faces, at the start and at the end. A run melts if its rise is over 6% and over twice its error. If instead no element kept 30% of its places, its slab counts as gone, by melting while it settled, provided that a colder run melted. Otherwise it has only left its places, as sliding would do too. It grows if half the melt ends on the lattice, or if the enthalpy fell by 6% and the share on the lattice rose by 10 points, since a cold melt also gives out heat by relaxing.

| T (K) | Rise (%) | O kept (%) | K kept (%) | Nb kept (%) | Ru kept (%) | Ta kept (%) | Melt on the lattice (%) | Verdict |
| --- | --- | --- | --- | --- | --- | --- | --- | --- |
| 1430 | -5 ± 2 | 94 | 92 | 98 | 96 | 100 | 6 to 5 | steady |
| 1610 | 0 ± 2 | 84 | 86 | 94 | 88 | 98 | 8 to 6 | steady |
| 1790 | 24 ± 4 | 51 | 53 | 60 | 54 | 56 | 4 to 6 | melts |
| 1970 | 43 ± 3 | 0 | 0 | 0 | 0 | 0 | 5 to 4 | melts |
| 2150 | 35 ± 4 | 0 | 0 | 0 | 0 | 0 | 2 to 4 | melts |
| 2330 | 29 ± 5 | 0 | 0 | 0 | 0 | 0 | 6 to 3 | melts |

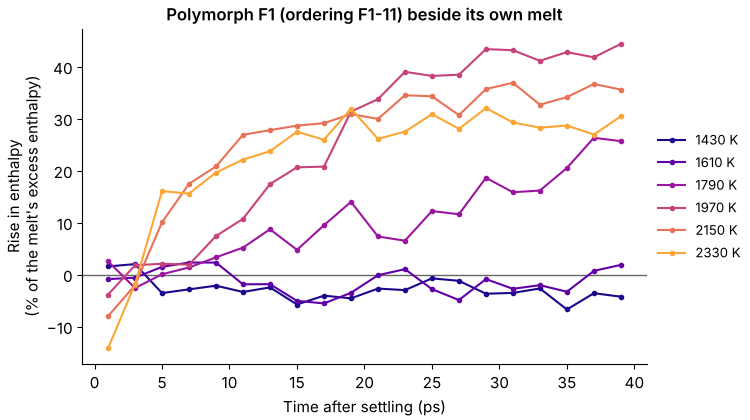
The enthalpy of a box of polymorph F1 (ordering F1-11) and its melt against time, at 6 temperatures, from each run's start and as a share of the melt's excess enthalpy. A rising line is melting, and a falling one is growth or a relaxing melt. A level line is a slab that neither melts nor grows, or one that has already gone.

Beside its own melt it melted from 1790 K, and at 1610 K did not clearly melt in 40 ps. It was never seen to grow, so the melting point may be well below 1790 K, and below runs in which the slab stood. A complex crystal grows far more slowly than it melts, and a slab this thin can melt a little below the bulk. This is melting to a liquid of the same composition, and a real sample may first split into other compounds, which takes longer than any of these runs.

#### Runs at fixed temperatures

Independent runs began from the crystal at rest. Each settled for 10 ps and was measured for 20 ps at zero pressure, and then ran for 20 ps in its mean cell with a weak thermostat, so that the vibrations are undisturbed. The temperatures were chosen from the runs above. The enthalpy is measured from the crystal at rest, and errors are from five blocks.

| T set (K) | T found (K) | Enthalpy (meV/atom) | V (Å³/atom) | a (Å) | b (Å) | c (Å) | α (°) | β (°) | γ (°) |
| --- | --- | --- | --- | --- | --- | --- | --- | --- | --- |
| 300 | 305 | 79.2 ± 1.1 | 12.354 ± 0.004 | 8.831 ± 0.002 | 8.844 ± 0.003 | 8.845 ± 0.004 | 66.37 ± 0.02 | 66.42 ± 0.03 | 66.43 ± 0.01 |
| 650 | 645 | 168.5 ± 1.1 | 12.501 ± 0.005 | 8.869 ± 0.002 | 8.877 ± 0.002 | 8.874 ± 0.001 | 66.41 ± 0.03 | 66.40 ± 0.03 | 66.49 ± 0.04 |
| 975 | 981 | 257.6 ± 1.2 | 12.651 ± 0.006 | 8.902 ± 0.004 | 8.918 ± 0.008 | 8.911 ± 0.004 | 66.38 ± 0.04 | 66.43 ± 0.04 | 66.42 ± 0.08 |
| 1300 | 1331 | 353.6 ± 3.6 | 12.824 ± 0.008 | 8.938 ± 0.005 | 8.962 ± 0.008 | 8.952 ± 0.003 | 66.44 ± 0.03 | 66.38 ± 0.03 | 66.43 ± 0.05 |
| 1650 | 1654 | 446.2 ± 2.4 | 13.041 ± 0.016 | 8.978 ± 0.007 | 9.012 ± 0.009 | 9.005 ± 0.006 | 66.35 ± 0.06 | 66.40 ± 0.09 | 66.63 ± 0.05 |

A run that is still changing shows a drift. These are successive tenths of each measured stretch, as the enthalpy in meV per atom and V in Å³ per atom.

| Tenth | 300 K | 650 K | 975 K | 1300 K | 1650 K |
| --- | --- | --- | --- | --- | --- |
| 1 | 80.7, 12.360 | 169.6, 12.522 | 252.4, 12.642 | 357.3, 12.835 | 442.3, 13.016 |
| 2 | 80.2, 12.346 | 173.6, 12.500 | 262.4, 12.627 | 366.8, 12.839 | 434.5, 12.959 |
| 3 | 81.7, 12.374 | 169.0, 12.481 | 262.3, 12.666 | 357.8, 12.814 | 459.7, 13.041 |
| 4 | 83.3, 12.364 | 170.8, 12.513 | 258.8, 12.656 | 351.7, 12.816 | 441.7, 13.051 |
| 5 | 78.2, 12.349 | 171.6, 12.510 | 257.2, 12.651 | 348.0, 12.819 | 442.0, 13.056 |
| 6 | 75.7, 12.364 | 165.0, 12.502 | 250.7, 12.644 | 353.9, 12.878 | 458.6, 13.087 |
| 7 | 80.8, 12.354 | 166.1, 12.496 | 252.4, 12.662 | 362.5, 12.860 | 447.9, 13.013 |
| 8 | 78.2, 12.341 | 166.6, 12.513 | 261.0, 12.669 | 355.8, 12.780 | 449.8, 13.041 |
| 9 | 76.3, 12.348 | 163.2, 12.475 | 261.9, 12.641 | 339.4, 12.792 | 444.2, 13.068 |
| 10 | 76.5, 12.337 | 169.0, 12.493 | 257.5, 12.652 | 343.2, 12.809 | 440.9, 13.080 |

Straight lines were put through the runs at 300, 650, 975, 1300 and 1650 K. They take the two coldest runs, and further ones for as long as the framework stands, no element diffuses and the relaxed frame stays within 3 meV per atom of the coldest's (below). A line's slope is Σ (T − T̄) y / Σ (T − T̄)², where T is the temperature found and Σ (T − T̄)² = 1145277 K². With y = ln V, the volume's expansion is 45.274/1145277 = 40 ± 2 × 10⁻⁶/K. The same for a, b and c gives 12 ± 1, 14 ± 1 and 13 ± 1 × 10⁻⁶/K. With y the enthalpy in meV, the heat capacity is 311057/1145277 = 0.2716 meV/K per atom, or 3.15 ± 0.03 k. The errors are from the blocks' errors, or from the points' scatter about the line where that is larger. These are means over that range with classical nuclei, and a classical harmonic crystal has exactly 3 k.

#### Whether it survives

The last frame of each run was relaxed at 0 K, cell and all. A crystal that only vibrated returns to its starting energy, one that gathered defects ends above it, and an end below it is a lower structure or distortion that this box can hold. The framework counts as standing if the order's mean over the atoms is over 0.2 and some element's is over 0.3.

| T (K) | O order | K order | Nb order | Ru order | Ta order | Mean order | Relaxed energy (meV/atom) | Relaxed V (Å³/atom) | Atoms off their sites |
| --- | --- | --- | --- | --- | --- | --- | --- | --- | --- |
| 300 | 0.97 | 0.98 | 0.99 | 1.00 | 0.99 | 0.98 | 0.3 | 12.231 | 0 |
| 650 | 0.93 | 0.95 | 0.98 | 0.99 | 0.99 | 0.95 | 0.1 | 12.242 | 0 |
| 975 | 0.90 | 0.93 | 0.97 | 0.98 | 0.98 | 0.92 | 0.2 | 12.236 | 0 |
| 1300 | 0.86 | 0.91 | 0.96 | 0.98 | 0.97 | 0.89 | 0.2 | 12.240 | 0 |
| 1650 | 0.82 | 0.88 | 0.95 | 0.97 | 0.96 | 0.86 | 0.3 | 12.233 | 0 |

The framework stood for 50 ps at 300, 650, 975, 1300 and 1650 K. Relaxed at 0 K, the last frame from 300, 650, 975, 1300 and 1650 K returned to the starting structure. No element's own diffusion was resolved while the framework stood.

#### Thermal motion

The atoms' paths were followed over the last 40 ps of each run.

The mean squared displacement of O, in Å²:

| Time (ps) | 300 K | 650 K | 975 K | 1300 K | 1650 K |
| --- | --- | --- | --- | --- | --- |
| 0.05 | 0.039 | 0.085 | 0.129 | 0.176 | 0.229 |
| 0.10 | 0.033 | 0.070 | 0.108 | 0.148 | 0.201 |
| 0.15 | 0.026 | 0.058 | 0.095 | 0.136 | 0.190 |
| 0.25 | 0.030 | 0.065 | 0.100 | 0.139 | 0.189 |
| 0.45 | 0.028 | 0.059 | 0.093 | 0.130 | 0.178 |
| 0.75 | 0.027 | 0.060 | 0.095 | 0.134 | 0.186 |
| 1.35 | 0.029 | 0.062 | 0.097 | 0.136 | 0.186 |
| 2.30 | 0.028 | 0.062 | 0.097 | 0.137 | 0.186 |
| 4.00 | 0.028 | 0.063 | 0.098 | 0.136 | 0.187 |
| 6.00 | 0.028 | 0.063 | 0.098 | 0.135 | 0.185 |
| 8.00 | 0.029 | 0.063 | 0.098 | 0.136 | 0.187 |
| 10.00 | 0.028 | 0.063 | 0.099 | 0.136 | 0.191 |
| 12.00 | 0.029 | 0.063 | 0.095 | 0.136 | 0.186 |
| 14.00 | 0.028 | 0.063 | 0.097 | 0.131 | 0.189 |
| 16.00 | 0.029 | 0.061 | 0.097 | 0.134 | 0.188 |

The mean squared displacement of K, in Å²:

| Time (ps) | 300 K | 650 K | 975 K | 1300 K | 1650 K |
| --- | --- | --- | --- | --- | --- |
| 0.05 | 0.036 | 0.078 | 0.119 | 0.159 | 0.200 |
| 0.10 | 0.063 | 0.135 | 0.208 | 0.280 | 0.361 |
| 0.15 | 0.031 | 0.069 | 0.113 | 0.158 | 0.220 |
| 0.25 | 0.043 | 0.093 | 0.143 | 0.191 | 0.244 |
| 0.45 | 0.039 | 0.083 | 0.128 | 0.171 | 0.221 |
| 0.75 | 0.032 | 0.070 | 0.111 | 0.157 | 0.211 |
| 1.35 | 0.035 | 0.077 | 0.121 | 0.165 | 0.217 |
| 2.30 | 0.036 | 0.079 | 0.120 | 0.164 | 0.219 |
| 4.00 | 0.035 | 0.078 | 0.121 | 0.166 | 0.216 |
| 6.00 | 0.037 | 0.076 | 0.118 | 0.161 | 0.216 |
| 8.00 | 0.035 | 0.078 | 0.122 | 0.167 | 0.216 |
| 10.00 | 0.037 | 0.076 | 0.120 | 0.171 | 0.217 |
| 12.00 | 0.037 | 0.075 | 0.119 | 0.164 | 0.212 |
| 14.00 | 0.036 | 0.079 | 0.116 | 0.158 | 0.218 |
| 16.00 | 0.035 | 0.076 | 0.126 | 0.165 | 0.219 |

The mean squared displacement of Nb, in Å²:

| Time (ps) | 300 K | 650 K | 975 K | 1300 K | 1650 K |
| --- | --- | --- | --- | --- | --- |
| 0.05 | 0.013 | 0.028 | 0.043 | 0.058 | 0.074 |
| 0.10 | 0.025 | 0.052 | 0.082 | 0.109 | 0.144 |
| 0.15 | 0.032 | 0.063 | 0.095 | 0.123 | 0.165 |
| 0.25 | 0.033 | 0.057 | 0.081 | 0.105 | 0.141 |
| 0.45 | 0.019 | 0.038 | 0.059 | 0.082 | 0.115 |
| 0.75 | 0.028 | 0.047 | 0.069 | 0.096 | 0.131 |
| 1.35 | 0.024 | 0.046 | 0.071 | 0.096 | 0.133 |
| 2.30 | 0.025 | 0.047 | 0.070 | 0.096 | 0.132 |
| 4.00 | 0.025 | 0.047 | 0.072 | 0.096 | 0.130 |
| 6.00 | 0.025 | 0.047 | 0.068 | 0.101 | 0.132 |
| 8.00 | 0.024 | 0.048 | 0.072 | 0.090 | 0.130 |
| 10.00 | 0.025 | 0.044 | 0.072 | 0.098 | 0.138 |
| 12.00 | 0.024 | 0.046 | 0.072 | 0.097 | 0.133 |
| 14.00 | 0.025 | 0.047 | 0.068 | 0.091 | 0.127 |
| 16.00 | 0.025 | 0.046 | 0.074 | 0.090 | 0.133 |

The mean squared displacement of Ru, in Å²:

| Time (ps) | 300 K | 650 K | 975 K | 1300 K | 1650 K |
| --- | --- | --- | --- | --- | --- |
| 0.05 | 0.011 | 0.025 | 0.038 | 0.051 | 0.068 |
| 0.10 | 0.017 | 0.038 | 0.063 | 0.088 | 0.125 |
| 0.15 | 0.017 | 0.038 | 0.061 | 0.086 | 0.129 |
| 0.25 | 0.017 | 0.033 | 0.051 | 0.071 | 0.099 |
| 0.45 | 0.011 | 0.025 | 0.041 | 0.058 | 0.088 |
| 0.75 | 0.015 | 0.029 | 0.046 | 0.067 | 0.098 |
| 1.35 | 0.014 | 0.030 | 0.048 | 0.068 | 0.099 |
| 2.30 | 0.014 | 0.030 | 0.048 | 0.070 | 0.099 |
| 4.00 | 0.014 | 0.029 | 0.048 | 0.068 | 0.098 |
| 6.00 | 0.014 | 0.030 | 0.047 | 0.068 | 0.101 |
| 8.00 | 0.014 | 0.029 | 0.048 | 0.068 | 0.098 |
| 10.00 | 0.014 | 0.028 | 0.047 | 0.069 | 0.102 |
| 12.00 | 0.014 | 0.030 | 0.048 | 0.066 | 0.096 |
| 14.00 | 0.013 | 0.027 | 0.049 | 0.060 | 0.098 |
| 16.00 | 0.014 | 0.030 | 0.048 | 0.071 | 0.099 |

The mean squared displacement of Ta, in Å²:

| Time (ps) | 300 K | 650 K | 975 K | 1300 K | 1650 K |
| --- | --- | --- | --- | --- | --- |
| 0.05 | 0.008 | 0.018 | 0.028 | 0.037 | 0.047 |
| 0.10 | 0.020 | 0.043 | 0.070 | 0.092 | 0.119 |
| 0.15 | 0.028 | 0.057 | 0.093 | 0.122 | 0.161 |
| 0.25 | 0.026 | 0.050 | 0.079 | 0.105 | 0.142 |
| 0.45 | 0.012 | 0.027 | 0.046 | 0.065 | 0.094 |
| 0.75 | 0.021 | 0.038 | 0.060 | 0.087 | 0.119 |
| 1.35 | 0.018 | 0.037 | 0.062 | 0.083 | 0.113 |
| 2.30 | 0.019 | 0.039 | 0.061 | 0.085 | 0.116 |
| 4.00 | 0.019 | 0.038 | 0.061 | 0.085 | 0.114 |
| 6.00 | 0.019 | 0.038 | 0.064 | 0.085 | 0.113 |
| 8.00 | 0.019 | 0.037 | 0.062 | 0.084 | 0.109 |
| 10.00 | 0.018 | 0.037 | 0.064 | 0.079 | 0.117 |
| 12.00 | 0.019 | 0.032 | 0.064 | 0.081 | 0.113 |
| 14.00 | 0.018 | 0.037 | 0.064 | 0.085 | 0.121 |
| 16.00 | 0.019 | 0.037 | 0.063 | 0.084 | 0.114 |

U is the variance of an atom's position along one direction, for the atoms that kept to one site, with their mean position over each picosecond within 1 Å of it, and B = 8π²U is the thermal factor that diffraction would measure. Their errors are from the scatter among copies of one site, and from how far the run was off its temperature, and are doubled, since the copies don't move independently. The counts and the furthest move compare an atom's mean position in the last picosecond with that in the first, so they leave out vibration and fast turning. D is a sixth of the slope of the mean squared displacement, between a tenth and four tenths of the run. It is resolved if it's over three times its error, from resampling the atoms, and ten atoms went beyond 2 Å, or if it's over twice its error and five went beyond 6 Å. The element then diffuses if two went beyond 6 Å, and otherwise D is an upper limit. Short of that, it changes place if any atom went beyond 2 Å, and strays if over a quarter of its atoms didn't keep to one site. Otherwise it vibrates, off its site if half its atoms ended over 0.5 Å from any.

| T (K) | Element | Atoms | Kept one site | Median from a site (Å) | U (Å²) | B (Å²) | Over 2 Å | Over 6 Å | Furthest (Å) | D (cm²/s) | Verdict |
| --- | --- | --- | --- | --- | --- | --- | --- | --- | --- | --- | --- |
| 300 | O | 216 | 216 | 0.02 | 0.0047 ± 0.0002 | 0.37 ± 0.01 | 0 | 0 | 0.0 | not resolved | vibrates |
| 300 | K | 72 | 72 | 0.02 | 0.0059 ± 0.0002 | 0.47 ± 0.02 | 0 | 0 | 0.0 | not resolved | vibrates |
| 300 | Nb | 24 | 24 | 0.07 | 0.0042 ± 0.0002 | 0.33 ± 0.01 | 0 | 0 | 0.1 | not resolved | vibrates |
| 300 | Ru | 24 | 24 | 0.02 | 0.0023 ± 0.0001 | 0.18 ± 0.01 | 0 | 0 | 0.0 | not resolved | vibrates |
| 300 | Ta | 24 | 24 | 0.03 | 0.0032 ± 0.0001 | 0.25 ± 0.01 | 0 | 0 | 0.0 | not resolved | vibrates |
| 650 | O | 216 | 216 | 0.02 | 0.0104 ± 0.0002 | 0.82 ± 0.01 | 0 | 0 | 0.1 | not resolved | vibrates |
| 650 | K | 72 | 72 | 0.02 | 0.0129 ± 0.0003 | 1.02 ± 0.02 | 0 | 0 | 0.0 | not resolved | vibrates |
| 650 | Nb | 24 | 24 | 0.06 | 0.0079 ± 0.0002 | 0.62 ± 0.01 | 0 | 0 | 0.1 | not resolved | vibrates |
| 650 | Ru | 24 | 24 | 0.02 | 0.0050 ± 0.0001 | 0.40 ± 0.01 | 0 | 0 | 0.0 | not resolved | vibrates |
| 650 | Ta | 24 | 24 | 0.03 | 0.0064 ± 0.0002 | 0.51 ± 0.02 | 0 | 0 | 0.0 | not resolved | vibrates |
| 975 | O | 216 | 216 | 0.03 | 0.0163 ± 0.0002 | 1.29 ± 0.02 | 0 | 0 | 0.1 | not resolved | vibrates |
| 975 | K | 72 | 72 | 0.03 | 0.0203 ± 0.0003 | 1.60 ± 0.03 | 0 | 0 | 0.1 | not resolved | vibrates |
| 975 | Nb | 24 | 24 | 0.07 | 0.0119 ± 0.0002 | 0.94 ± 0.01 | 0 | 0 | 0.1 | not resolved | vibrates |
| 975 | Ru | 24 | 24 | 0.03 | 0.0081 ± 0.0001 | 0.64 ± 0.01 | 0 | 0 | 0.1 | not resolved | vibrates |
| 975 | Ta | 24 | 24 | 0.04 | 0.0104 ± 0.0002 | 0.82 ± 0.02 | 0 | 0 | 0.1 | not resolved | vibrates |
| 1300 | O | 216 | 216 | 0.03 | 0.0228 ± 0.0011 | 1.80 ± 0.09 | 0 | 0 | 0.1 | not resolved | vibrates |
| 1300 | K | 72 | 72 | 0.03 | 0.0276 ± 0.0014 | 2.18 ± 0.11 | 0 | 0 | 0.1 | not resolved | vibrates |
| 1300 | Nb | 24 | 24 | 0.08 | 0.0160 ± 0.0008 | 1.26 ± 0.06 | 0 | 0 | 0.2 | not resolved | vibrates |
| 1300 | Ru | 24 | 24 | 0.03 | 0.0114 ± 0.0006 | 0.90 ± 0.05 | 0 | 0 | 0.1 | not resolved | vibrates |
| 1300 | Ta | 24 | 24 | 0.04 | 0.0141 ± 0.0007 | 1.11 ± 0.06 | 0 | 0 | 0.1 | not resolved | vibrates |
| 1650 | O | 216 | 216 | 0.04 | 0.0310 ± 0.0002 | 2.45 ± 0.02 | 0 | 0 | 0.2 | not resolved | vibrates |
| 1650 | K | 72 | 72 | 0.03 | 0.0364 ± 0.0005 | 2.87 ± 0.04 | 0 | 0 | 0.1 | not resolved | vibrates |
| 1650 | Nb | 24 | 24 | 0.09 | 0.0218 ± 0.0003 | 1.72 ± 0.03 | 0 | 0 | 0.1 | not resolved | vibrates |
| 1650 | Ru | 24 | 24 | 0.05 | 0.0165 ± 0.0003 | 1.30 ± 0.03 | 0 | 0 | 0.1 | not resolved | vibrates |
| 1650 | Ta | 24 | 24 | 0.06 | 0.0191 ± 0.0004 | 1.51 ± 0.03 | 0 | 0 | 0.1 | not resolved | vibrates |

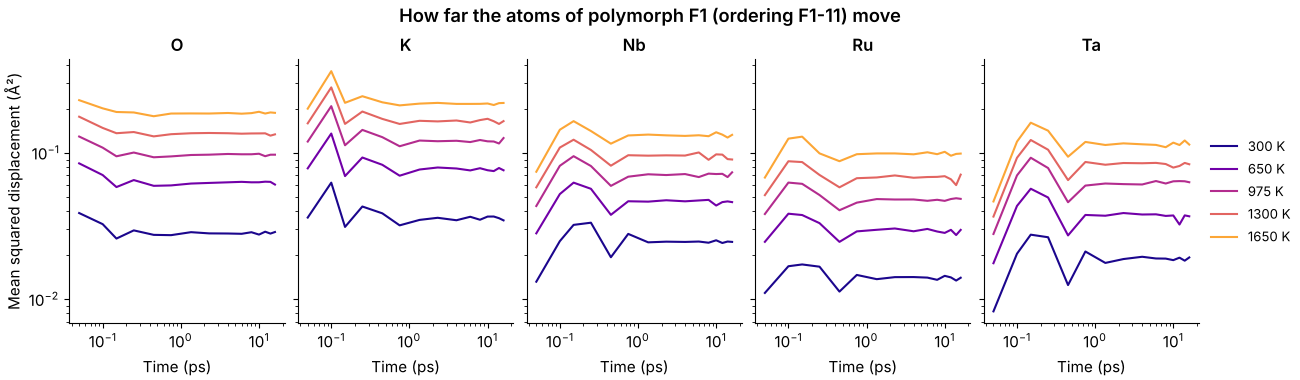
Each element's mean squared displacement against time in polymorph F1 (ordering F1-11), with no defects put in. A level line is bounded motion, such as vibration or a group's turning, and one that keeps rising is hopping, diffusion or the sliding of layers or chains.

#### Radial distributions

g(r) is the density of one element's atoms at a distance r from another's, over their mean density. It was gathered in the mean cell in steps of 0.05 Å, and is printed in steps of 0.1 Å from the first that isn't empty.

At 300 K:

| r (Å) | O–O | O–K | O–Nb | O–Ru | O–Ta | K–K | K–Nb | K–Ru | K–Ta | Nb–Nb | Nb–Ru | Nb–Ta | Ru–Ru | Ru–Ta | Ta–Ta |
| --- | --- | --- | --- | --- | --- | --- | --- | --- | --- | --- | --- | --- | --- | --- | --- |
| 1.75 | 0 | 0 | 0.05 | 0.05 | 0.01 | 0 | 0 | 0 | 0 | 0 | 0 | 0 | 0 | 0 | 0 |
| 1.85 | 0 | 0 | 3.61 | 5.06 | 2.46 | 0 | 0 | 0 | 0 | 0 | 0 | 0 | 0 | 0 | 0 |
| 1.95 | 0 | 0 | 11.29 | 14.58 | 12.53 | 0 | 0 | 0 | 0 | 0 | 0 | 0 | 0 | 0 | 0 |
| 2.05 | 0 | 0 | 7.55 | 5.79 | 8.38 | 0 | 0 | 0 | 0 | 0 | 0 | 0 | 0 | 0 | 0 |
| 2.15 | 0 | 0 | 2.14 | 0.23 | 1.41 | 0 | 0 | 0 | 0 | 0 | 0 | 0 | 0 | 0 | 0 |
| 2.25 | 0 | 0 | 0.24 | 0.01 | 0.09 | 0 | 0 | 0 | 0 | 0 | 0 | 0 | 0 | 0 | 0 |
| 2.35 | 0 | 0 | 0.02 | 0 | 0.01 | 0 | 0 | 0 | 0 | 0 | 0 | 0 | 0 | 0 | 0 |
| 2.45 | 0 | 0.03 | 0 | 0 | 0 | 0 | 0 | 0 | 0 | 0 | 0 | 0 | 0 | 0 | 0 |
| 2.55 | 0.08 | 0.61 | 0 | 0 | 0 | 0 | 0 | 0 | 0 | 0 | 0 | 0 | 0 | 0 | 0 |
| 2.65 | 1.72 | 4.07 | 0 | 0 | 0 | 0 | 0 | 0 | 0 | 0 | 0 | 0 | 0 | 0 | 0 |
| 2.75 | 7.14 | 9.05 | 0 | 0 | 0 | 0 | 0 | 0 | 0 | 0 | 0 | 0 | 0 | 0 | 0 |
| 2.85 | 6.40 | 7.81 | 0 | 0 | 0 | 0 | 0 | 0 | 0 | 0 | 0 | 0 | 0 | 0 | 0 |
| 2.95 | 1.36 | 3.04 | 0 | 0 | 0 | 0 | 0 | 0 | 0 | 0 | 0 | 0 | 0 | 0 | 0 |
| 3.05 | 0.07 | 0.56 | 0 | 0 | 0 | 0 | 0 | 0 | 0 | 0 | 0 | 0 | 0 | 0 | 0 |
| 3.15 | 0 | 0.04 | 0 | 0 | 0 | 0 | 0.10 | 0.17 | 0.18 | 0 | 0 | 0 | 0 | 0 | 0 |
| 3.25 | 0 | 0 | 0 | 0 | 0 | 0 | 2.49 | 3.09 | 2.43 | 0 | 0 | 0 | 0 | 0 | 0 |
| 3.35 | 0 | 0 | 0 | 0 | 0 | 0 | 10.73 | 11.92 | 10.55 | 0 | 0 | 0 | 0 | 0 | 0 |
| 3.45 | 0 | 0 | 0 | 0 | 0 | 0 | 13.47 | 13.11 | 13.50 | 0 | 0 | 0 | 0 | 0 | 0 |
| 3.55 | 0 | 0 | 0 | 0 | 0 | 0 | 5.69 | 4.78 | 5.85 | 0 | 0 | 0 | 0 | 0 | 0 |
| 3.65 | 0.04 | 0 | 0 | 0 | 0 | 0.20 | 0.96 | 0.62 | 0.93 | 0 | 0 | 0 | 0 | 0 | 0 |
| 3.75 | 0.33 | 0 | 0 | 0 | 0 | 1.35 | 0.06 | 0.04 | 0.04 | 0.03 | 0.07 | 0 | 0.43 | 0.07 | 0 |
| 3.85 | 1.41 | 0 | 0 | 0 | 0 | 4.48 | 0 | 0 | 0 | 0.87 | 4.60 | 1.84 | 6.60 | 3.92 | 0.95 |
| 3.95 | 2.68 | 0 | 0 | 0 | 0 | 6.91 | 0 | 0 | 0 | 7.85 | 13.31 | 14.04 | 5.51 | 14.35 | 7.88 |
| 4.05 | 1.46 | 0 | 0 | 0 | 0.01 | 4.42 | 0 | 0 | 0 | 3.65 | 3.88 | 5.80 | 0.41 | 3.63 | 3.58 |
| 4.15 | 0.33 | 0 | 0.25 | 0.13 | 0.17 | 1.33 | 0 | 0 | 0 | 0.04 | 0.22 | 0.15 | 0 | 0.09 | 0.04 |
| 4.25 | 0.04 | 0 | 2.15 | 1.74 | 1.87 | 0.18 | 0 | 0 | 0 | 0 | 0 | 0 | 0 | 0 | 0 |
| 4.35 | 0 | 0 | 6.33 | 6.73 | 6.48 | 0.02 | 0 | 0 | 0 | 0 | 0 | 0 | 0 | 0 | 0 |
| 4.45 | 0 | 0 | 7.32 | 8.14 | 7.78 | 0 | 0 | 0 | 0 | 0 | 0 | 0 | 0 | 0 | 0 |
| 4.55 | 0.10 | 0.11 | 3.43 | 3.03 | 3.28 | 0 | 0 | 0 | 0 | 0 | 0 | 0 | 0 | 0 | 0 |
| 4.65 | 0.86 | 1.14 | 0.62 | 0.37 | 0.52 | 0 | 0 | 0 | 0 | 0 | 0 | 0 | 0 | 0 | 0 |
| 4.75 | 2.96 | 4.51 | 0.04 | 0.01 | 0.02 | 0 | 0 | 0 | 0 | 0 | 0 | 0 | 0 | 0 | 0 |
| 4.85 | 4.20 | 6.56 | 0 | 0 | 0 | 0 | 0 | 0 | 0 | 0 | 0 | 0 | 0 | 0 | 0 |
| 4.95 | 2.43 | 3.61 | 0 | 0 | 0 | 0 | 0 | 0 | 0 | 0 | 0 | 0 | 0 | 0 | 0 |
| 5.05 | 0.58 | 0.78 | 0 | 0 | 0 | 0 | 0 | 0 | 0 | 0 | 0 | 0 | 0 | 0 | 0 |
| 5.15 | 0.06 | 0.07 | 0 | 0 | 0 | 0 | 0 | 0 | 0 | 0 | 0 | 0 | 0 | 0 | 0 |
| 5.25 | 0.01 | 0 | 0 | 0 | 0 | 0.07 | 0 | 0 | 0 | 0.01 | 0 | 0.01 | 0 | 0 | 0 |
| 5.35 | 0.14 | 0 | 0 | 0 | 0 | 0.70 | 0 | 0 | 0 | 0.44 | 0.23 | 0.40 | 0.06 | 0.21 | 0.30 |
| 5.45 | 0.94 | 0 | 0 | 0 | 0 | 3.06 | 0 | 0 | 0 | 2.51 | 2.62 | 3.23 | 1.37 | 2.55 | 2.42 |
| 5.55 | 2.37 | 0 | 0.01 | 0 | 0 | 6.49 | 0 | 0 | 0 | 6.20 | 8.06 | 8.10 | 5.56 | 8.32 | 6.28 |
| 5.65 | 2.08 | 0 | 0.12 | 0.06 | 0.09 | 5.75 | 0 | 0 | 0 | 4.88 | 7.52 | 6.94 | 7.05 | 7.61 | 5.59 |
| 5.75 | 0.67 | 0 | 1.18 | 0.94 | 1.07 | 2.36 | 0 | 0 | 0 | 1.59 | 1.87 | 1.65 | 1.54 | 1.68 | 1.15 |
| 5.85 | 0.08 | 0.01 | 4.15 | 4.16 | 4.20 | 0.42 | 0 | 0 | 0 | 0.14 | 0.13 | 0.16 | 0.06 | 0.07 | 0.04 |
| 5.95 | 0.03 | 0.11 | 5.36 | 5.90 | 5.68 | 0.04 | 0 | 0 | 0 | 0.01 | 0 | 0 | 0 | 0 | 0 |

At 650 K:

| r (Å) | O–O | O–K | O–Nb | O–Ru | O–Ta | K–K | K–Nb | K–Ru | K–Ta | Nb–Nb | Nb–Ru | Nb–Ta | Ru–Ru | Ru–Ta | Ta–Ta |
| --- | --- | --- | --- | --- | --- | --- | --- | --- | --- | --- | --- | --- | --- | --- | --- |
| 1.75 | 0 | 0 | 0.31 | 0.45 | 0.14 | 0 | 0 | 0 | 0 | 0 | 0 | 0 | 0 | 0 | 0 |
| 1.85 | 0 | 0 | 4.91 | 5.91 | 3.95 | 0 | 0 | 0 | 0 | 0 | 0 | 0 | 0 | 0 | 0 |
| 1.95 | 0 | 0 | 9.05 | 11.01 | 10.09 | 0 | 0 | 0 | 0 | 0 | 0 | 0 | 0 | 0 | 0 |
| 2.05 | 0 | 0 | 6.77 | 6.69 | 7.39 | 0 | 0 | 0 | 0 | 0 | 0 | 0 | 0 | 0 | 0 |
| 2.15 | 0 | 0 | 2.93 | 1.53 | 2.77 | 0 | 0 | 0 | 0 | 0 | 0 | 0 | 0 | 0 | 0 |
| 2.25 | 0 | 0 | 0.83 | 0.15 | 0.53 | 0 | 0 | 0 | 0 | 0 | 0 | 0 | 0 | 0 | 0 |
| 2.35 | 0 | 0.04 | 0.16 | 0.02 | 0.09 | 0 | 0 | 0 | 0 | 0 | 0 | 0 | 0 | 0 | 0 |
| 2.45 | 0.04 | 0.43 | 0.03 | 0 | 0.01 | 0 | 0 | 0 | 0 | 0 | 0 | 0 | 0 | 0 | 0 |
| 2.55 | 0.47 | 1.86 | 0 | 0 | 0 | 0 | 0 | 0 | 0 | 0 | 0 | 0 | 0 | 0 | 0 |
| 2.65 | 2.36 | 4.42 | 0 | 0 | 0 | 0 | 0 | 0 | 0 | 0 | 0 | 0 | 0 | 0 | 0 |
| 2.75 | 5.34 | 6.44 | 0 | 0 | 0 | 0 | 0 | 0 | 0 | 0 | 0 | 0 | 0 | 0 | 0 |
| 2.85 | 5.38 | 5.97 | 0 | 0 | 0 | 0 | 0 | 0 | 0 | 0 | 0 | 0 | 0 | 0 | 0 |
| 2.95 | 2.54 | 3.76 | 0 | 0 | 0 | 0 | 0.01 | 0.01 | 0 | 0 | 0 | 0 | 0 | 0 | 0 |
| 3.05 | 0.61 | 1.71 | 0 | 0 | 0 | 0 | 0.07 | 0.11 | 0.07 | 0 | 0 | 0 | 0 | 0 | 0 |
| 3.15 | 0.08 | 0.56 | 0 | 0 | 0 | 0 | 0.89 | 1.19 | 0.75 | 0 | 0 | 0 | 0 | 0 | 0 |
| 3.25 | 0.01 | 0.11 | 0 | 0 | 0 | 0 | 3.83 | 4.48 | 3.69 | 0 | 0 | 0 | 0 | 0 | 0 |
| 3.35 | 0 | 0.02 | 0 | 0 | 0 | 0 | 8.25 | 9.12 | 8.44 | 0 | 0 | 0 | 0 | 0 | 0 |
| 3.45 | 0.01 | 0 | 0 | 0 | 0 | 0.03 | 10.07 | 10.21 | 10.39 | 0 | 0 | 0 | 0 | 0 | 0 |
| 3.55 | 0.05 | 0 | 0 | 0 | 0 | 0.22 | 6.88 | 6.12 | 6.76 | 0 | 0 | 0 | 0 | 0 | 0 |
| 3.65 | 0.18 | 0 | 0 | 0 | 0 | 0.74 | 2.79 | 2.16 | 2.69 | 0 | 0 | 0 | 0.04 | 0 | 0 |
| 3.75 | 0.51 | 0 | 0 | 0 | 0 | 2.04 | 0.67 | 0.50 | 0.70 | 0.03 | 0.44 | 0.12 | 0.77 | 0.45 | 0.02 |
| 3.85 | 1.23 | 0 | 0 | 0 | 0 | 3.56 | 0.12 | 0.05 | 0.09 | 1.43 | 4.85 | 2.87 | 4.43 | 4.29 | 1.56 |
| 3.95 | 1.86 | 0 | 0.01 | 0 | 0.01 | 4.61 | 0.01 | 0.01 | 0.01 | 5.50 | 9.84 | 10.29 | 5.52 | 10.27 | 5.74 |
| 4.05 | 1.49 | 0 | 0.14 | 0.08 | 0.11 | 4.10 | 0 | 0 | 0 | 4.33 | 5.66 | 7.61 | 1.93 | 5.97 | 4.59 |
| 4.15 | 0.68 | 0 | 0.73 | 0.56 | 0.64 | 2.40 | 0 | 0 | 0 | 1.11 | 1.24 | 1.02 | 0.23 | 1.06 | 0.58 |
| 4.25 | 0.24 | 0 | 2.56 | 2.30 | 2.36 | 0.98 | 0 | 0 | 0 | 0.08 | 0.14 | 0.05 | 0 | 0.11 | 0.03 |
| 4.35 | 0.07 | 0.01 | 4.96 | 5.17 | 4.96 | 0.26 | 0 | 0 | 0 | 0 | 0 | 0 | 0 | 0.01 | 0 |
| 4.45 | 0.10 | 0.09 | 5.52 | 6.18 | 6.00 | 0.05 | 0 | 0 | 0 | 0 | 0 | 0 | 0 | 0 | 0 |
| 4.55 | 0.40 | 0.48 | 4.03 | 4.07 | 4.03 | 0.01 | 0 | 0 | 0 | 0 | 0 | 0 | 0 | 0 | 0 |
| 4.65 | 1.19 | 1.69 | 1.73 | 1.53 | 1.64 | 0 | 0 | 0 | 0 | 0 | 0 | 0 | 0 | 0 | 0 |
| 4.75 | 2.32 | 3.54 | 0.49 | 0.30 | 0.41 | 0 | 0 | 0 | 0 | 0 | 0 | 0 | 0 | 0 | 0 |
| 4.85 | 2.94 | 4.64 | 0.08 | 0.04 | 0.05 | 0 | 0 | 0 | 0 | 0 | 0 | 0 | 0 | 0 | 0 |
| 4.95 | 2.39 | 3.76 | 0 | 0 | 0.01 | 0 | 0 | 0 | 0 | 0 | 0 | 0 | 0 | 0 | 0 |
| 5.05 | 1.32 | 1.87 | 0 | 0 | 0 | 0.01 | 0 | 0 | 0 | 0 | 0 | 0 | 0 | 0 | 0 |
| 5.15 | 0.47 | 0.61 | 0 | 0 | 0 | 0.08 | 0 | 0 | 0 | 0.02 | 0 | 0 | 0 | 0 | 0 |
| 5.25 | 0.18 | 0.14 | 0 | 0 | 0 | 0.43 | 0 | 0 | 0 | 0.10 | 0.04 | 0.09 | 0.02 | 0.05 | 0.07 |
| 5.35 | 0.35 | 0.02 | 0 | 0 | 0 | 1.34 | 0 | 0 | 0 | 0.74 | 0.51 | 0.73 | 0.21 | 0.48 | 0.47 |
| 5.45 | 0.93 | 0 | 0.01 | 0 | 0.01 | 2.91 | 0 | 0 | 0 | 2.62 | 2.66 | 3.00 | 1.34 | 2.58 | 2.33 |
| 5.55 | 1.66 | 0 | 0.06 | 0.04 | 0.05 | 4.47 | 0 | 0 | 0 | 4.21 | 6.14 | 6.00 | 4.77 | 6.28 | 4.91 |
| 5.65 | 1.72 | 0 | 0.37 | 0.29 | 0.33 | 4.37 | 0 | 0 | 0 | 4.67 | 6.73 | 6.38 | 5.68 | 6.83 | 4.93 |
| 5.75 | 1.07 | 0.02 | 1.41 | 1.23 | 1.38 | 3.12 | 0 | 0 | 0 | 2.62 | 3.46 | 3.23 | 3.05 | 3.56 | 2.47 |
| 5.85 | 0.42 | 0.09 | 3.20 | 3.25 | 3.24 | 1.58 | 0 | 0 | 0 | 0.71 | 0.84 | 0.98 | 0.62 | 0.69 | 0.58 |
| 5.95 | 0.24 | 0.37 | 4.05 | 4.38 | 4.16 | 0.53 | 0 | 0 | 0 | 0.15 | 0.13 | 0.15 | 0.04 | 0.07 | 0.07 |

At 975 K:

| r (Å) | O–O | O–K | O–Nb | O–Ru | O–Ta | K–K | K–Nb | K–Ru | K–Ta | Nb–Nb | Nb–Ru | Nb–Ta | Ru–Ru | Ru–Ta | Ta–Ta |
| --- | --- | --- | --- | --- | --- | --- | --- | --- | --- | --- | --- | --- | --- | --- | --- |
| 1.65 | 0 | 0 | 0 | 0 | 0 | 0 | 0 | 0 | 0 | 0 | 0 | 0 | 0 | 0 | 0 |
| 1.75 | 0 | 0 | 0.83 | 1.05 | 0.43 | 0 | 0 | 0 | 0 | 0 | 0 | 0 | 0 | 0 | 0 |
| 1.85 | 0 | 0 | 5.34 | 5.98 | 4.97 | 0 | 0 | 0 | 0 | 0 | 0 | 0 | 0 | 0 | 0 |
| 1.95 | 0 | 0 | 7.73 | 9.18 | 8.38 | 0 | 0 | 0 | 0 | 0 | 0 | 0 | 0 | 0 | 0 |
| 2.05 | 0 | 0 | 5.89 | 6.34 | 6.59 | 0 | 0 | 0 | 0 | 0 | 0 | 0 | 0 | 0 | 0 |
| 2.15 | 0 | 0 | 3.39 | 2.47 | 3.30 | 0 | 0 | 0 | 0 | 0 | 0 | 0 | 0 | 0 | 0 |
| 2.25 | 0 | 0.01 | 1.38 | 0.63 | 1.10 | 0 | 0 | 0 | 0 | 0 | 0 | 0 | 0 | 0 | 0 |
| 2.35 | 0.01 | 0.19 | 0.42 | 0.13 | 0.29 | 0 | 0 | 0 | 0 | 0 | 0 | 0 | 0 | 0 | 0 |
| 2.45 | 0.13 | 0.86 | 0.09 | 0.01 | 0.05 | 0 | 0 | 0 | 0 | 0 | 0 | 0 | 0 | 0 | 0 |
| 2.55 | 0.75 | 2.37 | 0.03 | 0 | 0.01 | 0 | 0 | 0 | 0 | 0 | 0 | 0 | 0 | 0 | 0 |
| 2.65 | 2.48 | 4.15 | 0 | 0 | 0 | 0 | 0 | 0 | 0 | 0 | 0 | 0 | 0 | 0 | 0 |
| 2.75 | 4.43 | 5.37 | 0 | 0 | 0 | 0 | 0 | 0 | 0 | 0 | 0 | 0 | 0 | 0 | 0 |
| 2.85 | 4.65 | 5.01 | 0 | 0 | 0 | 0 | 0.01 | 0 | 0.01 | 0 | 0 | 0 | 0 | 0 | 0 |
| 2.95 | 2.88 | 3.75 | 0 | 0 | 0 | 0 | 0.03 | 0.08 | 0.02 | 0 | 0 | 0 | 0 | 0 | 0 |
| 3.05 | 1.16 | 2.20 | 0 | 0 | 0 | 0 | 0.26 | 0.44 | 0.27 | 0 | 0 | 0 | 0 | 0 | 0 |
| 3.15 | 0.32 | 1.02 | 0 | 0 | 0 | 0 | 1.35 | 1.86 | 1.26 | 0 | 0 | 0 | 0 | 0 | 0 |
| 3.25 | 0.06 | 0.39 | 0 | 0 | 0 | 0.01 | 3.95 | 4.69 | 3.84 | 0 | 0 | 0 | 0 | 0 | 0 |
| 3.35 | 0.02 | 0.13 | 0 | 0 | 0 | 0.03 | 7.44 | 7.64 | 7.21 | 0 | 0 | 0 | 0 | 0 | 0 |
| 3.45 | 0.03 | 0.03 | 0 | 0 | 0 | 0.11 | 8.30 | 8.45 | 8.60 | 0 | 0 | 0 | 0 | 0 | 0 |
| 3.55 | 0.10 | 0.01 | 0 | 0 | 0 | 0.38 | 6.70 | 6.33 | 6.69 | 0 | 0 | 0 | 0 | 0 | 0 |
| 3.65 | 0.25 | 0 | 0 | 0 | 0 | 1.05 | 3.60 | 3.01 | 3.83 | 0 | 0.04 | 0 | 0.11 | 0.03 | 0.02 |
| 3.75 | 0.54 | 0 | 0 | 0 | 0 | 2.05 | 1.58 | 1.19 | 1.43 | 0.16 | 0.83 | 0.46 | 1.03 | 0.66 | 0.21 |
| 3.85 | 1.07 | 0 | 0.01 | 0 | 0.01 | 3.11 | 0.40 | 0.38 | 0.43 | 1.69 | 3.92 | 3.10 | 3.72 | 4.16 | 1.68 |
| 3.95 | 1.52 | 0 | 0.06 | 0.03 | 0.05 | 3.79 | 0.11 | 0.07 | 0.11 | 4.61 | 8.07 | 8.19 | 4.66 | 8.08 | 4.61 |
| 4.05 | 1.38 | 0 | 0.30 | 0.20 | 0.27 | 3.60 | 0.02 | 0.01 | 0.01 | 4.22 | 6.27 | 7.58 | 2.49 | 6.62 | 4.26 |
| 4.15 | 0.84 | 0 | 1.03 | 0.88 | 0.99 | 2.49 | 0 | 0 | 0 | 1.62 | 2.41 | 2.36 | 0.78 | 2.23 | 1.57 |
| 4.25 | 0.40 | 0.01 | 2.43 | 2.34 | 2.37 | 1.50 | 0 | 0 | 0 | 0.22 | 0.54 | 0.36 | 0.14 | 0.38 | 0.25 |
| 4.35 | 0.21 | 0.05 | 4.12 | 4.25 | 4.13 | 0.65 | 0 | 0 | 0 | 0.05 | 0.09 | 0.05 | 0.03 | 0.07 | 0 |
| 4.45 | 0.24 | 0.22 | 4.67 | 5.13 | 4.90 | 0.21 | 0 | 0 | 0 | 0.01 | 0.01 | 0 | 0 | 0 | 0 |
| 4.55 | 0.58 | 0.71 | 3.99 | 4.16 | 3.94 | 0.07 | 0 | 0 | 0 | 0 | 0 | 0 | 0 | 0 | 0 |
| 4.65 | 1.21 | 1.76 | 2.32 | 2.24 | 2.38 | 0.02 | 0 | 0 | 0 | 0 | 0 | 0 | 0 | 0 | 0 |
| 4.75 | 1.93 | 3.00 | 1.01 | 0.81 | 0.92 | 0 | 0 | 0 | 0 | 0 | 0 | 0 | 0 | 0 | 0 |
| 4.85 | 2.38 | 3.71 | 0.29 | 0.23 | 0.29 | 0 | 0 | 0 | 0 | 0 | 0 | 0 | 0 | 0 | 0 |
| 4.95 | 2.19 | 3.42 | 0.06 | 0.04 | 0.05 | 0.01 | 0 | 0 | 0 | 0 | 0 | 0 | 0 | 0 | 0 |
| 5.05 | 1.51 | 2.29 | 0.01 | 0.01 | 0.01 | 0.05 | 0 | 0 | 0 | 0 | 0 | 0 | 0 | 0 | 0 |
| 5.15 | 0.84 | 1.15 | 0 | 0 | 0 | 0.21 | 0 | 0 | 0 | 0.01 | 0.01 | 0.01 | 0 | 0.01 | 0.05 |
| 5.25 | 0.46 | 0.43 | 0 | 0 | 0 | 0.65 | 0 | 0 | 0 | 0.22 | 0.15 | 0.20 | 0.02 | 0.10 | 0.16 |
| 5.35 | 0.49 | 0.13 | 0 | 0 | 0 | 1.48 | 0 | 0 | 0 | 0.95 | 0.84 | 0.87 | 0.37 | 0.81 | 0.81 |
| 5.45 | 0.89 | 0.03 | 0.03 | 0.02 | 0.02 | 2.59 | 0 | 0 | 0 | 2.01 | 2.52 | 2.79 | 1.63 | 2.42 | 1.81 |
| 5.55 | 1.31 | 0.01 | 0.14 | 0.10 | 0.12 | 3.52 | 0 | 0 | 0 | 3.46 | 4.87 | 4.92 | 3.95 | 5.03 | 3.80 |
| 5.65 | 1.46 | 0.01 | 0.54 | 0.41 | 0.53 | 3.70 | 0 | 0 | 0 | 4.40 | 5.69 | 5.46 | 4.59 | 5.92 | 4.24 |
| 5.75 | 1.14 | 0.06 | 1.41 | 1.32 | 1.34 | 3.10 | 0 | 0 | 0 | 2.88 | 4.15 | 3.84 | 3.53 | 4.17 | 3.23 |
| 5.85 | 0.69 | 0.19 | 2.62 | 2.67 | 2.65 | 2.07 | 0 | 0 | 0 | 1.39 | 1.83 | 1.92 | 1.44 | 1.67 | 1.42 |
| 5.95 | 0.47 | 0.48 | 3.30 | 3.57 | 3.39 | 1.06 | 0.01 | 0 | 0.01 | 0.42 | 0.49 | 0.54 | 0.26 | 0.41 | 0.30 |

At 1300 K:

| r (Å) | O–O | O–K | O–Nb | O–Ru | O–Ta | K–K | K–Nb | K–Ru | K–Ta | Nb–Nb | Nb–Ru | Nb–Ta | Ru–Ru | Ru–Ta | Ta–Ta |
| --- | --- | --- | --- | --- | --- | --- | --- | --- | --- | --- | --- | --- | --- | --- | --- |
| 1.65 | 0 | 0 | 0.06 | 0.08 | 0.02 | 0 | 0 | 0 | 0 | 0 | 0 | 0 | 0 | 0 | 0 |
| 1.75 | 0 | 0 | 1.34 | 1.73 | 0.82 | 0 | 0 | 0 | 0 | 0 | 0 | 0 | 0 | 0 | 0 |
| 1.85 | 0 | 0 | 5.84 | 5.82 | 4.98 | 0 | 0 | 0 | 0 | 0 | 0 | 0 | 0 | 0 | 0 |
| 1.95 | 0 | 0 | 6.62 | 7.45 | 7.82 | 0 | 0 | 0 | 0 | 0 | 0 | 0 | 0 | 0 | 0 |
| 2.05 | 0 | 0 | 5.16 | 6.15 | 6.05 | 0 | 0 | 0 | 0 | 0 | 0 | 0 | 0 | 0 | 0 |
| 2.15 | 0 | 0 | 3.45 | 2.95 | 3.25 | 0 | 0 | 0 | 0 | 0 | 0 | 0 | 0 | 0 | 0 |
| 2.25 | 0 | 0.07 | 1.63 | 1.25 | 1.50 | 0 | 0 | 0 | 0 | 0 | 0 | 0 | 0 | 0 | 0 |
| 2.35 | 0.03 | 0.39 | 0.77 | 0.31 | 0.57 | 0 | 0 | 0 | 0 | 0 | 0 | 0 | 0 | 0 | 0 |
| 2.45 | 0.23 | 1.15 | 0.29 | 0.07 | 0.19 | 0 | 0 | 0 | 0 | 0 | 0 | 0 | 0 | 0 | 0 |
| 2.55 | 0.99 | 2.48 | 0.09 | 0.04 | 0.04 | 0 | 0 | 0 | 0 | 0 | 0 | 0 | 0 | 0 | 0 |
| 2.65 | 2.41 | 3.91 | 0.02 | 0 | 0.01 | 0 | 0 | 0 | 0 | 0 | 0 | 0 | 0 | 0 | 0 |
| 2.75 | 3.85 | 4.67 | 0.01 | 0 | 0.01 | 0 | 0 | 0.01 | 0 | 0 | 0 | 0 | 0 | 0 | 0 |
| 2.85 | 4.12 | 4.49 | 0 | 0 | 0 | 0 | 0.01 | 0.01 | 0.03 | 0 | 0 | 0 | 0 | 0 | 0 |
| 2.95 | 2.94 | 3.61 | 0 | 0 | 0 | 0 | 0.07 | 0.15 | 0.10 | 0 | 0 | 0 | 0 | 0 | 0 |
| 3.05 | 1.55 | 2.41 | 0 | 0 | 0 | 0 | 0.44 | 0.72 | 0.42 | 0 | 0 | 0 | 0 | 0 | 0 |
| 3.15 | 0.59 | 1.38 | 0 | 0 | 0 | 0.01 | 1.72 | 2.19 | 1.49 | 0 | 0 | 0 | 0 | 0 | 0 |
| 3.25 | 0.18 | 0.66 | 0 | 0 | 0 | 0.03 | 4.05 | 4.51 | 3.84 | 0 | 0 | 0 | 0 | 0 | 0 |
| 3.35 | 0.07 | 0.28 | 0 | 0 | 0 | 0.07 | 6.24 | 6.71 | 6.43 | 0 | 0 | 0 | 0 | 0 | 0 |
| 3.45 | 0.07 | 0.10 | 0 | 0 | 0 | 0.23 | 7.30 | 7.35 | 7.41 | 0 | 0 | 0 | 0 | 0 | 0 |
| 3.55 | 0.14 | 0.03 | 0 | 0 | 0 | 0.58 | 6.34 | 6.01 | 6.61 | 0 | 0.01 | 0 | 0 | 0.01 | 0 |
| 3.65 | 0.30 | 0.01 | 0 | 0 | 0 | 1.06 | 4.19 | 3.95 | 4.13 | 0 | 0.10 | 0.03 | 0.17 | 0.05 | 0 |
| 3.75 | 0.53 | 0 | 0.01 | 0 | 0 | 1.90 | 2.17 | 1.78 | 2.20 | 0.34 | 0.91 | 0.56 | 1.07 | 0.78 | 0.27 |
| 3.85 | 0.94 | 0 | 0.03 | 0.02 | 0.02 | 2.77 | 0.99 | 0.71 | 0.92 | 1.47 | 4.00 | 3.36 | 2.94 | 3.77 | 1.75 |
| 3.95 | 1.31 | 0 | 0.14 | 0.08 | 0.10 | 3.38 | 0.31 | 0.21 | 0.22 | 4.05 | 6.62 | 6.74 | 3.91 | 6.98 | 3.97 |
| 4.05 | 1.26 | 0 | 0.48 | 0.33 | 0.38 | 3.09 | 0.05 | 0.03 | 0.05 | 4.01 | 6.08 | 6.96 | 2.96 | 6.24 | 4.34 |
| 4.15 | 0.90 | 0 | 1.18 | 1.00 | 1.08 | 2.60 | 0.02 | 0.01 | 0.01 | 1.91 | 2.97 | 3.50 | 1.34 | 3.13 | 1.80 |
| 4.25 | 0.55 | 0.03 | 2.32 | 2.24 | 2.26 | 1.74 | 0 | 0 | 0 | 0.72 | 1.11 | 0.85 | 0.47 | 1.05 | 0.50 |
| 4.35 | 0.34 | 0.10 | 3.49 | 3.61 | 3.54 | 1.00 | 0 | 0 | 0 | 0.12 | 0.41 | 0.19 | 0.08 | 0.21 | 0.08 |
| 4.45 | 0.37 | 0.29 | 4.04 | 4.49 | 4.21 | 0.45 | 0 | 0 | 0 | 0.01 | 0.07 | 0.03 | 0.04 | 0.07 | 0 |
| 4.55 | 0.64 | 0.84 | 3.69 | 4.03 | 3.90 | 0.18 | 0 | 0 | 0 | 0 | 0.01 | 0 | 0 | 0 | 0 |
| 4.65 | 1.14 | 1.63 | 2.62 | 2.61 | 2.67 | 0.05 | 0 | 0 | 0 | 0 | 0 | 0 | 0 | 0 | 0 |
| 4.75 | 1.70 | 2.61 | 1.48 | 1.34 | 1.45 | 0.03 | 0 | 0 | 0 | 0 | 0 | 0 | 0 | 0 | 0 |
| 4.85 | 2.06 | 3.23 | 0.66 | 0.50 | 0.57 | 0.01 | 0 | 0 | 0 | 0 | 0 | 0 | 0 | 0 | 0 |
| 4.95 | 2.01 | 3.15 | 0.22 | 0.15 | 0.18 | 0.03 | 0 | 0 | 0 | 0 | 0 | 0 | 0 | 0 | 0 |
| 5.05 | 1.60 | 2.43 | 0.06 | 0.04 | 0.05 | 0.11 | 0 | 0 | 0 | 0 | 0 | 0 | 0 | 0 | 0 |
| 5.15 | 1.08 | 1.51 | 0.02 | 0.01 | 0.01 | 0.30 | 0 | 0 | 0 | 0.10 | 0.06 | 0.07 | 0 | 0.01 | 0.04 |
| 5.25 | 0.70 | 0.75 | 0 | 0 | 0 | 0.77 | 0 | 0 | 0 | 0.21 | 0.25 | 0.29 | 0.06 | 0.15 | 0.18 |
| 5.35 | 0.64 | 0.31 | 0.02 | 0.01 | 0.01 | 1.44 | 0 | 0 | 0 | 0.93 | 0.85 | 1.02 | 0.41 | 0.70 | 0.56 |
| 5.45 | 0.84 | 0.10 | 0.06 | 0.04 | 0.04 | 2.28 | 0 | 0 | 0 | 1.78 | 2.35 | 2.42 | 1.62 | 2.32 | 1.98 |
| 5.55 | 1.15 | 0.04 | 0.20 | 0.15 | 0.18 | 2.97 | 0 | 0 | 0 | 3.11 | 4.01 | 4.15 | 3.01 | 4.08 | 3.16 |
| 5.65 | 1.26 | 0.04 | 0.59 | 0.51 | 0.56 | 3.30 | 0 | 0 | 0 | 3.69 | 5.05 | 4.79 | 4.46 | 5.41 | 3.73 |
| 5.75 | 1.13 | 0.09 | 1.28 | 1.20 | 1.26 | 2.97 | 0 | 0 | 0 | 2.85 | 4.14 | 4.15 | 3.51 | 4.50 | 3.30 |
| 5.85 | 0.85 | 0.23 | 2.28 | 2.23 | 2.25 | 2.25 | 0 | 0 | 0 | 1.97 | 2.60 | 2.37 | 1.99 | 2.53 | 1.88 |
| 5.95 | 0.66 | 0.50 | 2.81 | 3.01 | 2.96 | 1.45 | 0.02 | 0.01 | 0.03 | 1.00 | 1.01 | 1.10 | 0.63 | 0.79 | 0.77 |

At 1650 K:

| r (Å) | O–O | O–K | O–Nb | O–Ru | O–Ta | K–K | K–Nb | K–Ru | K–Ta | Nb–Nb | Nb–Ru | Nb–Ta | Ru–Ru | Ru–Ta | Ta–Ta |
| --- | --- | --- | --- | --- | --- | --- | --- | --- | --- | --- | --- | --- | --- | --- | --- |
| 1.65 | 0 | 0 | 0.10 | 0.23 | 0.02 | 0 | 0 | 0 | 0 | 0 | 0 | 0 | 0 | 0 | 0 |
| 1.75 | 0 | 0 | 2.00 | 2.16 | 1.33 | 0 | 0 | 0 | 0 | 0 | 0 | 0 | 0 | 0 | 0 |
| 1.85 | 0 | 0 | 5.46 | 5.72 | 5.35 | 0 | 0 | 0 | 0 | 0 | 0 | 0 | 0 | 0 | 0 |
| 1.95 | 0 | 0 | 6.36 | 6.83 | 7.02 | 0 | 0 | 0 | 0 | 0 | 0 | 0 | 0 | 0 | 0 |
| 2.05 | 0 | 0 | 4.31 | 5.32 | 5.04 | 0 | 0 | 0 | 0 | 0 | 0 | 0 | 0 | 0 | 0 |
| 2.15 | 0 | 0.02 | 3.24 | 3.08 | 3.29 | 0 | 0 | 0 | 0 | 0 | 0 | 0 | 0 | 0 | 0 |
| 2.25 | 0.01 | 0.13 | 1.99 | 1.58 | 1.82 | 0 | 0 | 0 | 0 | 0 | 0 | 0 | 0 | 0 | 0 |
| 2.35 | 0.09 | 0.61 | 1.12 | 0.69 | 0.91 | 0 | 0 | 0 | 0 | 0 | 0 | 0 | 0 | 0 | 0 |
| 2.45 | 0.34 | 1.46 | 0.50 | 0.28 | 0.42 | 0 | 0 | 0 | 0 | 0 | 0 | 0 | 0 | 0 | 0 |
| 2.55 | 1.14 | 2.60 | 0.18 | 0.08 | 0.15 | 0 | 0 | 0 | 0 | 0 | 0 | 0 | 0 | 0 | 0 |
| 2.65 | 2.27 | 3.57 | 0.08 | 0.04 | 0.05 | 0 | 0 | 0 | 0 | 0 | 0 | 0 | 0 | 0 | 0 |
| 2.75 | 3.36 | 4.12 | 0.04 | 0.02 | 0.02 | 0 | 0.01 | 0.02 | 0.02 | 0 | 0 | 0 | 0 | 0 | 0 |
| 2.85 | 3.61 | 3.97 | 0.01 | 0 | 0.01 | 0 | 0.03 | 0.06 | 0.01 | 0 | 0 | 0 | 0 | 0 | 0 |
| 2.95 | 2.91 | 3.39 | 0 | 0 | 0 | 0 | 0.14 | 0.26 | 0.17 | 0 | 0 | 0 | 0 | 0 | 0 |
| 3.05 | 1.81 | 2.50 | 0 | 0 | 0 | 0 | 0.62 | 0.89 | 0.69 | 0 | 0 | 0 | 0 | 0 | 0 |
| 3.15 | 0.93 | 1.63 | 0 | 0 | 0 | 0.01 | 2.07 | 2.44 | 1.62 | 0 | 0 | 0 | 0 | 0 | 0 |
| 3.25 | 0.40 | 0.94 | 0 | 0 | 0 | 0.03 | 3.97 | 4.41 | 3.61 | 0 | 0 | 0 | 0 | 0 | 0 |
| 3.35 | 0.18 | 0.52 | 0 | 0 | 0 | 0.12 | 5.67 | 5.80 | 5.63 | 0 | 0 | 0 | 0 | 0 | 0 |
| 3.45 | 0.12 | 0.24 | 0 | 0 | 0 | 0.31 | 6.32 | 6.42 | 6.63 | 0 | 0 | 0 | 0 | 0 | 0 |
| 3.55 | 0.18 | 0.10 | 0 | 0 | 0 | 0.67 | 6.00 | 5.66 | 5.98 | 0 | 0 | 0.01 | 0 | 0.01 | 0 |
| 3.65 | 0.31 | 0.03 | 0 | 0 | 0.01 | 1.21 | 4.19 | 4.15 | 4.44 | 0.04 | 0.13 | 0.05 | 0.21 | 0.12 | 0.06 |
| 3.75 | 0.51 | 0.01 | 0.02 | 0.01 | 0.02 | 1.78 | 2.86 | 2.37 | 2.90 | 0.41 | 1.12 | 0.93 | 0.98 | 1.33 | 0.40 |
| 3.85 | 0.86 | 0 | 0.08 | 0.05 | 0.06 | 2.43 | 1.40 | 1.33 | 1.42 | 1.64 | 3.40 | 3.09 | 2.20 | 3.61 | 2.08 |
| 3.95 | 1.10 | 0 | 0.24 | 0.17 | 0.20 | 3.01 | 0.51 | 0.49 | 0.60 | 3.08 | 5.26 | 5.84 | 3.23 | 5.67 | 3.22 |
| 4.05 | 1.12 | 0 | 0.57 | 0.43 | 0.54 | 2.80 | 0.24 | 0.18 | 0.24 | 3.57 | 5.70 | 6.09 | 2.98 | 5.51 | 3.34 |
| 4.15 | 0.93 | 0.01 | 1.18 | 1.08 | 1.15 | 2.44 | 0.11 | 0.04 | 0.04 | 2.50 | 3.85 | 4.06 | 1.90 | 3.73 | 2.38 |
| 4.25 | 0.68 | 0.05 | 2.08 | 2.08 | 2.11 | 1.84 | 0.02 | 0.01 | 0.01 | 0.99 | 1.73 | 1.74 | 0.94 | 1.71 | 0.89 |
| 4.35 | 0.51 | 0.17 | 3.02 | 3.09 | 3.07 | 1.27 | 0 | 0 | 0 | 0.32 | 0.76 | 0.49 | 0.29 | 0.54 | 0.34 |
| 4.45 | 0.51 | 0.40 | 3.59 | 3.83 | 3.64 | 0.77 | 0 | 0 | 0 | 0.15 | 0.30 | 0.08 | 0.18 | 0.22 | 0.05 |
| 4.55 | 0.72 | 0.85 | 3.43 | 3.67 | 3.48 | 0.36 | 0 | 0 | 0 | 0.01 | 0.09 | 0.03 | 0.03 | 0.03 | 0.03 |
| 4.65 | 1.08 | 1.55 | 2.73 | 2.90 | 2.76 | 0.17 | 0 | 0 | 0 | 0.01 | 0.01 | 0 | 0 | 0.01 | 0 |
| 4.75 | 1.50 | 2.23 | 1.80 | 1.73 | 1.82 | 0.06 | 0 | 0 | 0 | 0 | 0 | 0 | 0 | 0.01 | 0 |
| 4.85 | 1.72 | 2.76 | 1.05 | 0.95 | 0.99 | 0.04 | 0 | 0 | 0 | 0 | 0 | 0 | 0 | 0 | 0 |
| 4.95 | 1.81 | 2.81 | 0.46 | 0.38 | 0.47 | 0.06 | 0 | 0 | 0 | 0 | 0 | 0.01 | 0 | 0 | 0 |
| 5.05 | 1.58 | 2.40 | 0.19 | 0.13 | 0.16 | 0.18 | 0 | 0 | 0 | 0 | 0.02 | 0.03 | 0 | 0.01 | 0.02 |
| 5.15 | 1.24 | 1.77 | 0.07 | 0.04 | 0.06 | 0.41 | 0 | 0 | 0 | 0.07 | 0.11 | 0.12 | 0.05 | 0.08 | 0.09 |
| 5.25 | 0.96 | 1.09 | 0.03 | 0.02 | 0.02 | 0.76 | 0 | 0 | 0 | 0.40 | 0.31 | 0.39 | 0.09 | 0.27 | 0.29 |
| 5.35 | 0.82 | 0.58 | 0.04 | 0.03 | 0.03 | 1.41 | 0 | 0 | 0 | 0.85 | 1.01 | 0.98 | 0.57 | 0.74 | 0.80 |
| 5.45 | 0.88 | 0.27 | 0.09 | 0.07 | 0.09 | 2.09 | 0 | 0 | 0 | 1.60 | 2.18 | 2.29 | 1.73 | 2.00 | 1.43 |
| 5.55 | 1.01 | 0.12 | 0.26 | 0.22 | 0.26 | 2.48 | 0 | 0 | 0 | 2.73 | 3.33 | 3.19 | 2.58 | 3.43 | 2.56 |
| 5.65 | 1.10 | 0.09 | 0.63 | 0.55 | 0.61 | 2.79 | 0 | 0 | 0 | 3.07 | 4.04 | 4.01 | 3.30 | 4.52 | 3.17 |
| 5.75 | 1.09 | 0.14 | 1.20 | 1.15 | 1.19 | 2.77 | 0 | 0 | 0 | 2.80 | 4.11 | 3.93 | 3.38 | 4.19 | 2.95 |
| 5.85 | 0.93 | 0.27 | 1.92 | 1.90 | 1.90 | 2.34 | 0.01 | 0.01 | 0.01 | 2.36 | 2.95 | 3.09 | 2.50 | 2.99 | 2.42 |
| 5.95 | 0.82 | 0.51 | 2.39 | 2.51 | 2.39 | 1.73 | 0.05 | 0.03 | 0.04 | 1.24 | 1.78 | 1.62 | 1.30 | 1.64 | 1.38 |

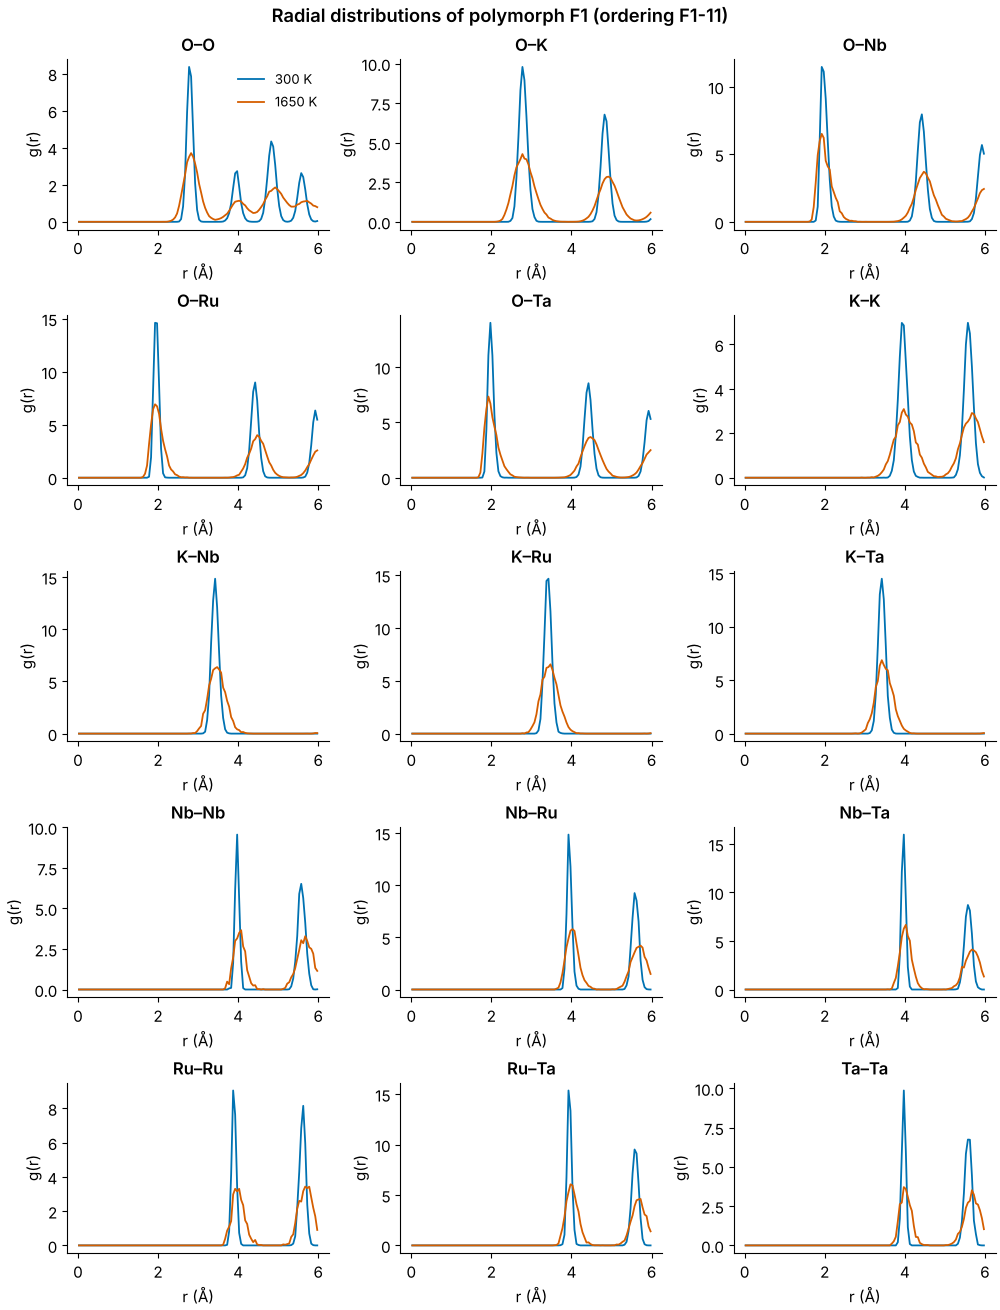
The radial distribution of each pair of elements in polymorph F1 (ordering F1-11), at 300 and 1650 K.

The number of neighbours is the integral of 4πr²ρ g(r) out to the minimum after the first peak, on the finer steps. A peak under 0.8 doesn't count, and a pair is left out unless g(r), smoothed, then falls to under 1 and under 0.6 of the peak within the range gathered.

| T (K) | Pair | Peak (Å) | Height | Minimum (Å) | Of the second round the first | Of the first round the second |
| --- | --- | --- | --- | --- | --- | --- |
| 300 | O–O | 2.78 | 8.4 | 3.40 | 8.00 | 8.00 |
| 650 | O–O | 2.83 | 5.9 | 3.35 | 8.00 | 8.00 |
| 975 | O–O | 2.83 | 4.9 | 3.40 | 8.01 | 8.01 |
| 1300 | O–O | 2.83 | 4.3 | 3.40 | 8.00 | 8.00 |
| 1650 | O–O | 2.83 | 3.7 | 3.45 | 8.04 | 8.04 |
| 300 | O–K | 2.78 | 9.8 | 3.40 | 4.00 | 12.00 |
| 650 | O–K | 2.78 | 6.6 | 3.60 | 4.00 | 12.00 |
| 975 | O–K | 2.78 | 5.4 | 3.80 | 4.00 | 12.00 |
| 1300 | O–K | 2.78 | 4.8 | 4.00 | 4.00 | 12.00 |
| 1650 | O–K | 2.78 | 4.3 | 3.95 | 4.00 | 12.00 |
| 300 | O–Nb | 1.93 | 11.5 | 2.55 | 0.67 | 6.00 |
| 650 | O–Nb | 1.93 | 9.1 | 2.65 | 0.67 | 6.00 |
| 975 | O–Nb | 1.93 | 8.0 | 2.75 | 0.67 | 6.00 |
| 1300 | O–Nb | 1.93 | 6.9 | 2.95 | 0.67 | 6.00 |
| 1650 | O–Nb | 1.93 | 6.5 | 3.20 | 0.67 | 6.00 |
| 300 | O–Ru | 1.93 | 14.6 | 2.40 | 0.67 | 6.00 |
| 650 | O–Ru | 1.93 | 11.4 | 2.55 | 0.67 | 6.00 |
| 975 | O–Ru | 1.98 | 9.5 | 2.80 | 0.67 | 6.00 |
| 1300 | O–Ru | 1.93 | 7.6 | 2.95 | 0.67 | 6.00 |
| 1650 | O–Ru | 1.93 | 6.9 | 3.00 | 0.67 | 6.00 |
| 300 | O–Ta | 1.98 | 14.0 | 2.55 | 0.67 | 6.00 |
| 650 | O–Ta | 1.98 | 10.6 | 2.75 | 0.67 | 6.00 |
| 975 | O–Ta | 1.93 | 8.5 | 2.80 | 0.67 | 6.00 |
| 1300 | O–Ta | 1.93 | 8.1 | 2.95 | 0.67 | 6.00 |
| 1650 | O–Ta | 1.93 | 7.3 | 3.10 | 0.67 | 6.00 |
| 300 | K–K | 3.93 | 7.0 | 4.60 | 6.00 | 6.00 |
| 650 | K–K | 3.93 | 4.6 | 4.90 | 6.00 | 6.00 |
| 975 | K–K | 3.98 | 3.9 | 4.85 | 6.00 | 6.00 |
| 1300 | K–K | 3.98 | 3.4 | 4.85 | 6.00 | 6.00 |
| 1650 | K–K | 3.98 | 3.1 | 4.90 | 6.01 | 6.01 |
| 300 | K–Nb | 3.43 | 14.8 | 3.95 | 2.67 | 8.00 |
| 650 | K–Nb | 3.43 | 10.3 | 4.15 | 2.67 | 8.00 |
| 975 | K–Nb | 3.48 | 8.5 | 4.30 | 2.67 | 8.00 |
| 1300 | K–Nb | 3.43 | 7.5 | 4.40 | 2.67 | 8.00 |
| 1650 | K–Nb | 3.48 | 6.4 | 4.50 | 2.67 | 8.00 |
| 300 | K–Ru | 3.43 | 14.7 | 3.95 | 2.67 | 8.00 |
| 650 | K–Ru | 3.43 | 10.5 | 4.10 | 2.67 | 8.00 |
| 975 | K–Ru | 3.43 | 8.6 | 4.20 | 2.67 | 8.00 |
| 1300 | K–Ru | 3.43 | 7.7 | 4.40 | 2.67 | 8.00 |
| 1650 | K–Ru | 3.48 | 6.6 | 4.50 | 2.67 | 8.00 |
| 300 | K–Ta | 3.43 | 14.5 | 3.95 | 2.67 | 8.00 |
| 650 | K–Ta | 3.43 | 10.7 | 4.10 | 2.67 | 8.00 |
| 975 | K–Ta | 3.48 | 8.7 | 4.25 | 2.67 | 8.00 |
| 1300 | K–Ta | 3.48 | 7.5 | 4.50 | 2.67 | 8.00 |
| 1650 | K–Ta | 3.43 | 6.9 | 4.45 | 2.67 | 8.00 |
| 300 | Nb–Nb | 3.98 | 9.6 | 4.30 | 1.33 | 1.33 |
| 650 | Nb–Nb | 3.98 | 5.8 | 4.40 | 1.33 | 1.33 |
| 975 | Nb–Nb | 4.03 | 5.2 | 4.60 | 1.33 | 1.33 |
| 1300 | Nb–Nb | 4.03 | 5.2 | 4.65 | 1.33 | 1.33 |
| 1650 | Nb–Nb | 4.08 | 3.7 | 4.80 | 1.33 | 1.33 |
| 300 | Nb–Ru | 3.93 | 14.8 | 4.35 | 2.33 | 2.33 |
| 650 | Nb–Ru | 3.93 | 10.0 | 4.45 | 2.33 | 2.33 |
| 975 | Nb–Ru | 3.98 | 8.3 | 4.60 | 2.33 | 2.33 |
| 1300 | Nb–Ru | 3.93 | 6.7 | 4.70 | 2.33 | 2.33 |
| 1650 | Nb–Ru | 4.03 | 5.8 | 4.85 | 2.33 | 2.33 |
| 300 | Nb–Ta | 3.98 | 16.0 | 4.30 | 2.33 | 2.33 |
| 650 | Nb–Ta | 3.98 | 11.7 | 4.45 | 2.33 | 2.33 |
| 975 | Nb–Ta | 4.03 | 8.8 | 4.55 | 2.33 | 2.33 |
| 1300 | Nb–Ta | 4.03 | 7.5 | 4.65 | 2.33 | 2.33 |
| 1650 | Nb–Ta | 4.03 | 6.7 | 4.75 | 2.33 | 2.33 |
| 300 | Ru–Ru | 3.88 | 9.0 | 4.25 | 1.33 | 1.33 |
| 650 | Ru–Ru | 3.93 | 6.2 | 4.35 | 1.33 | 1.33 |
| 975 | Ru–Ru | 3.93 | 4.8 | 4.55 | 1.33 | 1.33 |
| 1300 | Ru–Ru | 3.93 | 4.1 | 4.65 | 1.33 | 1.33 |
| 1650 | Ru–Ru | 3.93 | 3.3 | 4.75 | 1.33 | 1.33 |
| 300 | Ru–Ta | 3.93 | 15.4 | 4.35 | 2.33 | 2.33 |
| 650 | Ru–Ta | 3.93 | 10.4 | 4.50 | 2.33 | 2.33 |
| 975 | Ru–Ta | 3.93 | 8.3 | 4.50 | 2.33 | 2.33 |
| 1300 | Ru–Ta | 3.98 | 7.6 | 4.65 | 2.33 | 2.33 |
| 1650 | Ru–Ta | 3.98 | 6.1 | 4.95 | 2.33 | 2.33 |
| 300 | Ta–Ta | 3.98 | 9.9 | 4.30 | 1.33 | 1.33 |
| 650 | Ta–Ta | 3.98 | 6.5 | 4.40 | 1.33 | 1.33 |
| 975 | Ta–Ta | 3.98 | 5.1 | 4.45 | 1.33 | 1.33 |
| 1300 | Ta–Ta | 4.03 | 5.5 | 4.55 | 1.33 | 1.33 |
| 1650 | Ta–Ta | 3.98 | 3.7 | 4.75 | 1.33 | 1.33 |

#### Vibrational spectra

Each element's spectrum is the power of the Fourier transform of its velocities, in overlapping windows of 4 ps, with the frequencies corrected for the time step. For comparison the 1080 harmonic modes of the same box were found at 0 K by finite displacements, up to 27.8 THz, and none is imaginary beyond 0.3i THz. The difference between the two is from expansion and anharmonic motion.

The spectrum of O in 1/THz, smoothed by a Gaussian of σ = 0.30 THz, up to 31.8 THz and without the empty rows:

| THz | Harmonic | 300 K | 650 K | 975 K | 1300 K | 1650 K |
| --- | --- | --- | --- | --- | --- | --- |
| 0.25 | 0.001 | 0.000 | 0.000 | 0.000 | 0.000 | 0.000 |
| 1.25 | 0.000 | 0.000 | 0.000 | 0.000 | 0.001 | 0.001 |
| 1.75 | 0.001 | 0.001 | 0.001 | 0.001 | 0.002 | 0.003 |
| 2.25 | 0.002 | 0.002 | 0.003 | 0.004 | 0.005 | 0.006 |
| 2.75 | 0.004 | 0.004 | 0.005 | 0.006 | 0.006 | 0.009 |
| 3.25 | 0.005 | 0.006 | 0.006 | 0.007 | 0.008 | 0.012 |
| 3.75 | 0.006 | 0.008 | 0.010 | 0.012 | 0.014 | 0.018 |
| 4.25 | 0.017 | 0.016 | 0.018 | 0.020 | 0.021 | 0.025 |
| 4.75 | 0.037 | 0.032 | 0.031 | 0.031 | 0.030 | 0.031 |
| 5.25 | 0.041 | 0.042 | 0.041 | 0.039 | 0.036 | 0.039 |
| 5.75 | 0.041 | 0.045 | 0.045 | 0.045 | 0.044 | 0.050 |
| 6.25 | 0.072 | 0.069 | 0.066 | 0.064 | 0.061 | 0.065 |
| 6.75 | 0.093 | 0.087 | 0.089 | 0.079 | 0.075 | 0.073 |
| 7.25 | 0.074 | 0.074 | 0.076 | 0.076 | 0.075 | 0.074 |
| 7.75 | 0.070 | 0.073 | 0.069 | 0.075 | 0.077 | 0.076 |
| 8.25 | 0.068 | 0.070 | 0.072 | 0.075 | 0.080 | 0.082 |
| 8.75 | 0.058 | 0.060 | 0.072 | 0.081 | 0.088 | 0.094 |
| 9.25 | 0.061 | 0.074 | 0.087 | 0.097 | 0.100 | 0.100 |
| 9.75 | 0.091 | 0.102 | 0.104 | 0.102 | 0.097 | 0.092 |
| 10.25 | 0.104 | 0.093 | 0.086 | 0.081 | 0.086 | 0.086 |
| 10.75 | 0.061 | 0.065 | 0.071 | 0.076 | 0.085 | 0.085 |
| 11.25 | 0.064 | 0.071 | 0.080 | 0.080 | 0.085 | 0.086 |
| 11.75 | 0.078 | 0.079 | 0.080 | 0.082 | 0.087 | 0.089 |
| 12.25 | 0.075 | 0.084 | 0.082 | 0.085 | 0.090 | 0.088 |
| 12.75 | 0.075 | 0.082 | 0.085 | 0.085 | 0.081 | 0.076 |
| 13.25 | 0.086 | 0.083 | 0.074 | 0.066 | 0.061 | 0.054 |
| 13.75 | 0.059 | 0.050 | 0.045 | 0.044 | 0.044 | 0.041 |
| 14.25 | 0.023 | 0.033 | 0.037 | 0.038 | 0.039 | 0.038 |
| 14.75 | 0.044 | 0.045 | 0.044 | 0.041 | 0.039 | 0.037 |
| 15.25 | 0.071 | 0.058 | 0.051 | 0.044 | 0.039 | 0.036 |
| 15.75 | 0.072 | 0.065 | 0.054 | 0.044 | 0.039 | 0.034 |
| 16.25 | 0.070 | 0.065 | 0.050 | 0.041 | 0.036 | 0.032 |
| 16.75 | 0.069 | 0.054 | 0.042 | 0.036 | 0.033 | 0.031 |
| 17.25 | 0.053 | 0.039 | 0.033 | 0.031 | 0.029 | 0.028 |
| 17.75 | 0.031 | 0.023 | 0.024 | 0.026 | 0.025 | 0.025 |
| 18.25 | 0.009 | 0.013 | 0.018 | 0.022 | 0.022 | 0.022 |
| 18.75 | 0.000 | 0.009 | 0.015 | 0.019 | 0.019 | 0.019 |
| 19.25 | 0.000 | 0.008 | 0.014 | 0.017 | 0.017 | 0.017 |
| 19.75 | 0.002 | 0.010 | 0.014 | 0.015 | 0.015 | 0.015 |
| 20.25 | 0.012 | 0.013 | 0.014 | 0.014 | 0.014 | 0.013 |
| 20.75 | 0.015 | 0.015 | 0.013 | 0.012 | 0.012 | 0.012 |
| 21.25 | 0.017 | 0.014 | 0.011 | 0.010 | 0.010 | 0.011 |
| 21.75 | 0.017 | 0.010 | 0.009 | 0.009 | 0.009 | 0.010 |
| 22.25 | 0.006 | 0.006 | 0.007 | 0.008 | 0.009 | 0.010 |
| 22.75 | 0.000 | 0.004 | 0.006 | 0.007 | 0.009 | 0.010 |
| 23.25 | 0.000 | 0.003 | 0.006 | 0.007 | 0.009 | 0.011 |
| 23.75 | 0.000 | 0.004 | 0.006 | 0.008 | 0.010 | 0.011 |
| 24.25 | 0.001 | 0.005 | 0.008 | 0.010 | 0.012 | 0.013 |
| 24.75 | 0.007 | 0.009 | 0.011 | 0.014 | 0.014 | 0.015 |
| 25.25 | 0.016 | 0.016 | 0.016 | 0.017 | 0.016 | 0.016 |
| 25.75 | 0.026 | 0.022 | 0.021 | 0.020 | 0.018 | 0.017 |
| 26.25 | 0.032 | 0.025 | 0.021 | 0.021 | 0.017 | 0.015 |
| 26.75 | 0.028 | 0.022 | 0.019 | 0.018 | 0.014 | 0.012 |
| 27.25 | 0.018 | 0.017 | 0.015 | 0.013 | 0.010 | 0.008 |
| 27.75 | 0.015 | 0.011 | 0.008 | 0.007 | 0.006 | 0.005 |
| 28.25 | 0.002 | 0.003 | 0.003 | 0.004 | 0.004 | 0.004 |
| 28.75 | 0.000 | 0.001 | 0.002 | 0.003 | 0.003 | 0.003 |
| 29.25 | 0.000 | 0.001 | 0.001 | 0.002 | 0.002 | 0.002 |
| 29.75 | 0.000 | 0.000 | 0.001 | 0.001 | 0.002 | 0.002 |
| 30.25 | 0.000 | 0.000 | 0.001 | 0.001 | 0.001 | 0.002 |
| 30.75 | 0.000 | 0.000 | 0.001 | 0.001 | 0.001 | 0.001 |
| 31.25 | 0.000 | 0.000 | 0.001 | 0.001 | 0.001 | 0.001 |
| 31.75 | 0.000 | 0.000 | 0.000 | 0.001 | 0.001 | 0.001 |

The spectrum of K in 1/THz, smoothed by a Gaussian of σ = 0.30 THz, up to 31.8 THz and without the empty rows:

| THz | Harmonic | 300 K | 650 K | 975 K | 1300 K | 1650 K |
| --- | --- | --- | --- | --- | --- | --- |
| 0.25 | 0.002 | 0.000 | 0.000 | 0.000 | 0.000 | 0.000 |
| 0.75 | 0.000 | 0.000 | 0.000 | 0.000 | 0.000 | 0.001 |
| 1.25 | 0.000 | 0.001 | 0.001 | 0.001 | 0.001 | 0.002 |
| 1.75 | 0.004 | 0.004 | 0.004 | 0.005 | 0.006 | 0.008 |
| 2.25 | 0.009 | 0.012 | 0.013 | 0.017 | 0.017 | 0.021 |
| 2.75 | 0.016 | 0.020 | 0.021 | 0.025 | 0.024 | 0.029 |
| 3.25 | 0.022 | 0.025 | 0.027 | 0.032 | 0.034 | 0.045 |
| 3.75 | 0.036 | 0.045 | 0.052 | 0.064 | 0.071 | 0.085 |
| 4.25 | 0.118 | 0.123 | 0.129 | 0.141 | 0.143 | 0.162 |
| 4.75 | 0.330 | 0.311 | 0.294 | 0.290 | 0.293 | 0.295 |
| 5.25 | 0.552 | 0.500 | 0.467 | 0.437 | 0.427 | 0.405 |
| 5.75 | 0.391 | 0.397 | 0.385 | 0.381 | 0.371 | 0.359 |
| 6.25 | 0.226 | 0.240 | 0.250 | 0.252 | 0.249 | 0.241 |
| 6.75 | 0.152 | 0.158 | 0.170 | 0.159 | 0.156 | 0.141 |
| 7.25 | 0.064 | 0.072 | 0.081 | 0.077 | 0.077 | 0.070 |
| 7.75 | 0.025 | 0.031 | 0.035 | 0.038 | 0.039 | 0.037 |
| 8.25 | 0.016 | 0.019 | 0.021 | 0.022 | 0.022 | 0.023 |
| 8.75 | 0.010 | 0.011 | 0.012 | 0.013 | 0.014 | 0.015 |
| 9.25 | 0.006 | 0.007 | 0.008 | 0.009 | 0.010 | 0.011 |
| 9.75 | 0.005 | 0.006 | 0.006 | 0.007 | 0.008 | 0.009 |
| 10.25 | 0.004 | 0.004 | 0.004 | 0.005 | 0.006 | 0.007 |
| 10.75 | 0.001 | 0.002 | 0.003 | 0.004 | 0.004 | 0.005 |
| 11.25 | 0.001 | 0.002 | 0.002 | 0.003 | 0.004 | 0.005 |
| 11.75 | 0.001 | 0.001 | 0.002 | 0.003 | 0.003 | 0.004 |
| 12.25 | 0.001 | 0.001 | 0.002 | 0.003 | 0.003 | 0.003 |
| 12.75 | 0.001 | 0.001 | 0.002 | 0.002 | 0.003 | 0.003 |
| 13.25 | 0.001 | 0.001 | 0.002 | 0.002 | 0.002 | 0.002 |
| 13.75 | 0.001 | 0.001 | 0.001 | 0.001 | 0.001 | 0.002 |
| 14.25 | 0.000 | 0.000 | 0.001 | 0.001 | 0.001 | 0.001 |
| 14.75 | 0.000 | 0.000 | 0.001 | 0.001 | 0.001 | 0.001 |
| 15.25 | 0.000 | 0.000 | 0.001 | 0.001 | 0.001 | 0.001 |
| 15.75 | 0.000 | 0.000 | 0.000 | 0.001 | 0.001 | 0.001 |
| 16.25 | 0.000 | 0.000 | 0.000 | 0.001 | 0.001 | 0.001 |
| 16.75 | 0.000 | 0.000 | 0.000 | 0.000 | 0.001 | 0.001 |
| 17.25 | 0.000 | 0.000 | 0.000 | 0.000 | 0.001 | 0.001 |
| 17.75 | 0.000 | 0.000 | 0.000 | 0.000 | 0.000 | 0.001 |
| 18.25 | 0.000 | 0.000 | 0.000 | 0.000 | 0.000 | 0.001 |

The spectrum of Nb in 1/THz, smoothed by a Gaussian of σ = 0.30 THz, up to 31.8 THz and without the empty rows:

| THz | Harmonic | 300 K | 650 K | 975 K | 1300 K | 1650 K |
| --- | --- | --- | --- | --- | --- | --- |
| 0.25 | 0.006 | 0.001 | 0.000 | 0.001 | 0.001 | 0.001 |
| 0.75 | 0.002 | 0.003 | 0.002 | 0.002 | 0.003 | 0.004 |
| 1.25 | 0.021 | 0.018 | 0.010 | 0.009 | 0.010 | 0.012 |
| 1.75 | 0.074 | 0.078 | 0.043 | 0.037 | 0.036 | 0.039 |
| 2.25 | 0.090 | 0.133 | 0.106 | 0.102 | 0.085 | 0.087 |
| 2.75 | 0.077 | 0.111 | 0.115 | 0.120 | 0.104 | 0.112 |
| 3.25 | 0.095 | 0.087 | 0.090 | 0.094 | 0.105 | 0.116 |
| 3.75 | 0.101 | 0.081 | 0.093 | 0.108 | 0.121 | 0.132 |
| 4.25 | 0.097 | 0.092 | 0.112 | 0.130 | 0.134 | 0.142 |
| 4.75 | 0.117 | 0.111 | 0.125 | 0.136 | 0.137 | 0.134 |
| 5.25 | 0.108 | 0.102 | 0.110 | 0.108 | 0.102 | 0.098 |
| 5.75 | 0.068 | 0.068 | 0.073 | 0.076 | 0.077 | 0.083 |
| 6.25 | 0.062 | 0.066 | 0.076 | 0.082 | 0.093 | 0.102 |
| 6.75 | 0.085 | 0.087 | 0.105 | 0.106 | 0.121 | 0.115 |
| 7.25 | 0.100 | 0.104 | 0.110 | 0.114 | 0.119 | 0.110 |
| 7.75 | 0.100 | 0.105 | 0.105 | 0.108 | 0.110 | 0.098 |
| 8.25 | 0.106 | 0.102 | 0.101 | 0.097 | 0.095 | 0.086 |
| 8.75 | 0.103 | 0.097 | 0.096 | 0.092 | 0.084 | 0.075 |
| 9.25 | 0.108 | 0.103 | 0.096 | 0.081 | 0.072 | 0.062 |
| 9.75 | 0.104 | 0.098 | 0.078 | 0.058 | 0.051 | 0.047 |
| 10.25 | 0.083 | 0.058 | 0.047 | 0.038 | 0.036 | 0.037 |
| 10.75 | 0.038 | 0.030 | 0.032 | 0.032 | 0.033 | 0.032 |
| 11.25 | 0.022 | 0.028 | 0.032 | 0.031 | 0.029 | 0.029 |
| 11.75 | 0.026 | 0.029 | 0.030 | 0.028 | 0.027 | 0.028 |
| 12.25 | 0.029 | 0.028 | 0.027 | 0.027 | 0.028 | 0.027 |
| 12.75 | 0.026 | 0.027 | 0.029 | 0.029 | 0.029 | 0.025 |
| 13.25 | 0.034 | 0.035 | 0.032 | 0.027 | 0.024 | 0.020 |
| 13.75 | 0.033 | 0.029 | 0.023 | 0.020 | 0.018 | 0.015 |
| 14.25 | 0.011 | 0.016 | 0.014 | 0.013 | 0.012 | 0.012 |
| 14.75 | 0.006 | 0.012 | 0.011 | 0.010 | 0.010 | 0.010 |
| 15.25 | 0.007 | 0.009 | 0.008 | 0.008 | 0.008 | 0.008 |
| 15.75 | 0.005 | 0.006 | 0.006 | 0.007 | 0.007 | 0.008 |
| 16.25 | 0.004 | 0.005 | 0.005 | 0.005 | 0.006 | 0.007 |
| 16.75 | 0.005 | 0.003 | 0.004 | 0.005 | 0.006 | 0.006 |
| 17.25 | 0.005 | 0.003 | 0.004 | 0.004 | 0.005 | 0.006 |
| 17.75 | 0.012 | 0.003 | 0.003 | 0.004 | 0.005 | 0.006 |
| 18.25 | 0.006 | 0.002 | 0.003 | 0.004 | 0.004 | 0.005 |
| 18.75 | 0.000 | 0.002 | 0.003 | 0.004 | 0.004 | 0.005 |
| 19.25 | 0.000 | 0.002 | 0.003 | 0.003 | 0.004 | 0.005 |
| 19.75 | 0.000 | 0.002 | 0.003 | 0.003 | 0.003 | 0.004 |
| 20.25 | 0.001 | 0.002 | 0.003 | 0.003 | 0.003 | 0.004 |
| 20.75 | 0.001 | 0.002 | 0.002 | 0.003 | 0.003 | 0.004 |
| 21.25 | 0.002 | 0.002 | 0.002 | 0.003 | 0.003 | 0.003 |
| 21.75 | 0.002 | 0.001 | 0.002 | 0.002 | 0.003 | 0.003 |
| 22.25 | 0.001 | 0.001 | 0.002 | 0.002 | 0.002 | 0.003 |
| 22.75 | 0.000 | 0.001 | 0.002 | 0.002 | 0.002 | 0.003 |
| 23.25 | 0.000 | 0.001 | 0.001 | 0.002 | 0.002 | 0.003 |
| 23.75 | 0.000 | 0.001 | 0.001 | 0.002 | 0.002 | 0.003 |
| 24.25 | 0.000 | 0.001 | 0.002 | 0.002 | 0.002 | 0.003 |
| 24.75 | 0.001 | 0.001 | 0.002 | 0.002 | 0.002 | 0.003 |
| 25.25 | 0.002 | 0.002 | 0.002 | 0.002 | 0.002 | 0.003 |
| 25.75 | 0.003 | 0.002 | 0.002 | 0.002 | 0.002 | 0.002 |
| 26.25 | 0.003 | 0.002 | 0.002 | 0.002 | 0.002 | 0.002 |
| 26.75 | 0.002 | 0.001 | 0.002 | 0.002 | 0.002 | 0.002 |
| 27.25 | 0.001 | 0.001 | 0.001 | 0.001 | 0.001 | 0.001 |
| 27.75 | 0.001 | 0.001 | 0.001 | 0.001 | 0.001 | 0.001 |
| 28.25 | 0.000 | 0.000 | 0.001 | 0.001 | 0.001 | 0.001 |
| 28.75 | 0.000 | 0.000 | 0.000 | 0.001 | 0.001 | 0.001 |
| 29.25 | 0.000 | 0.000 | 0.000 | 0.000 | 0.001 | 0.001 |
| 29.75 | 0.000 | 0.000 | 0.000 | 0.000 | 0.001 | 0.001 |
| 30.25 | 0.000 | 0.000 | 0.000 | 0.000 | 0.000 | 0.001 |
| 30.75 | 0.000 | 0.000 | 0.000 | 0.000 | 0.000 | 0.001 |

The spectrum of Ru in 1/THz, smoothed by a Gaussian of σ = 0.30 THz, up to 31.8 THz and without the empty rows:

| THz | Harmonic | 300 K | 650 K | 975 K | 1300 K | 1650 K |
| --- | --- | --- | --- | --- | --- | --- |
| 0.25 | 0.006 | 0.000 | 0.000 | 0.000 | 0.000 | 0.000 |
| 0.75 | 0.002 | 0.001 | 0.001 | 0.001 | 0.001 | 0.002 |
| 1.25 | 0.012 | 0.005 | 0.003 | 0.003 | 0.004 | 0.006 |
| 1.75 | 0.039 | 0.027 | 0.017 | 0.016 | 0.019 | 0.023 |
| 2.25 | 0.050 | 0.057 | 0.051 | 0.051 | 0.052 | 0.061 |
| 2.75 | 0.046 | 0.060 | 0.066 | 0.071 | 0.070 | 0.085 |
| 3.25 | 0.049 | 0.056 | 0.060 | 0.068 | 0.076 | 0.100 |
| 3.75 | 0.053 | 0.063 | 0.073 | 0.095 | 0.108 | 0.141 |
| 4.25 | 0.092 | 0.096 | 0.114 | 0.137 | 0.144 | 0.173 |
| 4.75 | 0.106 | 0.113 | 0.132 | 0.144 | 0.148 | 0.150 |
| 5.25 | 0.102 | 0.112 | 0.119 | 0.119 | 0.116 | 0.117 |
| 5.75 | 0.096 | 0.103 | 0.104 | 0.117 | 0.120 | 0.124 |
| 6.25 | 0.117 | 0.124 | 0.129 | 0.132 | 0.136 | 0.122 |
| 6.75 | 0.119 | 0.128 | 0.137 | 0.127 | 0.124 | 0.103 |
| 7.25 | 0.099 | 0.108 | 0.104 | 0.100 | 0.098 | 0.088 |
| 7.75 | 0.089 | 0.086 | 0.086 | 0.088 | 0.090 | 0.079 |
| 8.25 | 0.092 | 0.085 | 0.089 | 0.086 | 0.085 | 0.076 |
| 8.75 | 0.086 | 0.091 | 0.093 | 0.089 | 0.085 | 0.074 |
| 9.25 | 0.100 | 0.105 | 0.097 | 0.087 | 0.082 | 0.066 |
| 9.75 | 0.108 | 0.102 | 0.090 | 0.072 | 0.065 | 0.053 |
| 10.25 | 0.098 | 0.074 | 0.064 | 0.053 | 0.050 | 0.046 |
| 10.75 | 0.053 | 0.048 | 0.047 | 0.046 | 0.046 | 0.042 |
| 11.25 | 0.043 | 0.044 | 0.046 | 0.044 | 0.041 | 0.035 |
| 11.75 | 0.044 | 0.044 | 0.041 | 0.036 | 0.033 | 0.030 |
| 12.25 | 0.037 | 0.038 | 0.036 | 0.032 | 0.030 | 0.027 |
| 12.75 | 0.036 | 0.039 | 0.038 | 0.033 | 0.027 | 0.023 |
| 13.25 | 0.055 | 0.052 | 0.038 | 0.027 | 0.021 | 0.017 |
| 13.75 | 0.064 | 0.039 | 0.024 | 0.018 | 0.015 | 0.013 |
| 14.25 | 0.023 | 0.019 | 0.014 | 0.012 | 0.011 | 0.011 |
| 14.75 | 0.009 | 0.013 | 0.011 | 0.010 | 0.010 | 0.009 |
| 15.25 | 0.011 | 0.010 | 0.010 | 0.009 | 0.009 | 0.009 |
| 15.75 | 0.008 | 0.008 | 0.008 | 0.008 | 0.008 | 0.008 |
| 16.25 | 0.005 | 0.006 | 0.006 | 0.007 | 0.007 | 0.007 |
| 16.75 | 0.005 | 0.005 | 0.005 | 0.006 | 0.006 | 0.006 |
| 17.25 | 0.007 | 0.003 | 0.004 | 0.005 | 0.006 | 0.006 |
| 17.75 | 0.008 | 0.003 | 0.003 | 0.004 | 0.005 | 0.006 |
| 18.25 | 0.002 | 0.002 | 0.003 | 0.004 | 0.005 | 0.005 |
| 18.75 | 0.000 | 0.002 | 0.003 | 0.003 | 0.004 | 0.005 |
| 19.25 | 0.000 | 0.002 | 0.003 | 0.003 | 0.004 | 0.004 |
| 19.75 | 0.000 | 0.002 | 0.002 | 0.003 | 0.003 | 0.004 |
| 20.25 | 0.001 | 0.002 | 0.002 | 0.003 | 0.003 | 0.004 |
| 20.75 | 0.002 | 0.002 | 0.002 | 0.002 | 0.003 | 0.003 |
| 21.25 | 0.002 | 0.002 | 0.002 | 0.002 | 0.003 | 0.003 |
| 21.75 | 0.001 | 0.001 | 0.001 | 0.002 | 0.002 | 0.003 |
| 22.25 | 0.000 | 0.001 | 0.001 | 0.002 | 0.002 | 0.002 |
| 22.75 | 0.000 | 0.001 | 0.001 | 0.002 | 0.002 | 0.002 |
| 23.25 | 0.000 | 0.001 | 0.001 | 0.002 | 0.002 | 0.002 |
| 23.75 | 0.000 | 0.001 | 0.001 | 0.001 | 0.002 | 0.002 |
| 24.25 | 0.000 | 0.001 | 0.001 | 0.002 | 0.002 | 0.002 |
| 24.75 | 0.001 | 0.001 | 0.002 | 0.002 | 0.002 | 0.002 |
| 25.25 | 0.003 | 0.002 | 0.002 | 0.002 | 0.002 | 0.002 |
| 25.75 | 0.003 | 0.003 | 0.002 | 0.002 | 0.002 | 0.002 |
| 26.25 | 0.003 | 0.002 | 0.002 | 0.002 | 0.002 | 0.002 |
| 26.75 | 0.002 | 0.002 | 0.002 | 0.002 | 0.001 | 0.001 |
| 27.25 | 0.001 | 0.001 | 0.001 | 0.001 | 0.001 | 0.001 |
| 27.75 | 0.001 | 0.001 | 0.001 | 0.001 | 0.001 | 0.001 |
| 28.25 | 0.000 | 0.000 | 0.000 | 0.001 | 0.001 | 0.001 |
| 28.75 | 0.000 | 0.000 | 0.000 | 0.000 | 0.001 | 0.001 |
| 29.25 | 0.000 | 0.000 | 0.000 | 0.000 | 0.000 | 0.001 |

The spectrum of Ta in 1/THz, smoothed by a Gaussian of σ = 0.30 THz, up to 31.8 THz and without the empty rows:

| THz | Harmonic | 300 K | 650 K | 975 K | 1300 K | 1650 K |
| --- | --- | --- | --- | --- | --- | --- |
| 0.25 | 0.011 | 0.000 | 0.000 | 0.001 | 0.001 | 0.001 |
| 0.75 | 0.004 | 0.002 | 0.002 | 0.003 | 0.004 | 0.005 |
| 1.25 | 0.039 | 0.019 | 0.013 | 0.014 | 0.017 | 0.023 |
| 1.75 | 0.159 | 0.123 | 0.081 | 0.082 | 0.090 | 0.096 |
| 2.25 | 0.263 | 0.271 | 0.234 | 0.243 | 0.225 | 0.216 |
| 2.75 | 0.182 | 0.227 | 0.245 | 0.258 | 0.247 | 0.253 |
| 3.25 | 0.134 | 0.157 | 0.182 | 0.194 | 0.208 | 0.233 |
| 3.75 | 0.143 | 0.148 | 0.180 | 0.188 | 0.194 | 0.203 |
| 4.25 | 0.147 | 0.152 | 0.172 | 0.178 | 0.171 | 0.173 |
| 4.75 | 0.149 | 0.145 | 0.144 | 0.144 | 0.137 | 0.127 |
| 5.25 | 0.101 | 0.099 | 0.098 | 0.092 | 0.088 | 0.084 |
| 5.75 | 0.069 | 0.075 | 0.074 | 0.074 | 0.077 | 0.076 |
| 6.25 | 0.092 | 0.092 | 0.089 | 0.081 | 0.088 | 0.083 |
| 6.75 | 0.094 | 0.092 | 0.090 | 0.079 | 0.079 | 0.072 |
| 7.25 | 0.062 | 0.064 | 0.065 | 0.059 | 0.059 | 0.057 |
| 7.75 | 0.048 | 0.050 | 0.051 | 0.049 | 0.050 | 0.046 |
| 8.25 | 0.045 | 0.045 | 0.048 | 0.043 | 0.044 | 0.038 |
| 8.75 | 0.046 | 0.043 | 0.042 | 0.038 | 0.037 | 0.031 |
| 9.25 | 0.045 | 0.043 | 0.038 | 0.030 | 0.027 | 0.024 |
| 9.75 | 0.039 | 0.032 | 0.025 | 0.019 | 0.018 | 0.018 |
| 10.25 | 0.021 | 0.016 | 0.014 | 0.014 | 0.014 | 0.015 |
| 10.75 | 0.009 | 0.009 | 0.011 | 0.013 | 0.013 | 0.014 |
| 11.25 | 0.007 | 0.010 | 0.011 | 0.012 | 0.012 | 0.012 |
| 11.75 | 0.011 | 0.011 | 0.011 | 0.011 | 0.012 | 0.011 |
| 12.25 | 0.012 | 0.011 | 0.011 | 0.010 | 0.012 | 0.011 |
| 12.75 | 0.010 | 0.011 | 0.012 | 0.012 | 0.011 | 0.010 |
| 13.25 | 0.013 | 0.013 | 0.012 | 0.010 | 0.009 | 0.007 |
| 13.75 | 0.011 | 0.009 | 0.008 | 0.007 | 0.006 | 0.006 |
| 14.25 | 0.003 | 0.005 | 0.004 | 0.005 | 0.005 | 0.004 |
| 14.75 | 0.002 | 0.004 | 0.003 | 0.003 | 0.004 | 0.004 |
| 15.25 | 0.003 | 0.003 | 0.003 | 0.003 | 0.003 | 0.003 |
| 15.75 | 0.002 | 0.002 | 0.002 | 0.002 | 0.003 | 0.003 |
| 16.25 | 0.002 | 0.001 | 0.001 | 0.002 | 0.002 | 0.003 |
| 16.75 | 0.002 | 0.001 | 0.001 | 0.002 | 0.002 | 0.002 |
| 17.25 | 0.002 | 0.001 | 0.001 | 0.002 | 0.002 | 0.002 |
| 17.75 | 0.000 | 0.001 | 0.001 | 0.001 | 0.002 | 0.002 |
| 18.25 | 0.000 | 0.001 | 0.001 | 0.001 | 0.002 | 0.002 |
| 18.75 | 0.000 | 0.001 | 0.001 | 0.001 | 0.002 | 0.002 |
| 19.25 | 0.000 | 0.001 | 0.001 | 0.001 | 0.002 | 0.002 |
| 19.75 | 0.000 | 0.001 | 0.001 | 0.001 | 0.002 | 0.002 |
| 20.25 | 0.000 | 0.001 | 0.001 | 0.001 | 0.001 | 0.002 |
| 20.75 | 0.000 | 0.001 | 0.001 | 0.001 | 0.001 | 0.002 |
| 21.25 | 0.001 | 0.001 | 0.001 | 0.001 | 0.001 | 0.001 |
| 21.75 | 0.000 | 0.001 | 0.001 | 0.001 | 0.001 | 0.001 |
| 22.25 | 0.000 | 0.000 | 0.001 | 0.001 | 0.001 | 0.001 |
| 22.75 | 0.000 | 0.000 | 0.001 | 0.001 | 0.001 | 0.001 |
| 23.25 | 0.000 | 0.000 | 0.001 | 0.001 | 0.001 | 0.001 |
| 23.75 | 0.000 | 0.000 | 0.001 | 0.001 | 0.001 | 0.001 |
| 24.25 | 0.000 | 0.000 | 0.001 | 0.001 | 0.001 | 0.001 |
| 24.75 | 0.000 | 0.001 | 0.001 | 0.001 | 0.001 | 0.001 |
| 25.25 | 0.001 | 0.001 | 0.001 | 0.001 | 0.001 | 0.001 |
| 25.75 | 0.001 | 0.001 | 0.001 | 0.001 | 0.001 | 0.001 |
| 26.25 | 0.001 | 0.001 | 0.001 | 0.001 | 0.001 | 0.001 |
| 26.75 | 0.001 | 0.001 | 0.001 | 0.001 | 0.001 | 0.001 |
| 27.25 | 0.001 | 0.001 | 0.001 | 0.001 | 0.001 | 0.001 |

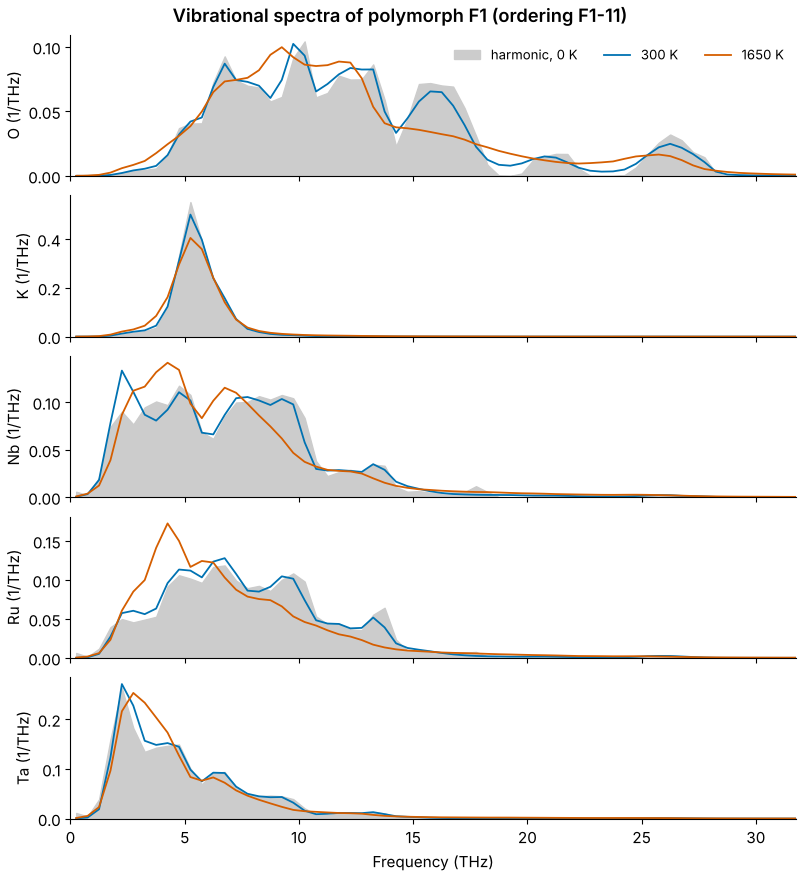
Each element's vibrational spectrum in polymorph F1 (ordering F1-11), from its velocities at 300 and 1650 K, over the harmonic spectrum of the same box at 0 K (grey). Each curve has an area of 1.

Each element's mean frequency is the first moment of its spectrum before smoothing, from 0.2 THz to a quarter above the highest harmonic mode. Broad tails count in it, so it can rise while the peaks fall. The table has it in THz, with the error from the scatter between parts of the run, and its change from the harmonic one.

| Element | Harmonic | 300 K | 650 K | 975 K | 1300 K | 1650 K |
| --- | --- | --- | --- | --- | --- | --- |
| O | 12.50 | 12.40 ± 0.04 (−0.8%) | 12.33 ± 0.04 (−1.4%) | 12.29 ± 0.05 (−1.7%) | 12.19 ± 0.05 (−2.5%) | 12.05 ± 0.02 (−3.6%) |
| K | 5.53 | 5.59 ± 0.01 (+1.0%) | 5.64 ± 0.01 (+1.9%) | 5.63 ± 0.02 (+1.7%) | 5.64 ± 0.02 (+2.0%) | 5.60 ± 0.01 (+1.3%) |
| Nb | 7.15 | 7.05 ± 0.06 (−1.4%) | 7.16 ± 0.05 (+0.2%) | 7.08 ± 0.03 (−1.1%) | 7.10 ± 0.04 (−0.7%) | 7.04 ± 0.03 (−1.5%) |
| Ru | 7.97 | 7.84 ± 0.06 (−1.7%) | 7.68 ± 0.03 (−3.6%) | 7.46 ± 0.04 (−6.4%) | 7.38 ± 0.04 (−7.5%) | 7.09 ± 0.04 (−11.1%) |
| Ta | 4.89 | 4.99 ± 0.08 (+1.9%) | 5.07 ± 0.07 (+3.7%) | 4.98 ± 0.04 (+1.8%) | 5.03 ± 0.06 (+2.9%) | 4.96 ± 0.05 (+1.4%) |

### Over the orderings

Averaged over these orderings, with their spread and their mean error in quadrature, the volume at 300 K is 12.353 ± 0.004 Å³ per atom, the volume's expansion is 38 ± 2 × 10⁻⁶/K and the heat capacity is 3.14 ± 0.03 k per atom.

## Field gradients at the nuclei of K3TaNbRuO9, polymorph F1

A nucleus with a spin above 1/2 isn't spherical, so its energy depends on its direction in the gradient of the electric field at its site. That gradient is a traceless tensor, zero at a cubic site, and comes mostly from the atom's own p and d electrons close to the nucleus. It is therefore a sensitive mark of how a site is bonded. Its principal values are ordered so that |Vxx| ≤ |Vyy| ≤ |Vzz|, and it is described by Vzz and the asymmetry η = |Vxx − Vyy|/|Vzz|. The sign of Vzz means little where η is near 1.

VASP finds the tensor from the all-electron density that the PAW method rebuilds inside each atom. The structures are held as they were relaxed in r²SCAN+rVV10, and the dispersion term, which hardly touches the density, is left out here. Each run is made in r²SCAN+U and again in LAK, a meta-GGA of another design, and the difference is the error bar. Each functional has its own zero of total energy, so the two energies can't be compared. The bar shows how far a value hangs on the functional, and leaves out the error of the structure, vibrations and spin–orbit coupling. Like atoms' values are averaged. A gradient under 0.005×10²¹ V/m² is within the numerical noise, and gets no η or coupling.

The coupling C_Q = eQVzz/h sets the levels of H = h C_Q [3Iz² − I(I + 1) + η(Ix² − Iy²)]/(4I(2I − 1)), whose transitions in no magnetic field are the lines of quadrupole resonance. Nuclear constants, which are inputs: ¹⁷O, spin 5/2, Q = -25.6 mb; ³⁹K, spin 3/2, Q = 60.3 mb; ⁹³Nb, spin 9/2, Q = -320 mb; ¹⁰¹Ru, spin 5/2, Q = 460 mb; ¹⁸¹Ta, spin 7/2, Q = 3170 mb.

In a magnet, the spin density at and around a nucleus gives it a field. The contact part has a share from the valence electrons and one from the core, which their exchange polarises. VASP estimates the core's share afterwards, and in PBE whatever the valence's functional. The field at an ion with a large moment also hangs strongly on how exchange is treated, so it is far less sure than the change between two meta-GGAs says. The core here is only what the PAW file freezes, so a semicore s shell that the file treats as valence counts in the valence share. The two shares have opposite signs at an ion with a large moment. The dipolar part, from the spin density round the nucleus, is a traceless tensor, of which the principal value of largest size is given. The orbital part is left out.

Orderings of polymorph F1: S67, P1, 60 atoms, standing for orderings with 50% of the polymorph's weight at 300 K; F1-11, P1, 45 atoms, standing for orderings with 50% of the polymorph's weight at 300 K. Taken as metals: RuO2.

Spins in S67 are collinear and opposed, the lowest order found in this cell; in F1-11 are parallel (ferromagnetic), as relaxed, which need not be the lowest order; in K2RuO4 are parallel (ferromagnetic), as relaxed, which need not be the lowest order. U − J is 1.8 eV on Ru (set by HSE06's moment), in r²SCAN and LAK alike. The orbitals' filling isn't controlled, so a shell that can be filled in several ways need not be in the lowest, or in the same one in every run. There is no Hubbard U in RuO2, since metals and phases without spin get none, so a comparison between a phase with it and one without mixes two methods, which ± leaves out.

For reference, KNbO3, KTaO3, K2RuO4 and RuO2 are relaxed in the same way and put through the same calculation, but for the U. They made up the lowest mixture of competing phases at 0 K in the learned potential of the structure search. DFT may favour another mixture, so a sample that split could hold other phases, with other spectra.

### K3TaNbRuO9, polymorph F1, ordering S67

Within 0.02 Å its space group is P1, and its cell of 60 atoms has these vectors in Å, which fix x, y and z: a₁ = (8.8325, 0.0052, -0.0105); a₂ = (-1.7714, 8.6731, 0.0109); a₃ = (-3.5224, -4.3276, 9.6761). Each atom's number in VASP's tables for this cell (a supercell has its own), its site and its fractional coordinates are:

```
  1 O1    0.99910 0.49874 0.99892
  2 O2    0.58218 0.75245 0.33456
  3 O3    0.08356 0.25057 0.08323
  4 O4    0.16688 0.99959 0.66546
  5 O5    0.74768 0.25047 0.00043
  6 O6    0.41809 0.25127 0.91805
  7 O7    0.66531 0.49889 0.16626
  8 O8    0.58628 0.75184 0.83228
  9 O9    0.58450 0.75209 0.58522
 10 O10   0.83242 0.99803 0.83246
 11 O11   0.24716 0.75128 0.50153
 12 O12   0.24928 0.75131 0.25003
 13 O13   0.00072 0.50522 0.50132
 14 O14   0.91579 0.75072 0.16610
 15 O15   0.24814 0.75156 0.74731
 16 O16   0.33381 0.50251 0.33450
 17 O17   0.91816 0.75422 0.66685
 18 O18   0.91764 0.75072 0.41823
 19 O19   0.50169 0.00664 0.00120
 20 O20   0.08316 0.25152 0.33302
 21 O21   0.58366 0.75188 0.08352
 22 O22   0.66864 0.50575 0.66726
 23 O23   0.25065 0.75162 0.99895
 24 O24   0.91530 0.75037 0.91455
 25 O25   0.16672 0.00040 0.16663
 26 O26   0.08262 0.25018 0.83241
 27 O27   0.08284 0.25194 0.58271
 28 O28   0.33421 0.50267 0.83308
 29 O29   0.74729 0.25133 0.50095
 30 O30   0.74696 0.25145 0.24737
 31 O31   0.50117 0.00739 0.50256
 32 O32   0.41833 0.25096 0.16609
 33 O33   0.74746 0.25087 0.74766
 34 O34   0.83297 0.00136 0.33377
 35 O35   0.41925 0.25228 0.66582
 36 O36   0.41857 0.25165 0.41870
 37 K1    0.16559 0.99599 0.91354
 38 K2    0.50008 0.99842 0.75001
 39 K3    0.99814 0.49803 0.25121
 40 K4    0.33421 0.49744 0.08259
 41 K5    0.33620 0.49987 0.58483
 42 K6    0.16876 0.99887 0.41872
 43 K7    0.66565 0.49729 0.91310
 44 K8    0.99614 0.50044 0.74692
 45 K9    0.50162 0.00113 0.25064
 46 K10   0.83071 0.99890 0.08143
 47 K11   0.83287 0.99705 0.58448
 48 K12   0.67008 0.49995 0.42081
 49 Nb1   0.41673 0.74553 0.91425
 50 Nb2   0.25247 0.24221 0.75126
 51 Nb3   0.41682 0.74612 0.41884
 52 Nb4   0.91749 0.24601 0.41781
 53 Ru1   0.08232 0.74611 0.58267
 54 Ru2   0.75045 0.74718 0.75031
 55 Ru3   0.58450 0.24711 0.08429
 56 Ru4   0.58217 0.24564 0.58198
 57 Ta1   0.25194 0.24616 0.24905
 58 Ta2   0.08268 0.74629 0.08211
 59 Ta3   0.91337 0.24497 0.91490
 60 Ta4   0.74981 0.74359 0.24995
```

| Site | Atoms in the cell | Neighbours (within 1.2 times either atom's nearest, as they are or scaled by covalent radii, with no atom but hydrogen between; a cation among anions lists only those) |
| --- | --- | --- |
| O1 | 1 | 2 Ta at 1.96–2.01 Å; 4 K at 2.79–2.82 Å |
| O2 | 1 | 1 Nb at 1.97 Å; 1 Ta at 1.99 Å; 4 K at 2.78–2.85 Å |
| O3 | 1 | 2 Ta at 1.98–1.99 Å; 4 K at 2.79–2.83 Å |
| O4 | 1 | 1 Nb at 1.92 Å; 1 Ru at 2.01 Å; 4 K at 2.76–2.79 Å |
| O5 | 1 | 1 Ru at 1.95 Å; 1 Ta at 1.99 Å; 4 K at 2.79–2.80 Å |
| O6 | 1 | 1 Nb at 1.94 Å; 1 Ru at 1.99 Å; 4 K at 2.77–2.82 Å |
| O7 | 1 | 1 Ta at 1.94 Å; 1 Ru at 1.99 Å; 4 K at 2.77–2.83 Å |
| O8 | 1 | 1 Ru at 1.95 Å; 1 Nb at 1.99 Å; 4 K at 2.77–2.81 Å |
| O9 | 1 | 1 Nb at 1.95 Å; 1 Ru at 1.98 Å; 4 K at 2.76–2.81 Å |
| O10 | 1 | 1 Ta at 1.96 Å; 1 Ru at 1.99 Å; 4 K at 2.77–2.80 Å |
| O11 | 1 | 1 Ru at 1.94 Å; 1 Nb at 1.99 Å; 4 K at 2.76–2.82 Å |
| O12 | 1 | 1 Ta at 1.96 Å; 1 Nb at 2.02 Å; 4 K at 2.78–2.83 Å |
| O13 | 1 | 1 Ru at 1.91 Å; 1 Nb at 2.05 Å; 4 K at 2.76–2.83 Å |
| O14 | 1 | 2 Ta at 1.97–1.98 Å; 4 K at 2.79–2.83 Å |
| O15 | 1 | 1 Ru at 1.93 Å; 1 Nb at 2.01 Å; 4 K at 2.76–2.81 Å |
| O16 | 1 | 1 Nb at 1.93 Å; 1 Ta at 2.03 Å; 4 K at 2.80–2.82 Å |
| O17 | 1 | 2 Ru at 1.96–1.99 Å; 4 K at 2.74–2.80 Å |
| O18 | 1 | 1 Ta at 1.96 Å; 1 Ru at 1.97 Å; 4 K at 2.78–2.80 Å |
| O19 | 1 | 1 Ru at 1.91 Å; 1 Nb at 2.07 Å; 4 K at 2.78–2.80 Å |
| O20 | 1 | 1 Nb at 1.98 Å; 1 Ta at 2.00 Å; 4 K at 2.76–2.84 Å |
| O21 | 1 | 1 Nb at 1.97 Å; 1 Ta at 2.00 Å; 4 K at 2.78–2.84 Å |
| O22 | 1 | 2 Ru at 1.91–2.06 Å; 4 K at 2.74–2.78 Å |
| O23 | 1 | 1 Nb at 1.98 Å; 1 Ta at 1.98 Å; 4 K at 2.77–2.83 Å |
| O24 | 1 | 1 Ru at 1.94 Å; 1 Ta at 2.00 Å; 4 K at 2.78–2.80 Å |
| O25 | 1 | 2 Ta at 1.95–2.01 Å; 4 K at 2.80–2.81 Å |
| O26 | 1 | 1 Nb at 1.99 Å; 1 Ta at 1.99 Å; 4 K at 2.79–2.82 Å |
| O27 | 1 | 2 Nb at 1.93–2.04 Å; 4 K at 2.79–2.83 Å |
| O28 | 1 | 2 Nb at 1.92–2.06 Å; 4 K at 2.77–2.83 Å |
| O29 | 1 | 1 Ru at 1.95 Å; 1 Nb at 2.00 Å; 4 K at 2.75–2.84 Å |
| O30 | 1 | 1 Ru at 1.91 Å; 1 Nb at 2.04 Å; 4 K at 2.76–2.81 Å |
| O31 | 1 | 1 Ru at 1.89 Å; 1 Nb at 2.07 Å; 4 K at 2.76–2.81 Å |
| O32 | 1 | 1 Ru at 1.96 Å; 1 Ta at 1.97 Å; 4 K at 2.77–2.83 Å |
| O33 | 1 | 1 Ru at 1.94 Å; 1 Ta at 2.00 Å; 4 K at 2.76–2.81 Å |
| O34 | 1 | 1 Nb at 1.94 Å; 1 Ta at 2.04 Å; 4 K at 2.78–2.82 Å |
| O35 | 1 | 1 Ru at 1.95 Å; 1 Nb at 2.00 Å; 4 K at 2.76–2.83 Å |
| O36 | 1 | 1 Ru at 1.96 Å; 1 Ta at 1.98 Å; 4 K at 2.78–2.81 Å |
| K1 | 1 | 12 O at 2.75–2.83 Å |
| K2 | 1 | 12 O at 2.77–2.83 Å |
| K3 | 1 | 12 O at 2.76–2.83 Å |
| K4 | 1 | 12 O at 2.77–2.83 Å |
| K5 | 1 | 12 O at 2.76–2.83 Å |
| K6 | 1 | 12 O at 2.76–2.84 Å |
| K7 | 1 | 12 O at 2.76–2.84 Å |
| K8 | 1 | 12 O at 2.76–2.83 Å |
| K9 | 1 | 12 O at 2.78–2.81 Å |
| K10 | 1 | 12 O at 2.77–2.82 Å |
| K11 | 1 | 12 O at 2.74–2.84 Å |
| K12 | 1 | 12 O at 2.74–2.85 Å |
| Nb1 | 1 | 6 O at 1.92–2.07 Å |
| Nb2 | 1 | 6 O at 1.92–2.06 Å |
| Nb3 | 1 | 6 O at 1.93–2.07 Å |
| Nb4 | 1 | 6 O at 1.93–2.05 Å |
| Ru1 | 1 | 6 O at 1.91–2.01 Å |
| Ru2 | 1 | 6 O at 1.91–1.99 Å |
| Ru3 | 1 | 6 O at 1.91–1.99 Å |
| Ru4 | 1 | 6 O at 1.89–2.06 Å |
| Ta1 | 1 | 6 O at 1.95–2.03 Å |
| Ta2 | 1 | 6 O at 1.96–2.01 Å |
| Ta3 | 1 | 6 O at 1.96–2.01 Å |
| Ta4 | 1 | 6 O at 1.94–2.04 Å |

The main run is in r²SCAN+U, on a 3×3×3 mesh of k-points. Its settings, its last cycles and its gradients are:

```
ENCUT = 600
LASPH = True
EDIFF = 1.2e-05
ISMEAR = 0
SIGMA = 0.03
ISPIN = 2
LDAU = True
LDAUL = -1 -1 -1 2 -1
LDAUU = 0.0 0.0 0.0 1.8 0.0
METAGGA = R2SCAN
LEFG = True

       N       E                     dE             d eps       ncg     rms          rms(c)
DAV:  17    -0.863327768694E+03    0.40112E-04   -0.26124E-04 25500   0.899E-02    0.179E-01
DAV:  18    -0.863327738529E+03    0.30165E-04   -0.16713E-04 25830   0.492E-02    0.108E-01
DAV:  19    -0.863327740789E+03   -0.22600E-05   -0.26084E-05 14940   0.385E-02
   1 F= -.86332774E+03 E0= -.86332774E+03  d E =-.955588E-19  mag=     0.0000

Electric field gradients (V/A^2)
---------------------------------------------------------------------
 ion       V_xx      V_yy      V_zz      V_xy      V_xz      V_yz
---------------------------------------------------------------------
   1     -13.185    19.593    -6.408     0.188     0.383    14.316
   2      16.505    -9.971    -6.534     6.092   -13.881    -1.946
   3      -6.041   -10.236    16.277    -7.402    17.412   -13.612
   4     -32.646    48.766   -16.120    -2.322     0.981    33.227
   5      52.610   -35.593   -17.017    20.352   -41.431   -11.890
   6     -11.475   -17.120    28.595   -16.659    33.361   -30.722
   7     -32.377    49.265   -16.888    -1.583    -0.968    35.687
   8      59.573   -40.764   -18.809    15.487   -43.747    -9.899
   9     -13.387   -18.497    31.884   -17.620    35.560   -32.073
  10     -37.709    56.697   -18.988     0.162     1.936    38.669
  11      53.839   -33.495   -20.344    23.905   -42.063   -10.979
  12      -6.700    -7.994    14.694    -6.458    15.261   -11.308
  13     -41.991    60.309   -18.317     1.706     2.421    45.993
  14      16.493   -10.494    -5.999     5.583   -13.785    -1.969
  15     -16.006   -24.009    40.015   -16.355    41.734   -30.540
  16     -12.549    19.245    -6.696    -0.304    -0.317    14.208
  17      77.092   -52.147   -24.945    25.298   -59.883   -14.045
  18     -14.611   -17.999    32.610   -19.417    40.555   -32.430
  19     -40.589    58.214   -17.625     0.500     1.275    45.784
  20      20.414   -12.076    -8.338     6.905   -15.372    -2.336
  21      -6.704    -7.424    14.129    -7.161    15.503   -12.909
  22     -53.940    79.360   -25.420    -1.369    -0.096    60.704
  23      17.334   -11.260    -6.074     5.814   -12.615    -3.175
  24     -12.971   -27.179    40.150   -19.379    44.723   -35.735
  25     -11.867    17.550    -5.684    -0.179    -0.368    13.848
  26      19.289   -11.581    -7.709     8.174   -15.868    -3.268
  27      -4.828    -6.806    11.634    -6.077    13.164   -10.403
  28     -11.261    17.546    -6.286     0.181    -0.777    13.815
  29      49.081   -30.797   -18.284    22.516   -38.992   -10.608
  30     -15.008   -26.324    41.332   -17.024    41.862   -32.688
  31     -46.859    68.829   -21.970     0.802     1.529    51.399
  32      52.411   -34.674   -17.737    15.305   -40.667    -7.393
  33     -15.479   -25.103    40.583   -17.220    42.247   -31.902
  34     -14.140    21.788    -7.648    -0.230    -0.153    15.195
  35      53.171   -36.712   -16.459    12.033   -40.513    -7.096
  36     -13.831   -19.192    33.023   -19.835    39.244   -35.759
  37      -0.678     0.648     0.030     0.534    -0.630    -0.220
  38      -0.108     0.169    -0.061    -0.568     0.049    -0.150
  39       0.360    -0.467     0.108    -0.168     0.370     0.357
  40      -0.879     0.047     0.832     0.125    -0.409    -0.225
  41       0.316    -0.423     0.107     0.158     0.360     0.101
  42       0.333    -0.052    -0.281    -0.067     0.498     0.084
  43       0.076     0.155    -0.231    -0.001    -0.476    -0.659
  44      -0.380     0.532    -0.152     0.189     0.488    -0.546
  45      -0.118    -0.412     0.530     0.272    -0.454    -0.433
  46       0.182    -0.240     0.059    -0.511    -0.239     0.324
  47       1.153    -0.414    -0.739     0.324     0.167     0.219
  48       0.075    -0.350     0.275    -0.632     0.817     0.189
  49      -6.339     8.782    -2.443    -1.242     1.502     5.187
  50      -2.459     4.302    -1.843    -0.063    -2.147     1.821
  51     -11.554    22.312   -10.758    -0.317    -2.438    16.122
  52      -5.781     9.184    -3.403    -1.234    -1.874     5.601
  53       8.842    -3.180    -5.663     4.573   -10.664     1.712
  54      18.850   -11.203    -7.647     7.772   -15.779    -2.052
  55       6.642    -4.650    -1.992     3.182    -4.522    -1.500
  56     -29.036    38.509    -9.473    -2.184     3.576    27.970
  57      10.100   -14.541     4.441     1.438    -2.055   -16.075
  58     -10.972    -4.454    15.425   -16.795    26.358   -18.041
  59       7.880   -15.836     7.957    -2.642     1.886   -13.217
  60     -34.562    29.936     4.626    -8.283    27.388    15.702
```

For an error bar it is repeated in LAK+U, on a 3×3×3 mesh of k-points. Its settings, its last cycles and its gradients are:

```
ENCUT = 600
LASPH = True
EDIFF = 1.8e-05
ISMEAR = 0
SIGMA = 0.03
ISPIN = 2
LDAU = True
LDAUL = -1 -1 -1 2 -1
LDAUU = 0.0 0.0 0.0 1.8 0.0
METAGGA = LAK
LEFG = True

       N       E                     dE             d eps       ncg     rms          rms(c)
DAV:  31     0.192573921671E+01   -0.38391E-04   -0.13519E-04 21825   0.536E-02    0.963E-01
DAV:  32     0.192576261376E+01    0.23397E-04   -0.81837E-05 16755   0.330E-02    0.196E-01
DAV:  33     0.192576320480E+01    0.59103E-06   -0.12998E-05 10935   0.273E-02
   1 F= 0.19257632E+01 E0= 0.19257632E+01  d E =-.862111E-12  mag=     0.0000

Electric field gradients (V/A^2)
---------------------------------------------------------------------
 ion       V_xx      V_yy      V_zz      V_xy      V_xz      V_yz
---------------------------------------------------------------------
   1     -13.644    20.312    -6.668     0.284     0.317    14.974
   2      17.362   -10.405    -6.957     6.308   -14.652    -1.993
   3      -6.196   -10.425    16.621    -7.633    17.852   -13.887
   4     -32.030    48.087   -16.057    -2.140     0.896    32.792
   5      51.959   -35.089   -16.870    20.005   -41.080   -11.542
   6     -11.459   -16.904    28.363   -16.457    33.038   -30.303
   7     -31.790    48.375   -16.585    -1.468    -1.034    35.094
   8      58.588   -40.066   -18.523    15.322   -43.171    -9.753
   9     -13.188   -18.246    31.434   -17.468    35.263   -31.657
  10     -36.802    55.289   -18.487     0.057     1.790    37.875
  11      52.824   -32.661   -20.163    23.455   -41.602   -10.507
  12      -6.856    -8.216    15.072    -6.547    15.637   -11.497
  13     -41.562    60.022   -18.459     1.682     2.230    45.852
  14      17.311   -10.999    -6.312     5.923   -14.536    -2.142
  15     -15.973   -23.607    39.580   -16.350    41.506   -30.303
  16     -13.338    20.552    -7.215    -0.289    -0.366    15.237
  17      75.776   -51.134   -24.642    24.922   -58.812   -13.815
  18     -14.446   -17.870    32.315   -19.092    39.941   -31.973
  19     -40.342    57.956   -17.614     0.470     1.159    45.525
  20      20.969   -12.402    -8.568     7.049   -15.900    -2.354
  21      -6.858    -7.676    14.535    -7.439    15.953   -13.348
  22     -53.010    78.032   -25.021    -1.257    -0.061    59.622
  23      18.057   -11.629    -6.427     6.260   -13.312    -3.249
  24     -12.893   -26.884    39.777   -19.162    44.235   -35.464
  25     -12.533    18.542    -6.009    -0.112    -0.394    14.632
  26      19.878   -11.998    -7.880     8.415   -16.319    -3.539
  27      -5.133    -7.185    12.317    -6.358    13.854   -10.893
  28     -11.973    18.461    -6.488     0.189    -0.556    14.543
  29      48.482   -30.285   -18.198    22.056   -38.749   -10.259
  30     -15.005   -26.073    41.078   -17.125    41.777   -32.626
  31     -46.461    68.509   -22.048     0.966     1.312    51.250
  32      51.674   -34.071   -17.603    15.206   -40.216    -7.218
  33     -15.400   -24.622    40.023   -17.196    41.887   -31.785
  34     -14.708    22.690    -7.982    -0.213    -0.207    15.887
  35      52.422   -35.783   -16.639    12.132   -40.021    -6.881
  36     -13.921   -18.887    32.808   -19.552    38.896   -35.028
  37      -0.632     0.696    -0.064     0.466    -0.746    -0.357
  38      -0.136     0.197    -0.062    -0.560     0.001    -0.170
  39       0.377    -0.422     0.045    -0.173     0.366     0.273
  40      -0.977     0.039     0.938     0.195    -0.465    -0.242
  41       0.191    -0.376     0.185     0.252     0.336     0.056
  42       0.366    -0.100    -0.267    -0.193     0.482     0.101
  43       0.159     0.147    -0.306    -0.044    -0.397    -0.554
  44      -0.377     0.479    -0.102     0.182     0.446    -0.482
  45      -0.063    -0.445     0.508     0.278    -0.410    -0.416
  46       0.202    -0.247     0.044    -0.446    -0.205     0.321
  47       1.263    -0.557    -0.706     0.469     0.210     0.251
  48       0.234    -0.275     0.041    -0.773     0.832     0.204
  49      -7.181     9.608    -2.427    -1.353     1.699     6.092
  50      -2.878     4.413    -1.534    -0.335    -1.727     2.058
  51     -12.209    23.214   -11.005    -0.037    -2.380    16.837
  52      -6.551     9.378    -2.826    -1.124    -1.127     5.786
  53       7.231    -1.456    -5.775     4.517    -9.988     2.527
  54      18.376   -12.012    -6.363     7.038   -14.443    -3.046
  55       6.709    -4.771    -1.938     3.091    -4.088    -1.707
  56     -28.585    38.229    -9.643    -1.997     3.454    27.997
  57       8.379   -11.598     3.219     1.666    -2.249   -14.035
  58     -10.713    -3.877    14.590   -16.826    25.860   -17.468
  59       8.711   -17.356     8.645    -2.758     2.125   -14.244
  60     -34.111    30.332     3.778    -7.717    26.723    16.365
```

At Ta4, atom 60 of the table, the tensor's principal values are 13.49, 37.81 and -51.30 V/Å². As 1 V/Å² is 10²⁰ V/m², Vzz = -5.130×10²¹ V/m², and η = |1.349 − (3.781)|/5.130 = 0.47. Its coupling is C_Q = eQVzz/h = 0.02418 × (3170) × (-5.130) = -393.188 MHz.

| Site | Atoms | Vzz (10²¹ V/m²) | η |
| --- | --- | --- | --- |
| O1 | 1 | +2.593 ± 0.105 | 0.03 ± 0.01 |
| O2 | 1 | +2.420 ± 0.124 | 0.10 ± 0.01 |
| O3 | 1 | +3.154 ± 0.073 | 0.01 ± <0.01 |
| O4 | 1 | +6.279 ± 0.088 | 0.07 ± 0.01 |
| O5 | 1 | +7.681 ± 0.091 | 0.08 ± 0.01 |
| O6 | 1 | +6.276 ± 0.068 | 0.04 ± <0.01 |
| O7 | 1 | +6.488 ± 0.114 | 0.01 ± <0.01 |
| O8 | 1 | +8.181 ± 0.122 | 0.09 ± <0.01 |
| O9 | 1 | +6.705 ± 0.074 | 0.02 ± <0.01 |
| O10 | 1 | +7.297 ± 0.169 | 0.06 ± <0.01 |
| O11 | 1 | +7.898 ± 0.132 | 0.01 ± <0.01 |
| O12 | 1 | +2.742 ± 0.061 | 0.08 ± <0.01 |
| O13 | 1 | +8.155 ± 0.037 | 0.05 ± 0.01 |
| O14 | 1 | +2.404 ± 0.127 | 0.07 ± <0.01 |
| O15 | 1 | +7.446 ± 0.055 | 0.03 ± <0.01 |
| O16 | 1 | +2.552 ± 0.177 | 0.02 ± 0.01 |
| O17 | 1 | +10.988 ± 0.191 | 0.06 ± <0.01 |
| O18 | 1 | +7.183 ± 0.098 | 0.06 ± <0.01 |
| O19 | 1 | +7.975 ± 0.041 | 0.03 ± <0.01 |
| O20 | 1 | +2.839 ± 0.083 | 0.07 ± <0.01 |
| O21 | 1 | +2.846 ± 0.089 | 0.05 ± <0.01 |
| O22 | 1 | +10.717 ± 0.185 | 0.01 ± <0.01 |
| O23 | 1 | +2.407 ± 0.117 | 0.06 ± 0.02 |
| O24 | 1 | +8.089 ± 0.079 | 0.05 ± <0.01 |
| O25 | 1 | +2.401 ± 0.136 | 0.02 ± <0.01 |
| O26 | 1 | +2.855 ± 0.088 | 0.06 ± 0.01 |
| O27 | 1 | +2.369 ± 0.123 | 0.03 ± <0.01 |
| O28 | 1 | +2.387 ± 0.127 | 0.09 ± 0.02 |
| O29 | 1 | +7.290 ± 0.086 | 0.01 ± 0.01 |
| O30 | 1 | +7.679 ± 0.021 | 0.03 ± <0.01 |
| O31 | 1 | +9.202 ± 0.039 | 0.03 ± 0.01 |
| O32 | 1 | +7.370 ± 0.094 | 0.02 ± <0.01 |
| O33 | 1 | +7.622 ± 0.065 | 0.00 ± <0.01 |
| O34 | 1 | +2.823 ± 0.121 | 0.00 ± <0.01 |
| O35 | 1 | +7.353 ± 0.099 | 0.06 ± 0.01 |
| O36 | 1 | +7.337 ± 0.093 | 0.02 ± 0.01 |
| K1 | 1 | -0.112 ± 0.004 | 0.85 ± 0.13 |
| K2 | 1 | +0.065 ± <0.001 | 0.73 ± 0.05 |
| K3 | 1 | -0.073 ± 0.008 | 0.72 ± 0.17 |
| K4 | 1 | +0.099 ± 0.013 | 0.97 ± 0.01 |
| K5 | 1 | +0.062 ± 0.004 | 0.48 ± 0.19 |
| K6 | 1 | +0.061 ± 0.004 | 0.90 ± 0.06 |
| K7 | 1 | -0.088 ± 0.007 | 0.77 ± 0.25 |
| K8 | 1 | -0.094 ± 0.008 | 0.79 ± 0.02 |
| K9 | 1 | +0.095 ± 0.005 | 0.28 ± 0.13 |
| K10 | 1 | +0.074 ± 0.007 | 0.67 ± 0.05 |
| K11 | 1 | +0.124 ± 0.017 | 0.37 ± 0.09 |
| K12 | 1 | -0.113 ± 0.009 | 0.88 ± 0.01 |
| Nb1 | 1 | +1.083 ± 0.134 | 0.38 ± 0.01 |
| Nb2 | 1 | +0.486 ± 0.029 | 0.84 ± 0.23 |
| Nb3 | 1 | +2.891 ± 0.122 | 0.25 ± 0.01 |
| Nb4 | 1 | +1.151 ± 0.029 | 0.23 ± 0.06 |
| Ru1 | 1 | +1.508 ± 0.188 | 0.69 ± 0.26 |
| Ru2 | 1 | +2.781 ± 0.126 | 0.13 ± 0.10 |
| Ru3 | 1 | +0.945 ± 0.024 | 0.17 ± 0.07 |
| Ru4 | 1 | +5.137 ± 0.024 | 0.21 ± 0.01 |
| Ta1 | 1 | -2.372 ± 0.366 | 0.26 ± 0.07 |
| Ta2 | 1 | +4.388 ± 0.101 | 0.31 ± 0.02 |
| Ta3 | 1 | -2.181 ± 0.191 | 0.37 ± 0.01 |
| Ta4 | 1 | -5.130 ± 0.076 | 0.47 ± 0.05 |

| Site | Nucleus | C_Q (MHz) | Lines with no applied or hyperfine field (MHz) |
| --- | --- | --- | --- |
| O1 | ¹⁷O | -1.61 ± 0.06 | 0.24, 0.48 |
| O2 | ¹⁷O | -1.50 ± 0.08 | 0.23, 0.45 |
| O3 | ¹⁷O | -1.95 ± 0.05 | 0.29, 0.59 |
| O4 | ¹⁷O | -3.89 ± 0.05 | 0.59, 1.16 |
| O5 | ¹⁷O | -4.75 ± 0.06 | 0.72, 1.42 |
| O6 | ¹⁷O | -3.88 ± 0.04 | 0.58, 1.17 |
| O7 | ¹⁷O | -4.02 ± 0.07 | 0.60, 1.20 |
| O8 | ¹⁷O | -5.06 ± 0.08 | 0.77, 1.52 |
| O9 | ¹⁷O | -4.15 ± 0.05 | 0.62, 1.25 |
| O10 | ¹⁷O | -4.52 ± 0.10 | 0.68, 1.35 |
| O11 | ¹⁷O | -4.89 ± 0.08 | 0.73, 1.47 |
| O12 | ¹⁷O | -1.70 ± 0.04 | 0.26, 0.51 |
| O13 | ¹⁷O | -5.05 ± 0.02 | 0.76, 1.51 |
| O14 | ¹⁷O | -1.49 ± 0.08 | 0.22, 0.45 |
| O15 | ¹⁷O | -4.61 ± 0.03 | 0.69, 1.38 |
| O16 | ¹⁷O | -1.58 ± 0.11 | 0.24, 0.47 |
| O17 | ¹⁷O | -6.80 ± 0.12 | 1.02, 2.04 |
| O18 | ¹⁷O | -4.45 ± 0.06 | 0.67, 1.33 |
| O19 | ¹⁷O | -4.94 ± 0.03 | 0.74, 1.48 |
| O20 | ¹⁷O | -1.76 ± 0.05 | 0.27, 0.53 |
| O21 | ¹⁷O | -1.76 ± 0.06 | 0.27, 0.53 |
| O22 | ¹⁷O | -6.63 ± 0.11 | 1.00, 1.99 |
| O23 | ¹⁷O | -1.49 ± 0.07 | 0.22, 0.45 |
| O24 | ¹⁷O | -5.01 ± 0.05 | 0.75, 1.50 |
| O25 | ¹⁷O | -1.49 ± 0.08 | 0.22, 0.45 |
| O26 | ¹⁷O | -1.77 ± 0.05 | 0.27, 0.53 |
| O27 | ¹⁷O | -1.47 ± 0.08 | 0.22, 0.44 |
| O28 | ¹⁷O | -1.48 ± 0.08 | 0.22, 0.44 |
| O29 | ¹⁷O | -4.51 ± 0.05 | 0.68, 1.35 |
| O30 | ¹⁷O | -4.75 ± 0.01 | 0.71, 1.43 |
| O31 | ¹⁷O | -5.70 ± 0.02 | 0.86, 1.71 |
| O32 | ¹⁷O | -4.56 ± 0.06 | 0.68, 1.37 |
| O33 | ¹⁷O | -4.72 ± 0.04 | 0.71, 1.42 |
| O34 | ¹⁷O | -1.75 ± 0.07 | 0.26, 0.52 |
| O35 | ¹⁷O | -4.55 ± 0.06 | 0.69, 1.36 |
| O36 | ¹⁷O | -4.54 ± 0.06 | 0.68, 1.36 |
| K1 | ³⁹K | -0.164 ± 0.006 | 0.091 |
| K2 | ³⁹K | +0.094 ± 0.001 | 0.051 |
| K3 | ³⁹K | -0.107 ± 0.012 | 0.058 |
| K4 | ³⁹K | +0.144 ± 0.019 | 0.083 |
| K5 | ³⁹K | +0.090 ± 0.006 | 0.047 |
| K6 | ³⁹K | +0.089 ± 0.005 | 0.050 |
| K7 | ³⁹K | -0.129 ± 0.011 | 0.071 |
| K8 | ³⁹K | -0.137 ± 0.012 | 0.075 |
| K9 | ³⁹K | +0.139 ± 0.007 | 0.070 |
| K10 | ³⁹K | +0.108 ± 0.010 | 0.058 |
| K11 | ³⁹K | +0.181 ± 0.025 | 0.092 |
| K12 | ³⁹K | -0.165 ± 0.013 | 0.092 |
| Nb1 | ⁹³Nb | -8.38 ± 1.04 | 0.65, 0.65, 1.02, 1.38 |
| Nb2 | ⁹³Nb | -3.76 ± 0.22 | 0.51, 0.35, 0.41, 0.59 |
| Nb3 | ⁹³Nb | -22.37 ± 0.95 | 1.34, 1.77, 2.76, 3.71 |
| Nb4 | ⁹³Nb | -8.90 ± 0.23 | 0.52, 0.71, 1.10, 1.48 |
| Ru1 | ¹⁰¹Ru | +16.77 ± 2.09 | 3.58, 4.67 |
| Ru2 | ¹⁰¹Ru | +30.9 ± 1.4 | 4.7, 9.2 |
| Ru3 | ¹⁰¹Ru | +10.51 ± 0.27 | 1.63, 3.14 |
| Ru4 | ¹⁰¹Ru | +57.1 ± 0.3 | 9.0, 17.0 |
| Ta1 | ¹⁸¹Ta | -181.8 ± 28.0 | 15.8, 25.2, 38.7 |
| Ta2 | ¹⁸¹Ta | +336.3 ± 7.8 | 31.3, 46.0, 71.3 |
| Ta3 | ¹⁸¹Ta | -167.2 ± 14.7 | 16.8, 22.6, 35.3 |
| Ta4 | ¹⁸¹Ta | -393.2 ± 5.8 | 45.0, 52.1, 82.3 |

No fields are given, since they need both runs, each with a net moment, by which VASP divides its couplings.

### K3TaNbRuO9, polymorph F1, ordering F1-11

Within 0.02 Å its space group is P1, and its cell of 45 atoms has these vectors in Å, which fix x, y and z: a₁ = (8.8568, 0.0025, -0.0113); a₂ = (3.5402, 8.0844, -0.0113); a₃ = (3.5589, 2.3012, 7.7769). Each atom's number in VASP's tables for this cell (a supercell has its own), its site and its fractional coordinates are:

```
  1 O1    0.28097 0.94483 0.10957
  2 O2    0.33658 0.83536 0.82587
  3 O3    0.17041 0.66563 0.16477
  4 O4    0.72607 0.05733 0.88921
  5 O5    0.78272 0.94596 0.60787
  6 O6    0.61689 0.77900 0.94113
  7 O7    0.17153 0.16313 0.66559
  8 O8    0.22795 0.05689 0.38148
  9 O9    0.06485 0.89041 0.71753
 10 O10   0.61491 0.27886 0.44302
 11 O11   0.66954 0.16751 0.16414
 12 O12   0.50379 0.99899 0.49970
 13 O13   0.06071 0.38485 0.22162
 14 O14   0.11520 0.27505 0.94707
 15 O15   0.95147 0.11092 0.27479
 16 O16   0.50450 0.49843 0.99914
 17 O17   0.55967 0.38745 0.72400
 18 O18   0.39676 0.22292 0.05127
 19 O19   0.94911 0.61037 0.77740
 20 O20   0.00343 0.49763 0.50158
 21 O21   0.83398 0.33144 0.83591
 22 O22   0.39114 0.72377 0.55567
 23 O23   0.44712 0.61183 0.27568
 24 O24   0.28034 0.44264 0.61162
 25 O25   0.83878 0.83183 0.33155
 26 O26   0.89431 0.72174 0.05410
 27 O27   0.72525 0.55559 0.38737
 28 K1    0.00349 0.99920 0.00075
 29 K2    0.44487 0.10858 0.78400
 30 K3    0.89506 0.21712 0.55772
 31 K4    0.33584 0.32649 0.33429
 32 K5    0.78066 0.44009 0.11358
 33 K6    0.22646 0.55138 0.89295
 34 K7    0.66673 0.66440 0.67169
 35 K8    0.11486 0.77927 0.44720
 36 K9    0.55305 0.89194 0.22472
 37 Nb1   0.38975 0.71631 0.06592
 38 Nb2   0.83324 0.83198 0.83940
 39 Nb3   0.50064 0.49496 0.51296
 40 Ru1   0.27949 0.94022 0.61842
 41 Ru2   0.16564 0.16236 0.17269
 42 Ru3   0.61194 0.27435 0.95087
 43 Ta1   0.72073 0.05225 0.39377
 44 Ta2   0.05533 0.38328 0.72988
 45 Ta3   0.94570 0.60541 0.28348
```

| Site | Atoms in the cell | Neighbours (within 1.2 times either atom's nearest, as they are or scaled by covalent radii, with no atom but hydrogen between; a cation among anions lists only those) |
| --- | --- | --- |
| O1 | 1 | 1 Ru at 1.97 Å; 1 Nb at 1.98 Å; 4 K at 2.74–2.82 Å |
| O2 | 1 | 1 Ru at 1.87 Å; 1 Nb at 2.11 Å; 4 K at 2.75–2.81 Å |
| O3 | 1 | 1 Nb at 1.94 Å; 1 Ta at 2.02 Å; 4 K at 2.76–2.85 Å |
| O4 | 1 | 1 Ru at 1.96 Å; 1 Nb at 1.97 Å; 4 K at 2.78–2.83 Å |
| O5 | 1 | 1 Ta at 1.94 Å; 1 Nb at 2.04 Å; 4 K at 2.76–2.84 Å |
| O6 | 1 | 2 Nb at 1.92–2.05 Å; 4 K at 2.76–2.84 Å |
| O7 | 1 | 1 Ru at 1.95 Å; 1 Ta at 1.99 Å; 4 K at 2.77–2.81 Å |
| O8 | 1 | 2 Ru at 1.90–2.08 Å; 4 K at 2.72–2.80 Å |
| O9 | 1 | 1 Ru at 1.90 Å; 1 Nb at 2.07 Å; 4 K at 2.75–2.84 Å |
| O10 | 1 | 1 Ta at 1.98 Å; 1 Nb at 1.98 Å; 4 K at 2.76–2.86 Å |
| O11 | 1 | 1 Ru at 1.92 Å; 1 Ta at 2.02 Å; 4 K at 2.77–2.79 Å |
| O12 | 1 | 1 Ta at 1.93 Å; 1 Ru at 2.01 Å; 4 K at 2.76–2.83 Å |
| O13 | 1 | 1 Ru at 1.95 Å; 1 Ta at 1.98 Å; 4 K at 2.77–2.82 Å |
| O14 | 1 | 1 Ta at 1.96 Å; 1 Ru at 1.99 Å; 4 K at 2.76–2.80 Å |
| O15 | 1 | 1 Ru at 1.90 Å; 1 Ta at 2.06 Å; 4 K at 2.77–2.81 Å |
| O16 | 1 | 1 Ru at 1.96 Å; 1 Nb at 1.98 Å; 4 K at 2.75–2.83 Å |
| O17 | 1 | 1 Nb at 1.91 Å; 1 Ru at 2.01 Å; 4 K at 2.77–2.81 Å |
| O18 | 1 | 2 Ru at 1.91–2.07 Å; 4 K at 2.75–2.78 Å |
| O19 | 1 | 1 Ta at 1.98 Å; 1 Nb at 1.99 Å; 4 K at 2.79–2.83 Å |
| O20 | 1 | 2 Ta at 1.96–2.02 Å; 4 K at 2.80–2.83 Å |
| O21 | 1 | 1 Ta at 1.96 Å; 1 Ru at 1.98 Å; 4 K at 2.79–2.80 Å |
| O22 | 1 | 1 Ru at 1.96 Å; 1 Nb at 1.98 Å; 4 K at 2.77–2.83 Å |
| O23 | 1 | 2 Nb at 1.89–2.09 Å; 4 K at 2.80–2.85 Å |
| O24 | 1 | 1 Nb at 1.95 Å; 1 Ta at 2.02 Å; 4 K at 2.80–2.82 Å |
| O25 | 1 | 2 Ta at 1.98–1.98 Å; 4 K at 2.78–2.86 Å |
| O26 | 1 | 1 Nb at 1.95 Å; 1 Ta at 2.02 Å; 4 K at 2.78–2.86 Å |
| O27 | 1 | 1 Ta at 1.94 Å; 1 Nb at 2.02 Å; 4 K at 2.79–2.84 Å |
| K1 | 1 | 12 O at 2.78–2.81 Å |
| K2 | 1 | 12 O at 2.74–2.86 Å |
| K3 | 1 | 12 O at 2.75–2.84 Å |
| K4 | 1 | 12 O at 2.73–2.85 Å |
| K5 | 1 | 12 O at 2.76–2.84 Å |
| K6 | 1 | 12 O at 2.76–2.84 Å |
| K7 | 1 | 12 O at 2.75–2.86 Å |
| K8 | 1 | 12 O at 2.75–2.85 Å |
| K9 | 1 | 12 O at 2.72–2.86 Å |
| Nb1 | 1 | 6 O at 1.89–2.11 Å |
| Nb2 | 1 | 6 O at 1.92–2.07 Å |
| Nb3 | 1 | 6 O at 1.91–2.09 Å |
| Ru1 | 1 | 6 O at 1.87–2.08 Å |
| Ru2 | 1 | 6 O at 1.90–2.07 Å |
| Ru3 | 1 | 6 O at 1.91–2.01 Å |
| Ta1 | 1 | 6 O at 1.93–2.06 Å |
| Ta2 | 1 | 6 O at 1.96–2.02 Å |
| Ta3 | 1 | 6 O at 1.94–2.02 Å |

The main run is in r²SCAN+U, on a 3×3×3 mesh of k-points. Its settings, its last cycles and its gradients are:

```
ENCUT = 600
LASPH = True
EDIFF = 9e-06
ISMEAR = 0
SIGMA = 0.03
ISPIN = 2
LDAU = True
LDAUL = -1 -1 -1 2 -1
LDAUU = 0.0 0.0 0.0 1.8 0.0
METAGGA = R2SCAN
LEFG = True
LHYPERFINE = True
NGYROMAG = 1 1 1 1 1

       N       E                     dE             d eps       ncg     rms          rms(c)
DAV:  18    -0.647034834626E+03    0.12262E-03   -0.33259E-04 20976   0.119E-01    0.258E-01
DAV:  19    -0.647034823584E+03    0.11043E-04   -0.82070E-05 16560   0.429E-02    0.130E-01
DAV:  20    -0.647034820691E+03    0.28932E-05   -0.11739E-05  9800   0.304E-02
   1 F= -.64703482E+03 E0= -.64703482E+03  d E =-.724344E-17  mag=     9.0000

Electric field gradients (V/A^2)
---------------------------------------------------------------------
 ion       V_xx      V_yy      V_zz      V_xy      V_xz      V_yz
---------------------------------------------------------------------
   1     -35.071    67.347   -32.276     0.011    -4.499    29.064
   2     -15.851   -43.435    59.286   -13.134    57.681   -24.827
   3      13.312   -11.791    -1.521     3.445   -13.228    -2.644
   4     -39.316    66.298   -26.982    -2.963     2.162    26.421
   5      -4.234   -10.936    15.171    -3.444    15.022    -6.403
   6      17.005   -12.863    -4.142     2.704   -11.691    -1.950
   7     -39.543    73.166   -33.623     0.306     0.925    21.112
   8     -18.303   -52.610    70.913   -14.441    64.748   -28.493
   9      61.629   -42.607   -19.022    10.269   -44.540    -5.714
  10     -12.432    22.476   -10.044    -1.361    -0.012     8.015
  11     -18.109   -32.902    51.011   -12.115    53.819   -19.838
  12      46.144   -32.745   -13.398     9.222   -42.015    -4.376
  13     -36.592    72.769   -36.177     2.796    -2.713    21.985
  14     -15.638   -32.915    48.553    -8.966    40.539   -19.089
  15      70.804   -44.231   -26.574    13.034   -58.175    -4.072
  16     -39.762    72.668   -32.906     0.583     1.502    19.689
  17     -14.342   -27.518    41.860    -7.783    35.395   -15.961
  18      79.899   -55.538   -24.362    15.145   -66.151    -7.411
  19     -13.634    26.255   -12.621     0.751    -0.429     8.155
  20      -5.212   -13.812    19.024    -3.383    14.588    -7.798
  21      49.805   -36.124   -13.681     9.915   -44.326    -5.238
  22     -36.089    63.833   -27.744     0.461     0.116    28.097
  23      -3.259   -13.555    16.815    -2.672    12.306    -6.968
  24      14.560   -12.538    -2.021     3.462   -16.055    -2.476
  25     -13.724    25.756   -12.032     0.491     0.375     7.310
  26      -4.439   -10.392    14.831    -2.481    10.467    -6.082
  27      14.521   -10.979    -3.542     2.305   -10.965    -1.735
  28      -0.371    -0.082     0.452    -0.547    -0.327     0.841
  29       0.940    -0.180    -0.760     0.445    -0.340    -0.889
  30      -0.463    -0.127     0.590    -1.244    -0.073     0.632
  31      -0.191     0.133     0.059    -0.778    -0.070    -0.330
  32       0.281     0.686    -0.967    -0.467     0.095    -0.867
  33      -0.253    -0.356     0.608     0.173    -0.661     0.310
  34       0.500    -0.238    -0.262     0.994     0.128    -0.001
  35      -0.753     0.275     0.478     0.165     0.146     0.108
  36       0.233    -0.510     0.277     1.550     0.609     0.131
  37     -18.665    -0.932    19.597    -5.619    20.228    -4.041
  38      11.629    -3.981    -7.648     3.961   -19.364     2.336
  39     -13.093    -7.385    20.479    -4.892    21.155    -8.023
  40      -0.811   -24.012    24.823    -4.965    23.195   -12.003
  41      33.952   -16.136   -17.817     8.236   -36.482    -0.178
  42     -12.893     1.577    11.315    -2.471    12.017    -1.795
  43      71.920   -87.395    15.475    12.173   -49.898   -25.268
  44       4.216    -2.848    -1.368    -1.652    -2.059     2.227
  45     -24.773    24.953    -0.181    -3.937    16.863    11.326
```

The run in LAK gave nothing, since the electrons didn't settle.

At Ta1, atom 43 of the table, the tensor's principal values are -10.61, -93.27 and 103.88 V/Å². As 1 V/Å² is 10²⁰ V/m², Vzz = 10.388×10²¹ V/m², and η = |-1.061 − (-9.327)|/10.388 = 0.80. Its coupling is C_Q = eQVzz/h = 0.02418 × (3170) × (10.388) = 796.245 MHz.

| Site | Atoms | Vzz (10²¹ V/m²) | η |
| --- | --- | --- | --- |
| O1 | 1 | +7.522 | 0.13 |
| O2 | 1 | +9.620 | 0.02 |
| O3 | 1 | +2.162 | 0.15 |
| O4 | 1 | +7.331 | 0.11 |
| O5 | 1 | +2.483 | 0.00 |
| O6 | 1 | +2.250 | 0.18 |
| O7 | 1 | +7.719 | 0.03 |
| O8 | 1 | +11.116 | 0.06 |
| O9 | 1 | +8.248 | 0.06 |
| O10 | 1 | +2.439 | 0.03 |
| O11 | 1 | +8.498 | 0.12 |
| O12 | 1 | +6.889 | 0.02 |
| O13 | 1 | +7.708 | 0.10 |
| O14 | 1 | +7.239 | 0.03 |
| O15 | 1 | +9.925 | 0.09 |
| O16 | 1 | +7.623 | 0.06 |
| O17 | 1 | +6.246 | 0.01 |
| O18 | 1 | +11.367 | 0.01 |
| O19 | 1 | +2.791 | 0.05 |
| O20 | 1 | +2.761 | 0.13 |
| O21 | 1 | +7.373 | 0.01 |
| O22 | 1 | +7.177 | 0.01 |
| O23 | 1 | +2.413 | 0.25 |
| O24 | 1 | +2.482 | 0.06 |
| O25 | 1 | +2.713 | 0.02 |
| O26 | 1 | +2.080 | 0.13 |
| O27 | 1 | +1.995 | 0.14 |
| K1 | 1 | +0.128 | 0.38 |
| K2 | 1 | -0.141 | 0.87 |
| K3 | 1 | -0.161 | 0.67 |
| K4 | 1 | -0.090 | 0.84 |
| K5 | 1 | -0.134 | 0.90 |
| K6 | 1 | +0.099 | 0.64 |
| K7 | 1 | +0.120 | 0.56 |
| K8 | 1 | -0.079 | 0.40 |
| K9 | 1 | -0.177 | 0.90 |
| Nb1 | 1 | +2.947 | 0.89 |
| Nb2 | 1 | +2.379 | 0.74 |
| Nb3 | 1 | +3.287 | 0.42 |
| Ru1 | 1 | +4.105 | 0.31 |
| Ru2 | 1 | +5.359 | 0.39 |
| Ru3 | 1 | -1.798 | 0.86 |
| Ta1 | 1 | +10.388 | 0.80 |
| Ta2 | 1 | +0.553 | 0.61 |
| Ta3 | 1 | -3.464 | 0.70 |

| Site | Nucleus | C_Q (MHz) | Lines with no applied or hyperfine field (MHz) |
| --- | --- | --- | --- |
| O1 | ¹⁷O | -4.66 | 0.71, 1.39 |
| O2 | ¹⁷O | -5.96 | 0.89, 1.79 |
| O3 | ¹⁷O | -1.34 | 0.21, 0.40 |
| O4 | ¹⁷O | -4.54 | 0.69, 1.36 |
| O5 | ¹⁷O | -1.54 | 0.23, 0.46 |
| O6 | ¹⁷O | -1.39 | 0.22, 0.42 |
| O7 | ¹⁷O | -4.78 | 0.72, 1.43 |
| O8 | ¹⁷O | -6.88 | 1.04, 2.06 |
| O9 | ¹⁷O | -5.11 | 0.77, 1.53 |
| O10 | ¹⁷O | -1.51 | 0.23, 0.45 |
| O11 | ¹⁷O | -5.26 | 0.80, 1.57 |
| O12 | ¹⁷O | -4.26 | 0.64, 1.28 |
| O13 | ¹⁷O | -4.77 | 0.72, 1.43 |
| O14 | ¹⁷O | -4.48 | 0.67, 1.34 |
| O15 | ¹⁷O | -6.14 | 0.93, 1.84 |
| O16 | ¹⁷O | -4.72 | 0.71, 1.41 |
| O17 | ¹⁷O | -3.87 | 0.58, 1.16 |
| O18 | ¹⁷O | -7.04 | 1.06, 2.11 |
| O19 | ¹⁷O | -1.73 | 0.26, 0.52 |
| O20 | ¹⁷O | -1.71 | 0.26, 0.51 |
| O21 | ¹⁷O | -4.56 | 0.68, 1.37 |
| O22 | ¹⁷O | -4.44 | 0.67, 1.33 |
| O23 | ¹⁷O | -1.49 | 0.24, 0.44 |
| O24 | ¹⁷O | -1.54 | 0.23, 0.46 |
| O25 | ¹⁷O | -1.68 | 0.25, 0.50 |
| O26 | ¹⁷O | -1.29 | 0.20, 0.38 |
| O27 | ¹⁷O | -1.24 | 0.19, 0.37 |
| K1 | ³⁹K | +0.187 | 0.096 |
| K2 | ³⁹K | -0.205 | 0.115 |
| K3 | ³⁹K | -0.235 | 0.126 |
| K4 | ³⁹K | -0.131 | 0.073 |
| K5 | ³⁹K | -0.196 | 0.110 |
| K6 | ³⁹K | +0.145 | 0.077 |
| K7 | ³⁹K | +0.175 | 0.092 |
| K8 | ³⁹K | -0.115 | 0.059 |
| K9 | ³⁹K | -0.258 | 0.145 |
| Nb1 | ⁹³Nb | -22.81 | 3.20, 2.18, 2.44, 3.54 |
| Nb2 | ⁹³Nb | -18.41 | 2.26, 1.59, 2.06, 2.93 |
| Nb3 | ⁹³Nb | -25.43 | 2.10, 1.96, 3.07, 4.18 |
| Ru1 | ¹⁰¹Ru | +45.7 | 7.5, 13.5 |
| Ru2 | ¹⁰¹Ru | +59.6 | 10.3, 17.4 |
| Ru3 | ¹⁰¹Ru | -20.00 | 4.81, 5.41 |
| Ta1 | ¹⁸¹Ta | +796.2 | 128.8, 103.7, 159.1 |
| Ta2 | ¹⁸¹Ta | +42.4 | 5.7, 5.5, 8.7 |
| Ta3 | ¹⁸¹Ta | -265.5 | 39.2, 34.5, 53.9 |

No fields are given, since they need both runs, each with a net moment, by which VASP divides its couplings.

### KNbO3, a competing phase

Within 0.02 Å its space group is R3m, and its cell of 5 atoms has these vectors in Å, which fix x, y and z: a₁ = (2.8305, 1.6342, 2.3186); a₂ = (-2.8305, 1.6342, 2.3186); a₃ = (0.0000, -3.2684, 2.3186). Each atom's number in VASP's tables for this cell (a supercell has its own), its site and its fractional coordinates are:

```
  1 O1    0.96912 0.47102 0.47102
  2 O1    0.47102 0.96912 0.47102
  3 O1    0.47102 0.47102 0.96912
  4 K1    0.98536 0.98537 0.98537
  5 Nb1   0.49697 0.49697 0.49697
```

| Site | Atoms in the cell | Neighbours (within 1.2 times either atom's nearest, as they are or scaled by covalent radii, with no atom but hydrogen between; a cation among anions lists only those) |
| --- | --- | --- |
| O1 | 3 | 2 Nb at 1.90–2.12 Å; 4 K at 2.76–2.92 Å |
| K1 | 1 | 12 O at 2.76–2.92 Å |
| Nb1 | 1 | 6 O at 1.90–2.12 Å |

The main run is in r²SCAN, on a 6×6×6 mesh of k-points. Its settings, its last cycles and its gradients are:

```
ENCUT = 600
LASPH = True
EDIFF = 1e-06
ISMEAR = 0
SIGMA = 0.03
METAGGA = R2SCAN
LEFG = True

       N       E                     dE             d eps       ncg     rms          rms(c)
DAV:   7    -0.666001313371E+02   -0.27935E-05   -0.21532E-05  3000   0.524E-02    0.307E-02
DAV:   8    -0.666001324910E+02   -0.11539E-05   -0.74606E-07  1964   0.136E-02    0.823E-03
DAV:   9    -0.666001322352E+02    0.25578E-06   -0.19043E-07  1784   0.777E-03
   1 F= -.66600132E+02 E0= -.66600132E+02  d E =-.439898E-33

Electric field gradients (V/A^2)
---------------------------------------------------------------------
 ion       V_xx      V_yy      V_zz      V_xy      V_xz      V_yz
---------------------------------------------------------------------
   1       1.798    -5.946     4.147     6.706    12.126     7.001
   2       1.798    -5.946     4.147    -6.706   -12.126     7.001
   3      -9.817     5.670     4.147     0.000    -0.000   -14.002
   4      -0.161    -0.161     0.321     0.000    -0.000    -0.000
   5      -9.338    -9.338    18.675    -0.000     0.000    -0.000
```

For an error bar it is repeated in LAK, on a 6×6×6 mesh of k-points. Its settings, its last cycles and its gradients are:

```
ENCUT = 600
LASPH = True
EDIFF = 1e-06
ISMEAR = 0
SIGMA = 0.03
METAGGA = LAK
LEFG = True

       N       E                     dE             d eps       ncg     rms          rms(c)
DAV:   8    -0.146147280473E+02    0.26073E-05   -0.37173E-05  2880   0.687E-02    0.154E-02
DAV:   9    -0.146147263092E+02    0.17380E-05   -0.19607E-06  1884   0.213E-02    0.602E-03
DAV:  10    -0.146147256379E+02    0.67129E-06   -0.57488E-07  1652   0.104E-02
   1 F= -.14614726E+02 E0= -.14614726E+02  d E =-.304370E-35

Electric field gradients (V/A^2)
---------------------------------------------------------------------
 ion       V_xx      V_yy      V_zz      V_xy      V_xz      V_yz
---------------------------------------------------------------------
   1       2.391    -6.129     3.738     7.378    12.694     7.329
   2       2.391    -6.129     3.738    -7.378   -12.694     7.329
   3     -10.389     6.651     3.738     0.000    -0.000   -14.658
   4      -0.144    -0.144     0.287     0.000    -0.000    -0.000
   5      -8.078    -8.078    16.157     0.000    -0.000    -0.000
```

At Nb1, atom 5 of the table, the tensor's principal values are -9.34, -9.34 and 18.68 V/Å². As 1 V/Å² is 10²⁰ V/m², Vzz = 1.868×10²¹ V/m², and η = |-0.934 − (-0.934)|/1.868 = 0.00. Its coupling is C_Q = eQVzz/h = 0.02418 × (-320) × (1.868) = -14.450 MHz.

| Site | Atoms | Vzz (10²¹ V/m²) | η |
| --- | --- | --- | --- |
| O1 | 3 | +1.893 ± 0.099 | 0.04 ± 0.01 |
| K1 | 1 | +0.032 ± 0.003 | 0.00 ± <0.01 |
| Nb1 | 1 | +1.868 ± 0.252 | 0.00 ± <0.01 |

| Site | Nucleus | C_Q (MHz) | Lines with no applied or hyperfine field (MHz) |
| --- | --- | --- | --- |
| O1 | ¹⁷O | -1.17 ± 0.06 | 0.18, 0.35 |
| K1 | ³⁹K | +0.047 ± 0.005 | 0.023 |
| Nb1 | ⁹³Nb | -14.45 ± 1.95 | 0.60, 1.20, 1.81, 2.41 |

### KTaO3, a competing phase

Within 0.02 Å its space group is Pm-3m, and its cell of 5 atoms has these vectors in Å, which fix x, y and z: a₁ = (2.8156, 1.6256, 2.2988); a₂ = (-2.8156, 1.6256, 2.2988); a₃ = (0.0000, -3.2512, 2.2988). Each atom's number in VASP's tables for this cell (a supercell has its own), its site and its fractional coordinates are:

```
  1 O1    0.49974 0.99979 0.99978
  2 O1    0.99978 0.49974 0.99978
  3 O1    0.99978 0.99978 0.49974
  4 K1    0.49924 0.49924 0.49924
  5 Ta1   0.99878 0.99878 0.99878
```

| Site | Atoms in the cell | Neighbours (within 1.2 times either atom's nearest, as they are or scaled by covalent radii, with no atom but hydrogen between; a cation among anions lists only those) |
| --- | --- | --- |
| O1 | 3 | 2 Ta at 1.99–1.99 Å; 4 K at 2.81–2.82 Å |
| K1 | 1 | 12 O at 2.81–2.82 Å |
| Ta1 | 1 | 6 O at 1.99–1.99 Å |

The main run is in r²SCAN, on a 6×6×6 mesh of k-points. Its settings, its last cycles and its gradients are:

```
ENCUT = 600
LASPH = True
EDIFF = 1e-06
ISMEAR = 0
SIGMA = 0.03
METAGGA = R2SCAN
LEFG = True

       N       E                     dE             d eps       ncg     rms          rms(c)
DAV:   6    -0.922835442723E+02    0.49801E-05   -0.15052E-05  3000   0.458E-02    0.166E-02
DAV:   7    -0.922835402982E+02    0.39741E-05   -0.33173E-06  2376   0.210E-02    0.107E-02
DAV:   8    -0.922835405127E+02   -0.21450E-06   -0.20107E-07  1856   0.735E-03
   1 F= -.92283541E+02 E0= -.92283541E+02  d E =-.167138E-12

Electric field gradients (V/A^2)
---------------------------------------------------------------------
 ion       V_xx      V_yy      V_zz      V_xy      V_xz      V_yz
---------------------------------------------------------------------
   1       6.003    -6.005     0.002    10.399    14.703     8.489
   2       6.003    -6.005     0.002   -10.399   -14.703     8.489
   3     -12.009    12.007     0.002     0.000     0.000   -16.977
   4       0.002     0.002    -0.004     0.000    -0.000    -0.000
   5      -0.072    -0.072     0.144     0.000     0.000    -0.000
```

For an error bar it is repeated in LAK, on a 6×6×6 mesh of k-points. Its settings, its last cycles and its gradients are:

```
ENCUT = 600
LASPH = True
EDIFF = 1e-06
ISMEAR = 0
SIGMA = 0.03
METAGGA = LAK
LEFG = True

       N       E                     dE             d eps       ncg     rms          rms(c)
DAV:   8     0.155423987658E+02    0.11601E-05   -0.19158E-05  2760   0.445E-02    0.354E-02
DAV:   9     0.155423968985E+02   -0.18673E-05   -0.41549E-07  1884   0.947E-03    0.209E-02
DAV:  10     0.155423967390E+02   -0.15945E-06   -0.18112E-07  1720   0.722E-03
   1 F= 0.15542397E+02 E0= 0.15542397E+02  d E =-.145397E-74

Electric field gradients (V/A^2)
---------------------------------------------------------------------
 ion       V_xx      V_yy      V_zz      V_xy      V_xz      V_yz
---------------------------------------------------------------------
   1       6.284    -6.278    -0.006    10.879    15.380     8.879
   2       6.284    -6.278    -0.006   -10.879   -15.380     8.879
   3     -12.559    12.565    -0.006     0.000    -0.000   -17.759
   4       0.001     0.001    -0.002     0.000    -0.000    -0.000
   5      -0.064    -0.064     0.128     0.000     0.000    -0.000
```

At Ta1, atom 5 of the table, the tensor's principal values are -0.07, -0.07 and 0.14 V/Å². As 1 V/Å² is 10²⁰ V/m², Vzz = 0.014×10²¹ V/m², and η = |-0.007 − (-0.007)|/0.014 = 0.00. Its coupling is C_Q = eQVzz/h = 0.02418 × (3170) × (0.014) = 1.104 MHz.

| Site | Atoms | Vzz (10²¹ V/m²) | η |
| --- | --- | --- | --- |
| O1 | 3 | +2.401 ± 0.111 | 0.00 ± <0.01 |
| K1 | 1 | +0.000 ± <0.001 | none |
| Ta1 | 1 | +0.014 ± 0.002 | 0.00 ± <0.01 |

| Site | Nucleus | C_Q (MHz) | Lines with no applied or hyperfine field (MHz) |
| --- | --- | --- | --- |
| O1 | ¹⁷O | -1.49 ± 0.07 | 0.22, 0.45 |
| Ta1 | ¹⁸¹Ta | +1.10 ± 0.12 | 0.08, 0.16, 0.24 |

### K2RuO4, a competing phase

Within 0.02 Å its space group is P21/c, and its cell of 56 atoms has these vectors in Å, which fix x, y and z: a₁ = (0.0000, -7.2568, 0.0000); a₂ = (-11.6237, 0.0000, -0.0017); a₃ = (5.6531, 0.0000, -10.3142). Each atom's number in VASP's tables for this cell (a supercell has its own), its site and its fractional coordinates are:

```
  1 O1    0.66403 0.64710 0.88226
  2 O1    0.16403 0.35290 0.61774
  3 O1    0.33597 0.35290 0.11774
  4 O1    0.83597 0.64710 0.38226
  5 O2    0.16359 0.98280 0.88182
  6 O2    0.66359 0.01720 0.61818
  7 O2    0.83641 0.01720 0.11818
  8 O2    0.33641 0.98280 0.38182
  9 O3    0.73765 0.84588 0.74784
 10 O3    0.23765 0.15411 0.75216
 11 O3    0.26235 0.15412 0.25216
 12 O3    0.76235 0.84588 0.24784
 13 O4    0.81338 0.50742 0.60914
 14 O4    0.31338 0.49258 0.89086
 15 O4    0.18662 0.49258 0.39086
 16 O4    0.68662 0.50742 0.10914
 17 O5    0.23986 0.65242 0.74986
 18 O5    0.73986 0.34758 0.75014
 19 O5    0.76014 0.34758 0.25014
 20 O5    0.26014 0.65242 0.24986
 21 O6    0.18461 0.85557 0.10912
 22 O6    0.68461 0.14443 0.39088
 23 O6    0.81539 0.14443 0.89088
 24 O6    0.31539 0.85557 0.60912
 25 O7    0.51079 0.96234 0.16869
 26 O7    0.01079 0.03765 0.33131
 27 O7    0.48921 0.03765 0.83131
 28 O7    0.98921 0.96234 0.66869
 29 O8    0.98793 0.53986 0.83084
 30 O8    0.48793 0.46014 0.66916
 31 O8    0.01207 0.46014 0.16916
 32 O8    0.51207 0.53986 0.33084
 33 K1    0.96147 0.80583 0.91000
 34 K1    0.46147 0.19417 0.59000
 35 K1    0.03853 0.19417 0.09000
 36 K1    0.53853 0.80583 0.41000
 37 K2    0.04526 0.85013 0.41184
 38 K2    0.54526 0.14987 0.08816
 39 K2    0.95474 0.14987 0.58816
 40 K2    0.45474 0.85013 0.91184
 41 K3    0.01759 0.69427 0.59240
 42 K3    0.51759 0.30573 0.90760
 43 K3    0.98241 0.30573 0.40760
 44 K3    0.48241 0.69427 0.09240
 45 K4    0.51476 0.65037 0.59061
 46 K4    0.01476 0.34963 0.90939
 47 K4    0.48524 0.34963 0.40939
 48 K4    0.98524 0.65037 0.09061
 49 Ru1   0.74114 0.00082 0.75162
 50 Ru1   0.24114 0.99918 0.74838
 51 Ru1   0.25886 0.99918 0.24838
 52 Ru1   0.75886 0.00082 0.25162
 53 Ru2   0.73852 0.49970 0.74810
 54 Ru2   0.23852 0.50030 0.75190
 55 Ru2   0.26148 0.50030 0.25190
 56 Ru2   0.76148 0.49970 0.24810
```

| Site | Atoms in the cell | Neighbours (within 1.2 times either atom's nearest, as they are or scaled by covalent radii, with no atom but hydrogen between; a cation among anions lists only those) |
| --- | --- | --- |
| O1 | 4 | 1 Ru at 1.77 Å; 3 K at 2.62–2.76 Å |
| O2 | 4 | 1 Ru at 1.76 Å; 3 K at 2.66–2.74 Å |
| O3 | 4 | 1 Ru at 1.78 Å; 4 K at 2.68–2.80 Å |
| O4 | 4 | 1 Ru at 1.77 Å; 3 K at 2.70–2.80 Å |
| O5 | 4 | 1 Ru at 1.78 Å; 4 K at 2.67–2.75 Å |
| O6 | 4 | 1 Ru at 1.77 Å; 4 K at 2.67–3.01 Å |
| O7 | 4 | 2 Ru at 1.99–2.00 Å; 3 K at 2.68–2.81 Å |
| O8 | 4 | 2 Ru at 1.99–2.00 Å; 3 K at 2.69–2.78 Å |
| K1 | 4 | 7 O at 2.66–2.77 Å |
| K2 | 4 | 7 O at 2.67–3.01 Å |
| K3 | 4 | 7 O at 2.62–2.81 Å |
| K4 | 4 | 6 O at 2.68–2.80 Å |
| Ru1 | 4 | 5 O at 1.76–2.00 Å |
| Ru2 | 4 | 5 O at 1.77–2.00 Å |

The main run is in r²SCAN+U, on a 3×3×3 mesh of k-points. Its settings, its last cycles and its gradients are:

```
ENCUT = 600
LASPH = True
EDIFF = 1.12e-05
ISMEAR = 0
SIGMA = 0.03
ISPIN = 2
LDAU = True
LDAUL = -1 -1 2
LDAUU = 0.0 0.0 1.8
METAGGA = R2SCAN
LEFG = True
LHYPERFINE = True
NGYROMAG = 1 1 1

       N       E                     dE             d eps       ncg     rms          rms(c)
DAV:  17    -0.598453315310E+03   -0.17208E-03   -0.44980E-04 19700   0.781E-02    0.482E-02
DAV:  18    -0.598453395654E+03   -0.80344E-04   -0.48778E-05 11770   0.309E-02    0.332E-02
DAV:  19    -0.598453403088E+03   -0.74333E-05   -0.23015E-05  8800   0.333E-02
   1 F= -.59845340E+03 E0= -.59845340E+03  d E =-.435040E-50  mag=    15.9998

Electric field gradients (V/A^2)
---------------------------------------------------------------------
 ion       V_xx      V_yy      V_zz      V_xy      V_xz      V_yz
---------------------------------------------------------------------
   1      19.321   -58.625    39.304   -17.817    43.559   -39.798
   2      19.321   -58.625    39.304    17.817    43.559    39.798
   3      19.321   -58.625    39.304   -17.817    43.559   -39.798
   4      19.321   -58.625    39.304    17.817    43.559    39.798
   5      17.855   -57.767    39.912    18.164   -42.368   -42.361
   6      17.855   -57.767    39.912   -18.164   -42.368    42.361
   7      17.855   -57.767    39.912    18.164   -42.368   -42.361
   8      17.855   -57.767    39.912   -18.164   -42.368    42.361
   9      89.556   -70.433   -19.123     1.317     1.685    25.513
  10      89.556   -70.433   -19.123    -1.317     1.685   -25.513
  11      89.556   -70.433   -19.123     1.317     1.685    25.513
  12      89.556   -70.433   -19.123    -1.317     1.685   -25.513
  13      11.026   -56.351    45.325    15.517   -41.017   -40.826
  14      11.026   -56.351    45.325   -15.517   -41.017    40.826
  15      11.026   -56.351    45.325    15.517   -41.017   -40.826
  16      11.026   -56.351    45.325   -15.517   -41.017    40.826
  17      90.389   -70.317   -20.073     2.199     0.842    25.310
  18      90.389   -70.317   -20.073    -2.199     0.842   -25.310
  19      90.389   -70.317   -20.073     2.199     0.842    25.310
  20      90.389   -70.317   -20.073    -2.199     0.842   -25.310
  21      12.037   -56.825    44.788    15.923    41.814    40.338
  22      12.037   -56.825    44.788   -15.923    41.814   -40.338
  23      12.037   -56.825    44.788    15.923    41.814    40.338
  24      12.037   -56.825    44.788   -15.923    41.814   -40.338
  25     -79.071    99.038   -19.967    -1.478     0.118     2.479
  26     -79.071    99.038   -19.967     1.478     0.118    -2.479
  27     -79.071    99.038   -19.967    -1.478     0.118     2.479
  28     -79.071    99.038   -19.967     1.478     0.118    -2.479
  29     -79.052    98.916   -19.864     0.473    -1.524     0.594
  30     -79.052    98.916   -19.864    -0.473    -1.524    -0.594
  31     -79.052    98.916   -19.864     0.473    -1.524     0.594
  32     -79.052    98.916   -19.864    -0.473    -1.524    -0.594
  33      -8.737     1.652     7.085     0.674   -11.979    -3.917
  34      -8.737     1.652     7.085    -0.674   -11.979     3.917
  35      -8.737     1.652     7.085     0.674   -11.979    -3.917
  36      -8.737     1.652     7.085    -0.674   -11.979     3.917
  37      -3.582     3.290     0.292    -7.216     5.904     0.691
  38      -3.582     3.290     0.292     7.216     5.904    -0.691
  39      -3.582     3.290     0.292    -7.216     5.904     0.691
  40      -3.582     3.290     0.292     7.216     5.904    -0.691
  41      -5.871     2.238     3.633     5.896    -6.074    -3.855
  42      -5.871     2.238     3.633    -5.896    -6.074     3.855
  43      -5.871     2.238     3.633     5.896    -6.074    -3.855
  44      -5.871     2.238     3.633    -5.896    -6.074     3.855
  45      -2.649     3.943    -1.294     4.149     5.496     0.522
  46      -2.649     3.943    -1.294    -4.149     5.496    -0.522
  47      -2.649     3.943    -1.294     4.149     5.496     0.522
  48      -2.649     3.943    -1.294    -4.149     5.496    -0.522
  49      30.341   -86.137    55.795    -2.380    -3.042    67.925
  50      30.341   -86.137    55.795     2.380    -3.042   -67.925
  51      30.341   -86.137    55.795    -2.380    -3.042    67.925
  52      30.341   -86.137    55.795     2.380    -3.042   -67.925
  53      29.217   -87.193    57.977     3.140    -7.799   -68.449
  54      29.217   -87.193    57.977    -3.140    -7.799    68.449
  55      29.217   -87.193    57.977     3.140    -7.799   -68.449
  56      29.217   -87.193    57.977    -3.140    -7.799    68.449
```

For an error bar it is repeated in LAK+U, on a 3×3×3 mesh of k-points. Its settings, its last cycles and its gradients are:

```
ENCUT = 600
LASPH = True
EDIFF = 1.12e-05
ISMEAR = 0
SIGMA = 0.03
ISPIN = 2
LDAU = True
LDAUL = -1 -1 2
LDAUU = 0.0 0.0 1.8
METAGGA = LAK
LEFG = True
LHYPERFINE = True
NGYROMAG = 1 1 1

       N       E                     dE             d eps       ncg     rms          rms(c)
DAV:  17    -0.719492789292E+02    0.89115E-04   -0.12052E-03 20220   0.124E-01    0.654E-02
DAV:  18    -0.719493248940E+02   -0.45965E-04   -0.16222E-04 17900   0.485E-02    0.341E-02
DAV:  19    -0.719493232940E+02    0.16001E-05   -0.29010E-05 10270   0.310E-02
   1 F= -.71949323E+02 E0= -.71949323E+02  d E =-.608696E-57  mag=    15.9998

Electric field gradients (V/A^2)
---------------------------------------------------------------------
 ion       V_xx      V_yy      V_zz      V_xy      V_xz      V_yz
---------------------------------------------------------------------
   1      18.905   -60.765    41.860   -19.695    47.968   -41.226
   2      18.905   -60.765    41.860    19.695    47.968    41.226
   3      18.905   -60.765    41.860   -19.695    47.968   -41.226
   4      18.905   -60.765    41.860    19.695    47.968    41.226
   5      16.956   -59.647    42.691    20.309   -47.015   -44.160
   6      16.956   -59.647    42.691   -20.309   -47.015    44.160
   7      16.956   -59.647    42.691    20.309   -47.015   -44.160
   8      16.956   -59.647    42.691   -20.309   -47.015    44.160
   9      95.546   -72.861   -22.685     1.492     1.955    24.547
  10      95.546   -72.861   -22.685    -1.492     1.955   -24.547
  11      95.546   -72.861   -22.685     1.492     1.955    24.547
  12      95.546   -72.861   -22.685    -1.492     1.955   -24.547
  13       9.905   -58.330    48.425    17.355   -45.410   -42.647
  14       9.905   -58.330    48.425   -17.355   -45.410    42.647
  15       9.905   -58.330    48.425    17.355   -45.410   -42.647
  16       9.905   -58.330    48.425   -17.355   -45.410    42.647
  17      96.494   -72.847   -23.647     2.265     0.839    24.380
  18      96.494   -72.847   -23.647    -2.265     0.839   -24.380
  19      96.494   -72.847   -23.647     2.265     0.839    24.380
  20      96.494   -72.847   -23.647    -2.265     0.839   -24.380
  21      11.186   -59.014    47.828    17.526    46.024    41.949
  22      11.186   -59.014    47.828   -17.526    46.024   -41.949
  23      11.186   -59.014    47.828    17.526    46.024    41.949
  24      11.186   -59.014    47.828   -17.526    46.024   -41.949
  25     -75.675    94.242   -18.566    -1.720     0.312     2.330
  26     -75.675    94.242   -18.566     1.720     0.312    -2.330
  27     -75.675    94.242   -18.566    -1.720     0.312     2.330
  28     -75.675    94.242   -18.566     1.720     0.312    -2.330
  29     -75.703    94.159   -18.456     0.750    -1.366     0.400
  30     -75.703    94.159   -18.456    -0.750    -1.366    -0.400
  31     -75.703    94.159   -18.456     0.750    -1.366     0.400
  32     -75.703    94.159   -18.456    -0.750    -1.366    -0.400
  33      -8.563     1.605     6.958     0.688   -11.797    -3.673
  34      -8.563     1.605     6.958    -0.688   -11.797     3.673
  35      -8.563     1.605     6.958     0.688   -11.797    -3.673
  36      -8.563     1.605     6.958    -0.688   -11.797     3.673
  37      -3.471     3.328     0.143    -6.964     5.835     0.854
  38      -3.471     3.328     0.143     6.964     5.835    -0.854
  39      -3.471     3.328     0.143    -6.964     5.835     0.854
  40      -3.471     3.328     0.143     6.964     5.835    -0.854
  41      -5.630     2.135     3.494     5.946    -5.839    -3.759
  42      -5.630     2.135     3.494    -5.946    -5.839     3.759
  43      -5.630     2.135     3.494     5.946    -5.839    -3.759
  44      -5.630     2.135     3.494    -5.946    -5.839     3.759
  45      -2.477     3.970    -1.494     3.825     5.505     0.658
  46      -2.477     3.970    -1.494    -3.825     5.505    -0.658
  47      -2.477     3.970    -1.494     3.825     5.505     0.658
  48      -2.477     3.970    -1.494    -3.825     5.505    -0.658
  49      34.917   -92.079    57.162    -2.431    -3.109    72.227
  50      34.917   -92.079    57.162     2.431    -3.109   -72.227
  51      34.917   -92.079    57.162    -2.431    -3.109    72.227
  52      34.917   -92.079    57.162     2.431    -3.109   -72.227
  53      33.850   -93.085    59.235     2.915    -7.570   -72.701
  54      33.850   -93.085    59.235    -2.915    -7.570    72.701
  55      33.850   -93.085    59.235     2.915    -7.570   -72.701
  56      33.850   -93.085    59.235    -2.915    -7.570    72.701
```

In r²SCAN, every nucleus was given a gyromagnetic ratio of 1 MHz/T, so a coupling in MHz, times half of the cell's moment of 16.000 μB, is a field in tesla.

```
Fermi contact (isotropic) hyperfine coupling parameter (MHz)
 -------------------------------------------------------------
  ion      A_pw      A_1PS     A_1AE     A_1c      A_tot
 -------------------------------------------------------------
   1       0.270     0.269     0.517    -0.267     0.517
   2       0.270     0.269     0.517    -0.267     0.517
   3       0.270     0.269     0.517    -0.267     0.517
   4       0.270     0.269     0.517    -0.267     0.517
   5       0.284     0.283     0.543    -0.281     0.543
   6       0.284     0.283     0.543    -0.281     0.543
   7       0.284     0.283     0.543    -0.281     0.543
   8       0.284     0.283     0.543    -0.281     0.543
   9       0.225     0.225     0.449    -0.222     0.450
  10       0.225     0.225     0.449    -0.222     0.450
  11       0.225     0.225     0.449    -0.222     0.450
  12       0.225     0.225     0.449    -0.222     0.450
  13       0.289     0.288     0.556    -0.286     0.557
  14       0.289     0.288     0.556    -0.286     0.557
  15       0.289     0.288     0.556    -0.286     0.557
  16       0.289     0.288     0.556    -0.286     0.557
  17       0.222     0.222     0.443    -0.219     0.443
  18       0.222     0.222     0.443    -0.219     0.443
  19       0.222     0.222     0.443    -0.219     0.443
  20       0.222     0.222     0.443    -0.219     0.443
  21       0.277     0.276     0.533    -0.274     0.533
  22       0.277     0.276     0.533    -0.274     0.533
  23       0.277     0.276     0.533    -0.274     0.533
  24       0.277     0.276     0.533    -0.274     0.533
  25       0.199     0.199     0.414    -0.196     0.414
  26       0.199     0.199     0.414    -0.196     0.414
  27       0.199     0.199     0.414    -0.196     0.414
  28       0.199     0.199     0.414    -0.196     0.414
  29       0.201     0.200     0.416    -0.197     0.417
  30       0.201     0.200     0.416    -0.197     0.417
  31       0.201     0.200     0.416    -0.197     0.417
  32       0.201     0.200     0.416    -0.197     0.417
  33       0.004     0.003     0.149    -0.001     0.149
  34       0.004     0.003     0.149    -0.001     0.149
  35       0.004     0.003     0.149    -0.001     0.149
  36       0.004     0.003     0.149    -0.001     0.149
  37       0.006     0.005     0.247    -0.002     0.248
  38       0.006     0.005     0.247    -0.002     0.248
  39       0.006     0.005     0.247    -0.002     0.248
  40       0.006     0.005     0.247    -0.002     0.248
  41       0.003     0.003     0.133    -0.001     0.134
  42       0.003     0.003     0.133    -0.001     0.134
  43       0.003     0.003     0.133    -0.001     0.134
  44       0.003     0.003     0.133    -0.001     0.134
  45       0.006     0.006     0.250    -0.002     0.250
  46       0.006     0.006     0.250    -0.002     0.250
  47       0.006     0.006     0.250    -0.002     0.250
  48       0.006     0.006     0.250    -0.002     0.250
  49       0.806     0.806    -2.551    -1.102    -2.551
  50       0.806     0.806    -2.551    -1.102    -2.551
  51       0.806     0.806    -2.551    -1.102    -2.551
  52       0.806     0.806    -2.551    -1.102    -2.551
  53       0.807     0.807    -2.554    -1.104    -2.554
  54       0.807     0.807    -2.554    -1.104    -2.554
  55       0.807     0.807    -2.554    -1.104    -2.554
  56       0.807     0.807    -2.554    -1.104    -2.554

Dipolar hyperfine coupling parameters (MHz)
 ---------------------------------------------------------------------
  ion      A_xx      A_yy      A_zz      A_xy      A_xz      A_yz
 ---------------------------------------------------------------------
   1      -0.396     0.656    -0.260     0.043    -0.008     0.385
   2      -0.396     0.656    -0.260    -0.043    -0.008    -0.385
   3      -0.396     0.656    -0.260     0.043    -0.008     0.385
   4      -0.396     0.656    -0.260    -0.043    -0.008    -0.385
   5      -0.408     0.662    -0.254    -0.042     0.009     0.421
   6      -0.408     0.662    -0.254     0.042     0.009    -0.421
   7      -0.408     0.662    -0.254    -0.042     0.009     0.421
   8      -0.408     0.662    -0.254     0.042     0.009    -0.421
   9      -0.375     0.598    -0.222    -0.018     0.005    -0.324
  10      -0.375     0.598    -0.222     0.018     0.005     0.324
  11      -0.375     0.598    -0.222    -0.018     0.005    -0.324
  12      -0.375     0.598    -0.222     0.018     0.005     0.324
  13      -0.410     0.684    -0.274    -0.014     0.019     0.409
  14      -0.410     0.684    -0.274     0.014     0.019    -0.409
  15      -0.410     0.684    -0.274    -0.014     0.019     0.409
  16      -0.410     0.684    -0.274     0.014     0.019    -0.409
  17      -0.371     0.598    -0.227    -0.014     0.003    -0.315
  18      -0.371     0.598    -0.227     0.014     0.003     0.315
  19      -0.371     0.598    -0.227    -0.014     0.003    -0.315
  20      -0.371     0.598    -0.227     0.014     0.003     0.315
  21      -0.397     0.668    -0.271    -0.015    -0.019    -0.384
  22      -0.397     0.668    -0.271     0.015    -0.019     0.384
  23      -0.397     0.668    -0.271    -0.015    -0.019    -0.384
  24      -0.397     0.668    -0.271     0.015    -0.019     0.384
  25       0.290    -0.217    -0.072    -0.005     0.028    -0.009
  26       0.290    -0.217    -0.072     0.005     0.028     0.009
  27       0.290    -0.217    -0.072    -0.005     0.028    -0.009
  28       0.290    -0.217    -0.072     0.005     0.028     0.009
  29       0.290    -0.219    -0.072     0.013    -0.004    -0.007
  30       0.290    -0.219    -0.072    -0.013    -0.004     0.007
  31       0.290    -0.219    -0.072     0.013    -0.004    -0.007
  32       0.290    -0.219    -0.072    -0.013    -0.004     0.007
  33       0.014    -0.013    -0.001     0.001     0.006    -0.014
  34       0.014    -0.013    -0.001    -0.001     0.006     0.014
  35       0.014    -0.013    -0.001     0.001     0.006    -0.014
  36       0.014    -0.013    -0.001    -0.001     0.006     0.014
  37       0.012    -0.017     0.005    -0.002    -0.012     0.012
  38       0.012    -0.017     0.005     0.002    -0.012    -0.012
  39       0.012    -0.017     0.005    -0.002    -0.012     0.012
  40       0.012    -0.017     0.005     0.002    -0.012    -0.012
  41       0.014    -0.013    -0.001    -0.001     0.008    -0.015
  42       0.014    -0.013    -0.001     0.001     0.008     0.015
  43       0.014    -0.013    -0.001    -0.001     0.008    -0.015
  44       0.014    -0.013    -0.001     0.001     0.008     0.015
  45       0.008    -0.018     0.010     0.006    -0.008    -0.010
  46       0.008    -0.018     0.010    -0.006    -0.008     0.010
  47       0.008    -0.018     0.010     0.006    -0.008    -0.010
  48       0.008    -0.018     0.010    -0.006    -0.008     0.010
  49      -0.886     1.464    -0.579    -0.002     0.006    -0.920
  50      -0.886     1.464    -0.579     0.002     0.006     0.920
  51      -0.886     1.464    -0.579    -0.002     0.006    -0.920
  52      -0.886     1.464    -0.579     0.002     0.006     0.920
  53      -0.886     1.481    -0.594     0.031     0.009     0.905
  54      -0.886     1.481    -0.594    -0.031     0.009    -0.905
  55      -0.886     1.481    -0.594     0.031     0.009     0.905
  56      -0.886     1.481    -0.594    -0.031     0.009    -0.905
```

In LAK, every nucleus was given a gyromagnetic ratio of 1 MHz/T, so a coupling in MHz, times half of the cell's moment of 16.000 μB, is a field in tesla.

```
Fermi contact (isotropic) hyperfine coupling parameter (MHz)
 -------------------------------------------------------------
  ion      A_pw      A_1PS     A_1AE     A_1c      A_tot
 -------------------------------------------------------------
   1       0.265     0.265     0.612    -0.257     0.613
   2       0.265     0.265     0.612    -0.257     0.613
   3       0.265     0.265     0.612    -0.257     0.613
   4       0.265     0.265     0.612    -0.257     0.613
   5       0.280     0.279     0.641    -0.271     0.642
   6       0.280     0.279     0.641    -0.271     0.642
   7       0.280     0.279     0.641    -0.271     0.642
   8       0.280     0.279     0.641    -0.271     0.642
   9       0.222     0.222     0.534    -0.214     0.534
  10       0.222     0.222     0.534    -0.214     0.534
  11       0.222     0.222     0.534    -0.214     0.534
  12       0.222     0.222     0.534    -0.214     0.534
  13       0.285     0.284     0.660    -0.276     0.661
  14       0.285     0.284     0.660    -0.276     0.661
  15       0.285     0.284     0.660    -0.276     0.661
  16       0.285     0.284     0.660    -0.276     0.661
  17       0.219     0.218     0.526    -0.211     0.526
  18       0.219     0.218     0.526    -0.211     0.526
  19       0.219     0.218     0.526    -0.211     0.526
  20       0.219     0.218     0.526    -0.211     0.526
  21       0.273     0.273     0.633    -0.265     0.634
  22       0.273     0.273     0.633    -0.265     0.634
  23       0.273     0.273     0.633    -0.265     0.634
  24       0.273     0.273     0.633    -0.265     0.634
  25       0.203     0.203     0.558    -0.193     0.558
  26       0.203     0.203     0.558    -0.193     0.558
  27       0.203     0.203     0.558    -0.193     0.558
  28       0.203     0.203     0.558    -0.193     0.558
  29       0.205     0.205     0.562    -0.194     0.562
  30       0.205     0.205     0.562    -0.194     0.562
  31       0.205     0.205     0.562    -0.194     0.562
  32       0.205     0.205     0.562    -0.194     0.562
  33       0.004     0.004     0.161    -0.002     0.161
  34       0.004     0.004     0.161    -0.002     0.161
  35       0.004     0.004     0.161    -0.002     0.161
  36       0.004     0.004     0.161    -0.002     0.161
  37       0.006     0.006     0.272    -0.002     0.273
  38       0.006     0.006     0.272    -0.002     0.273
  39       0.006     0.006     0.272    -0.002     0.273
  40       0.006     0.006     0.272    -0.002     0.273
  41       0.003     0.003     0.143    -0.001     0.143
  42       0.003     0.003     0.143    -0.001     0.143
  43       0.003     0.003     0.143    -0.001     0.143
  44       0.003     0.003     0.143    -0.001     0.143
  45       0.006     0.006     0.274    -0.002     0.274
  46       0.006     0.006     0.274    -0.002     0.274
  47       0.006     0.006     0.274    -0.002     0.274
  48       0.006     0.006     0.274    -0.002     0.274
  49       0.842     0.841    -1.209    -1.126    -1.208
  50       0.842     0.841    -1.209    -1.126    -1.208
  51       0.842     0.841    -1.209    -1.126    -1.208
  52       0.842     0.841    -1.209    -1.126    -1.208
  53       0.844     0.842    -1.209    -1.127    -1.208
  54       0.844     0.842    -1.209    -1.127    -1.208
  55       0.844     0.842    -1.209    -1.127    -1.208
  56       0.844     0.842    -1.209    -1.127    -1.208

Dipolar hyperfine coupling parameters (MHz)
 ---------------------------------------------------------------------
  ion      A_xx      A_yy      A_zz      A_xy      A_xz      A_yz
 ---------------------------------------------------------------------
   1      -0.370     0.619    -0.249     0.044    -0.016     0.363
   2      -0.370     0.619    -0.249    -0.044    -0.016    -0.363
   3      -0.370     0.619    -0.249     0.044    -0.016     0.363
   4      -0.370     0.619    -0.249    -0.044    -0.016    -0.363
   5      -0.381     0.625    -0.244    -0.043     0.017     0.398
   6      -0.381     0.625    -0.244     0.043     0.017    -0.398
   7      -0.381     0.625    -0.244    -0.043     0.017     0.398
   8      -0.381     0.625    -0.244     0.043     0.017    -0.398
   9      -0.369     0.572    -0.202    -0.017     0.005    -0.303
  10      -0.369     0.572    -0.202     0.017     0.005     0.303
  11      -0.369     0.572    -0.202    -0.017     0.005    -0.303
  12      -0.369     0.572    -0.202     0.017     0.005     0.303
  13      -0.382     0.645    -0.263    -0.016     0.025     0.386
  14      -0.382     0.645    -0.263     0.016     0.025    -0.386
  15      -0.382     0.645    -0.263    -0.016     0.025     0.386
  16      -0.382     0.645    -0.263     0.016     0.025    -0.386
  17      -0.366     0.573    -0.207    -0.014     0.002    -0.295
  18      -0.366     0.573    -0.207     0.014     0.002     0.295
  19      -0.366     0.573    -0.207    -0.014     0.002    -0.295
  20      -0.366     0.573    -0.207     0.014     0.002     0.295
  21      -0.370     0.632    -0.261    -0.018    -0.025    -0.363
  22      -0.370     0.632    -0.261     0.018    -0.025     0.363
  23      -0.370     0.632    -0.261    -0.018    -0.025    -0.363
  24      -0.370     0.632    -0.261     0.018    -0.025     0.363
  25       0.282    -0.213    -0.068    -0.005     0.027    -0.008
  26       0.282    -0.213    -0.068     0.005     0.027     0.008
  27       0.282    -0.213    -0.068    -0.005     0.027    -0.008
  28       0.282    -0.213    -0.068     0.005     0.027     0.008
  29       0.282    -0.215    -0.067     0.013    -0.004    -0.007
  30       0.282    -0.215    -0.067    -0.013    -0.004     0.007
  31       0.282    -0.215    -0.067     0.013    -0.004    -0.007
  32       0.282    -0.215    -0.067    -0.013    -0.004     0.007
  33       0.015    -0.014    -0.001     0.002     0.005    -0.017
  34       0.015    -0.014    -0.001    -0.002     0.005     0.017
  35       0.015    -0.014    -0.001     0.002     0.005    -0.017
  36       0.015    -0.014    -0.001    -0.002     0.005     0.017
  37       0.013    -0.019     0.006    -0.003    -0.012     0.014
  38       0.013    -0.019     0.006     0.003    -0.012    -0.014
  39       0.013    -0.019     0.006    -0.003    -0.012     0.014
  40       0.013    -0.019     0.006     0.003    -0.012    -0.014
  41       0.015    -0.014    -0.001    -0.000     0.007    -0.018
  42       0.015    -0.014    -0.001     0.000     0.007     0.018
  43       0.015    -0.014    -0.001    -0.000     0.007    -0.018
  44       0.015    -0.014    -0.001     0.000     0.007     0.018
  45       0.009    -0.019     0.010     0.007    -0.007    -0.012
  46       0.009    -0.019     0.010    -0.007    -0.007     0.012
  47       0.009    -0.019     0.010     0.007    -0.007    -0.012
  48       0.009    -0.019     0.010    -0.007    -0.007     0.012
  49      -0.896     1.475    -0.579    -0.001     0.006    -0.921
  50      -0.896     1.475    -0.579     0.001     0.006     0.921
  51      -0.896     1.475    -0.579    -0.001     0.006    -0.921
  52      -0.896     1.475    -0.579     0.001     0.006     0.921
  53      -0.897     1.491    -0.594     0.030     0.007     0.905
  54      -0.897     1.491    -0.594    -0.030     0.007    -0.905
  55      -0.897     1.491    -0.594     0.030     0.007     0.905
  56      -0.897     1.491    -0.594    -0.030     0.007    -0.905
```

At Ru2, atom 53 of the table, the tensor's principal values are 27.98, 86.40 and -114.38 V/Å². As 1 V/Å² is 10²⁰ V/m², Vzz = -11.438×10²¹ V/m², and η = |2.798 − (8.640)|/11.438 = 0.51. Its coupling is C_Q = eQVzz/h = 0.02418 × (460) × (-11.438) = -127.219 MHz.

| Site | Atoms | Vzz (10²¹ V/m²) | η |
| --- | --- | --- | --- |
| O1 | 4 | +8.640 ± 0.632 | 0.69 ± 0.06 |
| O2 | 4 | +8.658 ± 0.678 | 0.70 ± 0.07 |
| O3 | 4 | +8.960 ± 0.600 | 0.81 ± 0.07 |
| O4 | 4 | +8.550 ± 0.660 | 0.65 ± 0.06 |
| O5 | 4 | +9.043 ± 0.610 | 0.79 ± 0.07 |
| O6 | 4 | +8.593 ± 0.630 | 0.65 ± 0.06 |
| O7 | 4 | +9.910 ± 0.479 | 0.60 ± 0.01 |
| O8 | 4 | +9.892 ± 0.476 | 0.60 ± 0.01 |
| K1 | 4 | -1.528 ± 0.028 | 0.91 ± 0.01 |
| K2 | 4 | -1.081 ± 0.020 | 0.63 ± 0.02 |
| K3 | 4 | +1.107 ± 0.024 | 0.83 ± <0.01 |
| K4 | 4 | -0.818 ± 0.017 | 0.76 ± <0.01 |
| Ru1 | 4 | -11.341 ± 0.790 | 0.47 ± 0.04 |
| Ru2 | 4 | -11.438 ± 0.784 | 0.51 ± 0.05 |

| Site | Nucleus | C_Q (MHz) | Lines with no applied or hyperfine field (MHz) |
| --- | --- | --- | --- |
| O1 | ¹⁷O | -5.35 ± 0.39 | 1.14, 1.49 |
| O2 | ¹⁷O | -5.36 ± 0.42 | 1.15, 1.49 |
| O3 | ¹⁷O | -5.55 ± 0.37 | 1.29, 1.51 |
| O4 | ¹⁷O | -5.29 ± 0.41 | 1.10, 1.48 |
| O5 | ¹⁷O | -5.60 ± 0.38 | 1.28, 1.53 |
| O6 | ¹⁷O | -5.32 ± 0.39 | 1.10, 1.49 |
| O7 | ¹⁷O | -6.13 ± 0.30 | 1.22, 1.74 |
| O8 | ¹⁷O | -6.12 ± 0.29 | 1.22, 1.73 |
| K1 | ³⁹K | -2.23 ± 0.04 | 1.26 |
| K2 | ³⁹K | -1.58 ± 0.03 | 0.84 |
| K3 | ³⁹K | +1.61 ± 0.04 | 0.89 |
| K4 | ³⁹K | -1.19 ± 0.02 | 0.65 |
| Ru1 | ¹⁰¹Ru | -126.1 ± 8.8 | 23.0, 36.4 |
| Ru2 | ¹⁰¹Ru | -127.2 ± 8.7 | 23.9, 36.5 |

A contact field is the valence coupling A_tot and the core's A_1c together. The table's values are r²SCAN's, but for its last column. At Ru2 the field is (-2.554 + (-1.104)) × 8.000 = -29.26 T. A negative field opposes the cell's net magnetic moment. Moments are those inside a sphere round each atom.

| Site | Moment (μB) | Valence part (T) | Core part (T) | Contact field (T) | Largest dipolar part (T) | Contact field in LAK (T) |
| --- | --- | --- | --- | --- | --- | --- |
| O1 | +0.142 | +4.14 | -2.14 | +2.00 ± 0.85 | +6.38 | +2.85 |
| O2 | +0.149 | +4.34 | -2.25 | +2.10 ± 0.87 | +6.62 | +2.97 |
| O3 | +0.118 | +3.60 | -1.78 | +1.82 ± 0.74 | +5.69 | +2.56 |
| O4 | +0.152 | +4.46 | -2.29 | +2.17 ± 0.91 | +6.68 | +3.08 |
| O5 | +0.117 | +3.54 | -1.75 | +1.79 ± 0.73 | +5.64 | +2.52 |
| O6 | +0.146 | +4.26 | -2.19 | +2.07 ± 0.88 | +6.44 | +2.95 |
| O7 | +0.108 | +3.31 | -1.57 | +1.74 ± 1.18 | +2.34 | +2.92 |
| O8 | +0.109 | +3.34 | -1.58 | +1.76 ± 1.18 | +2.32 | +2.94 |
| K1 | +0.004 | +1.19 | -0.01 | +1.18 ± 0.09 | -0.18 | +1.27 |
| K2 | +0.006 | +1.98 | -0.02 | +1.97 ± 0.20 | +0.18 | +2.17 |
| K3 | +0.003 | +1.07 | -0.01 | +1.06 ± 0.07 | -0.19 | +1.14 |
| K4 | +0.006 | +2.00 | -0.02 | +1.98 ± 0.19 | -0.17 | +2.18 |
| Ru1 | +0.895 | -20.41 | -8.82 | -29.22 ± 10.55 | +14.54 | -18.67 |
| Ru2 | +0.896 | -20.43 | -8.83 | -29.26 ± 10.58 | +14.56 | -18.68 |

### RuO2, a competing phase

Within 0.02 Å its space group is P42/mnm, and its cell of 6 atoms has these vectors in Å, which fix x, y and z: a₁ = (0.0000, 0.0000, 3.1059); a₂ = (4.4661, 0.0000, 0.0000); a₃ = (0.0000, 4.4661, 0.0000). Each atom's number in VASP's tables for this cell (a supercell has its own), its site and its fractional coordinates are:

```
  1 O1    0.50000 0.30554 0.69446
  2 O1    0.50000 0.69446 0.30554
  3 O1    0.00000 0.19446 0.19446
  4 O1    0.00000 0.80554 0.80554
  5 Ru1   0.50000 0.00000 0.00000
  6 Ru1   0.00000 0.50000 0.50000
```

| Site | Atoms in the cell | Neighbours (within 1.2 times either atom's nearest, as they are or scaled by covalent radii, with no atom but hydrogen between; a cation among anions lists only those) |
| --- | --- | --- |
| O1 | 4 | 3 Ru at 1.93–1.98 Å |
| Ru1 | 2 | 6 O at 1.93–1.98 Å |

The main run is in r²SCAN, on a 13×9×9 mesh of k-points. Its settings, its last cycles and its gradients are:

```
ENCUT = 600
LASPH = True
EDIFF = 1.2e-06
ISMEAR = 0
SIGMA = 0.1
METAGGA = R2SCAN
LEFG = True

       N       E                     dE             d eps       ncg     rms          rms(c)
DAV:   8    -0.815367400477E+02    0.68914E-05   -0.25993E-05 10988   0.805E-02    0.197E-02
DAV:   9    -0.815367372237E+02    0.28240E-05   -0.37567E-06  6748   0.375E-02    0.418E-03
DAV:  10    -0.815367372300E+02   -0.63837E-08   -0.15093E-06  4864   0.145E-02
   1 F= -.81536737E+02 E0= -.81529453E+02  d E =-.145692E-01

Electric field gradients (V/A^2)
---------------------------------------------------------------------
 ion       V_xx      V_yy      V_zz      V_xy      V_xz      V_yz
---------------------------------------------------------------------
   1       0.524     0.524    -1.049   -16.153     0.000     0.000
   2       0.524     0.524    -1.049   -16.153     0.000    -0.000
   3       0.524     0.524    -1.049    16.153    -0.000    -0.000
   4       0.524     0.524    -1.049    16.153    -0.000     0.000
   5      58.202    58.202  -116.405   -21.011     0.000     0.000
   6      58.202    58.202  -116.405    21.011     0.000    -0.000
```

For an error bar it is repeated in LAK, on a 13×9×9 mesh of k-points. Its settings, its last cycles and its gradients are:

```
ENCUT = 600
LASPH = True
EDIFF = 1.2e-06
ISMEAR = 0
SIGMA = 0.1
METAGGA = LAK
LEFG = True

       N       E                     dE             d eps       ncg     rms          rms(c)
DAV:   7     0.125562029372E+02   -0.48527E-06   -0.17740E-05 11252   0.527E-02    0.945E-03
DAV:   8     0.125562000521E+02   -0.28851E-05   -0.19920E-06  5584   0.190E-02    0.199E-03
DAV:   9     0.125562002426E+02    0.19054E-06   -0.49855E-07  4852   0.140E-02
   1 F= 0.12556200E+02 E0= 0.12563145E+02  d E =-.138888E-01

Electric field gradients (V/A^2)
---------------------------------------------------------------------
 ion       V_xx      V_yy      V_zz      V_xy      V_xz      V_yz
---------------------------------------------------------------------
   1       2.428     2.428    -4.856   -10.636     0.000     0.000
   2       2.428     2.428    -4.856   -10.636     0.000     0.000
   3       2.428     2.428    -4.856    10.636    -0.000    -0.000
   4       2.428     2.428    -4.856    10.636     0.000     0.000
   5      61.859    61.859  -123.717   -18.484     0.000     0.000
   6      61.859    61.859  -123.717    18.484    -0.000    -0.000
```

At Ru1, atom 5 of the table, the tensor's principal values are 37.19, 79.21 and -116.41 V/Å². As 1 V/Å² is 10²⁰ V/m², Vzz = -11.640×10²¹ V/m², and η = |3.719 − (7.921)|/11.640 = 0.36. Its coupling is C_Q = eQVzz/h = 0.02418 × (460) × (-11.640) = -129.474 MHz.

| Site | Atoms | Vzz (10²¹ V/m²) | η |
| --- | --- | --- | --- |
| O1 | 4 | +1.668 ± 0.361 | 0.87 ± 0.62 |
| Ru1 | 2 | -11.640 ± 0.731 | 0.36 ± 0.06 |

| Site | Nucleus | C_Q (MHz) | Lines with no applied or hyperfine field (MHz) |
| --- | --- | --- | --- |
| O1 | ¹⁷O | -1.03 ± 0.22 | 0.25, 0.28 |
| Ru1 | ¹⁰¹Ru | -129.5 ± 8.1 | 22.0, 37.9 |

### Mössbauer parameters from our DFT code

A Mössbauer spectrum senses three things at a nucleus. The electrons' density there moves the centre of the lines, which is the isomer shift. An electric field gradient splits them through the nucleus's quadrupole moment, and a magnetic field splits them through its magnetic moment.

The VASP runs don't give the electrons' total density at a nucleus, so a second plane-wave program, our DFT code, was given the same cell and atomic positions for S67, F1-11, K2RuO4 and RuO2. It was set to use r²SCAN and HSE06, a cutoff of 500 eV, Gaussian smearing and no spin–orbit coupling, with the atoms held still. Its PAW datasets are its own defaults, not VASP's. It was given no Hubbard U, since a value found for VASP doesn't carry over to it, so for S67, F1-11 and K2RuO4 the two programs also differ in that. Spins in S67, F1-11 and K2RuO4 were collinear and started from the same moments as in VASP's runs for the field gradients.

Our DFT code returns values at every nucleus. Those at Ru, which this study treats as a Mössbauer element, are listed below, rounded and with the atoms numbered as in VASP's tables. The column 'density' is the electrons' density at the nucleus in e/Å³. The column 'spin' is the density of spin-up minus spin-down electrons there, inner shells included, in the same unit, and 'moment' is the atom's spin moment in μB. The last six columns are the Cartesian components of the electric field gradient in 10²¹ V/m².

```
S67, r²SCAN, 3×2×2 k-points, smearing of 0.03 eV
warnings on these values: gradients_without_spin_orbit, stability_check_not_made
atom site       density      spin  moment       xx       yy       zz       xy       xz       yz
  53 Ru1     718999.882   -5.5572   1.340    0.990   -0.606   -0.384    0.402   -0.931   -0.035
  54 Ru2     718998.854    5.2632  -1.301    1.870   -0.926   -0.945    0.847   -1.717    0.008
  55 Ru3     719001.172    5.8911  -1.390    0.537   -0.449   -0.088    0.273   -0.383   -0.126
  56 Ru4     719000.100   -5.6152   1.331   -2.877    3.739   -0.863   -0.229    0.398    2.660

S67, HSE06, 2×2×2 k-points, smearing of 0.03 eV
warnings on these values: gradients_without_spin_orbit, stability_check_not_made
atom site       density      spin  moment       xx       yy       zz       xy       xz       yz
  53 Ru1     718506.275   -5.7758   1.496    0.835   -0.277   -0.558    0.430   -1.008    0.189
  54 Ru2     718505.154    5.5802  -1.478    1.952   -1.223   -0.730    0.768   -1.562   -0.284
  55 Ru3     718507.397    5.9778  -1.518    0.598   -0.482   -0.116    0.267   -0.352   -0.193
  56 Ru4     718506.503   -5.7918   1.480   -2.878    3.899   -1.021   -0.182    0.295    2.850
```

```
F1-11, r²SCAN, 3×3×3 k-points, smearing of 0.03 eV
warnings on these values: gradients_without_spin_orbit, stability_check_not_made
atom site       density      spin  moment       xx       yy       zz       xy       xz       yz
  40 Ru1     718999.705   -6.3281   1.406    0.059   -2.295    2.236   -0.467    2.179   -1.123
  41 Ru2     718997.591   -6.4022   1.432    3.203   -1.396   -1.807    0.789   -3.457    0.044
  42 Ru3     718999.109   -6.1992   1.435   -1.372    0.307    1.065   -0.257    1.232   -0.131

F1-11, HSE06, 2×2×2 k-points, smearing of 0.03 eV
warnings on these values: gradients_without_spin_orbit, stability_check_not_made
atom site       density      spin  moment       xx       yy       zz       xy       xz       yz
  40 Ru1     718505.760   -6.2289   1.490   -0.061   -2.406    2.467   -0.515    2.403   -1.209
  41 Ru2     718503.736   -6.3395   1.512    3.404   -1.541   -1.862    0.833   -3.629    0.024
  42 Ru3     718505.223   -6.1436   1.522   -1.378    0.274    1.104   -0.277    1.291   -0.144
```

```
K2RuO4, r²SCAN, 3×2×2 k-points, smearing of 0.03 eV
warnings on these values: gradients_without_spin_orbit, stability_check_not_made
atom site       density      spin  moment       xx       yy       zz       xy       xz       yz
  49 Ru1     719022.358   -3.8706   0.845    4.667  -11.180    6.513   -0.241   -0.301    8.287
  50 Ru1     719022.358   -3.8706   0.845    4.667  -11.180    6.513    0.241   -0.301   -8.287
  51 Ru1     719022.358   -3.8706   0.845    4.667  -11.180    6.513   -0.241   -0.301    8.287
  52 Ru1     719022.358   -3.8706   0.845    4.667  -11.180    6.513    0.241   -0.301   -8.287
  53 Ru2     719022.473   -3.8754   0.848    4.561  -11.305    6.744    0.232   -0.746   -8.297
  54 Ru2     719022.473   -3.8754   0.848    4.561  -11.305    6.744   -0.232   -0.746    8.297
  55 Ru2     719022.473   -3.8754   0.848    4.561  -11.305    6.744    0.232   -0.746   -8.297
  56 Ru2     719022.473   -3.8754   0.848    4.561  -11.305    6.744   -0.232   -0.746    8.297

K2RuO4, HSE06, 2×2×2 k-points, smearing of 0.03 eV
warnings on these values: gradients_without_spin_orbit, stability_check_not_made
atom site       density      spin  moment       xx       yy       zz       xy       xz       yz
  49 Ru1     718529.023   -3.5931   0.878    6.021  -13.111    7.090   -0.269   -0.270    9.501
  50 Ru1     718529.023   -3.5931   0.878    6.021  -13.111    7.090    0.269   -0.270   -9.501
  51 Ru1     718529.023   -3.5931   0.878    6.021  -13.111    7.090   -0.269   -0.270    9.501
  52 Ru1     718529.023   -3.5931   0.878    6.021  -13.111    7.090    0.269   -0.270   -9.501
  53 Ru2     718529.138   -3.5965   0.882    5.924  -13.251    7.327    0.207   -0.741   -9.505
  54 Ru2     718529.138   -3.5965   0.882    5.924  -13.251    7.327   -0.207   -0.741    9.505
  55 Ru2     718529.138   -3.5965   0.882    5.924  -13.251    7.327    0.207   -0.741   -9.505
  56 Ru2     718529.138   -3.5965   0.882    5.924  -13.251    7.327   -0.207   -0.741    9.505
```

```
RuO2, r²SCAN, 10×7×7 k-points, smearing of 0.1 eV
warnings on these values: gradients_without_spin_orbit
atom site       density       xx       yy       zz       xy       xz       yz
   5 Ru1     718984.624    6.288    6.288  -12.577   -3.956    0.000    0.000
   6 Ru1     718984.624    6.288    6.288  -12.577    3.956    0.000    0.000

RuO2, HSE06, 10×7×7 k-points, smearing of 0.1 eV
warnings on these values: gradients_without_spin_orbit, filled_band_counts_differ_across_k_points
atom site       density       xx       yy       zz       xy       xz       yz
   5 Ru1     718490.150    9.919    9.919  -19.838   -3.698    0.000    0.000
   6 Ru1     718490.150    9.919    9.919  -19.838    3.698    0.000    0.000
```

The warning gradients_without_spin_orbit means that spin–orbit coupling, which was left out, can change the field gradients at and near heavy atoms. The warning filled_band_counts_differ_across_k_points means that more bands are filled at some k-points than at others, as in a metal. The warning stability_check_not_made means that the run didn't test whether a lower electronic state lies close to the one that it found.

Where a site has several atoms, its value is their mean. Where r²SCAN gives a and HSE06 gives b, the result is (a + b)/2 ± |a − b|/2. That ± shows how much the choice of functional matters, together with the k-mesh where the two runs' meshes differ. It leaves out any error that both runs share, such as from the structure or from the atoms' vibrations.

The isomer shift between two sites of one isotope is δ = α Δρ, where Δρ is the difference between the electrons' densities at their nuclei. The factor α depends on how the nucleus's size changes when it is excited, and can have either sign. These runs don't give α, so no shift is stated in mm/s, and whether a spectrometer would resolve two sites is left open. The ratios between one element's differences in density are still those between its differences in isomer shift. A measured line also moves with the atoms' vibrations (the second-order Doppler shift), which isn't included.

Nearly all of the density at a nucleus comes from the innermost shells, which bonding hardly changes, and its total depends on the functional. So a difference is only taken within one functional, from a calculated site that serves as the element's zero. The zero for Ru is Ru1 of K2RuO4. There r²SCAN's total minus HSE06's is 719022.358 − 718529.023 = +493.335 e/Å³.

| Phase | Site | Atoms | r²SCAN | HSE06 | Density difference Δρ (e/Å³) |
| --- | --- | --- | --- | --- | --- |
| S67 | Ru1 | 1 | 718999.882 − 719022.358 = -22.476 | 718506.275 − 718529.023 = -22.748 | -22.61 ± 0.14 |
| S67 | Ru2 | 1 | 718998.854 − 719022.358 = -23.504 | 718505.154 − 718529.023 = -23.869 | -23.69 ± 0.18 |
| S67 | Ru3 | 1 | 719001.172 − 719022.358 = -21.186 | 718507.397 − 718529.023 = -21.626 | -21.41 ± 0.22 |
| S67 | Ru4 | 1 | 719000.100 − 719022.358 = -22.258 | 718506.503 − 718529.023 = -22.520 | -22.39 ± 0.13 |
| F1-11 | Ru1 | 1 | 718999.705 − 719022.358 = -22.653 | 718505.760 − 718529.023 = -23.263 | -22.96 ± 0.31 |
| F1-11 | Ru2 | 1 | 718997.591 − 719022.358 = -24.767 | 718503.736 − 718529.023 = -25.287 | -25.03 ± 0.26 |
| F1-11 | Ru3 | 1 | 718999.109 − 719022.358 = -23.249 | 718505.223 − 718529.023 = -23.800 | -23.52 ± 0.28 |
| K2RuO4 | Ru1 | 4 | 719022.358 − 719022.358 = +0.000 | 718529.023 − 718529.023 = +0.000 | 0 (by definition) |
| K2RuO4 | Ru2 | 4 | 719022.473 − 719022.358 = +0.115 | 718529.138 − 718529.023 = +0.115 | +0.12 ± <0.01 |
| RuO2 | Ru1 | 2 | 718984.624 − 719022.358 = -37.734 | 718490.150 − 718529.023 = -38.873 | -38.30 ± 0.57 |

Among the sites of Ru in S67, Ru2 and Ru3 lie farthest apart in density, and so in isomer shift. Their difference is 718998.854 − 719001.172 = -2.318 e/Å³ in r²SCAN and 718505.154 − 718507.397 = -2.243 e/Å³ in HSE06, or -2.28 ± 0.04 e/Å³. Between S67 and a competing phase, the two sites of Ru in the table that an isomer shift would separate least are Ru2 of S67 and Ru1 of RuO2. Their difference is 718998.854 − 718984.624 = +14.230 e/Å³ in r²SCAN and 718505.154 − 718490.150 = +15.004 e/Å³ in HSE06, or +14.62 ± 0.39 e/Å³. Among the sites of Ru in F1-11, Ru1 and Ru2 lie farthest apart in density, and so in isomer shift. Their difference is 718999.705 − 718997.591 = +2.114 e/Å³ in r²SCAN and 718505.760 − 718503.736 = +2.024 e/Å³ in HSE06, or +2.07 ± 0.04 e/Å³. Between F1-11 and a competing phase, the two sites of Ru in the table that an isomer shift would separate least are Ru2 of F1-11 and Ru1 of RuO2. Their difference is 718997.591 − 718984.624 = +12.967 e/Å³ in r²SCAN and 718503.736 − 718490.150 = +13.586 e/Å³ in HSE06, or +13.28 ± 0.31 e/Å³.

The field gradient sets the quadrupole splitting, and our DFT code's is a second program's value to set beside VASP's. Each atom's tensor above is diagonalised by itself, and the site's eigenvalues are named so that |Vzz| ≥ |Vyy| ≥ |Vxx|. The asymmetry is η = (Vxx − Vyy)/Vzz. The eigenvalues are in 10²¹ V/m².

| Phase | Site | Functional | Vxx | Vyy | Vzz | η |
| --- | --- | --- | --- | --- | --- | --- |
| S67 | Ru1 | r²SCAN | -0.589 | -0.937 | +1.526 | (-0.589 − (-0.937))/1.526 = 0.228 |
| S67 | Ru1 | HSE06 | -0.183 | -1.233 | +1.416 | (-0.183 − (-1.233))/1.416 = 0.742 |
| S67 | Ru2 | r²SCAN | -0.923 | -1.916 | +2.838 | (-0.923 − (-1.916))/2.838 = 0.350 |
| S67 | Ru2 | HSE06 | -1.349 | -1.486 | +2.834 | (-1.349 − (-1.486))/2.834 = 0.048 |
| S67 | Ru3 | r²SCAN | -0.270 | -0.522 | +0.792 | (-0.270 − (-0.522))/0.792 = 0.318 |
| S67 | Ru3 | HSE06 | -0.243 | -0.578 | +0.821 | (-0.243 − (-0.578))/0.821 = 0.408 |
| S67 | Ru4 | r²SCAN | -1.871 | -3.085 | +4.955 | (-1.871 − (-3.085))/4.955 = 0.245 |
| S67 | Ru4 | HSE06 | -2.161 | -3.043 | +5.204 | (-2.161 − (-3.043))/5.204 = 0.169 |
| F1-11 | Ru1 | r²SCAN | -1.260 | -2.559 | +3.819 | (-1.260 − (-2.559))/3.819 = 0.340 |
| F1-11 | Ru1 | HSE06 | -1.485 | -2.691 | +4.176 | (-1.485 − (-2.691))/4.176 = 0.289 |
| F1-11 | Ru2 | r²SCAN | -1.396 | -3.643 | +5.040 | (-1.396 − (-3.643))/5.040 = 0.446 |
| F1-11 | Ru2 | HSE06 | -1.546 | -3.786 | +5.333 | (-1.546 − (-3.786))/5.333 = 0.420 |
| F1-11 | Ru3 | r²SCAN | +0.286 | +1.616 | -1.902 | (0.286 − 1.616)/(-1.902) = 0.699 |
| F1-11 | Ru3 | HSE06 | +0.251 | +1.695 | -1.946 | (0.251 − 1.695)/(-1.946) = 0.742 |
| K2RuO4 | Ru1 | r²SCAN | +4.641 | +9.815 | -14.456 | (4.641 − 9.815)/(-14.456) = 0.358 |
| K2RuO4 | Ru1 | HSE06 | +5.997 | +10.882 | -16.878 | (5.997 − 10.882)/(-16.878) = 0.289 |
| K2RuO4 | Ru2 | r²SCAN | +4.451 | +10.088 | -14.540 | (4.451 − 10.088)/(-14.540) = 0.388 |
| K2RuO4 | Ru2 | HSE06 | +5.812 | +11.157 | -16.970 | (5.812 − 11.157)/(-16.970) = 0.315 |
| RuO2 | Ru1 | r²SCAN | +2.332 | +10.244 | -12.577 | (2.332 − 10.244)/(-12.577) = 0.629 |
| RuO2 | Ru1 | HSE06 | +6.221 | +13.617 | -19.838 | (6.221 − 13.617)/(-19.838) = 0.373 |

Taken together, the runs give these gradients.

| Phase | Site | Atoms | Vzz (10²¹ V/m²) | η |
| --- | --- | --- | --- | --- |
| S67 | Ru1 | 1 | +1.47 ± 0.06 | 0.48 ± 0.26 |
| S67 | Ru2 | 1 | +2.84 ± <0.01 | 0.20 ± 0.15 |
| S67 | Ru3 | 1 | +0.81 ± 0.01 | 0.36 ± 0.04 |
| S67 | Ru4 | 1 | +5.08 ± 0.12 | 0.21 ± 0.04 |
| F1-11 | Ru1 | 1 | +4.00 ± 0.18 | 0.31 ± 0.03 |
| F1-11 | Ru2 | 1 | +5.19 ± 0.15 | 0.43 ± 0.01 |
| F1-11 | Ru3 | 1 | -1.92 ± 0.02 | 0.72 ± 0.02 |
| K2RuO4 | Ru1 | 4 | -15.67 ± 1.21 | 0.32 ± 0.03 |
| K2RuO4 | Ru2 | 4 | -15.75 ± 1.21 | 0.35 ± 0.04 |
| RuO2 | Ru1 | 2 | -16.21 ± 3.63 | 0.50 ± 0.13 |

A spin density s at the nucleus makes the Fermi contact field B = (2/3) μ₀ μB s, which splits the lines magnetically while the spins are ordered. With SciPy's physical constants, 1 e/Å³ gives (2/3) × 1.25664×10⁻⁶ T m/A × 9.27401×10⁻²⁴ A m² × 10³⁰ m⁻³ = 7.769 T. Where a site's atoms have moments of at least 0.5 μB in every run, s is multiplied by the sign of the atom's moment, so that a negative field opposes that moment.

| Phase | Site | Atoms | Cell's starting spins | r²SCAN | HSE06 | Contact field (T) |
| --- | --- | --- | --- | --- | --- | --- |
| S67 | Ru1 | 1 | opposed | 7.769 × (-5.5572) = -43.17 | 7.769 × (-5.7758) = -44.87 | -44.0 ± 0.8 |
| S67 | Ru2 | 1 | opposed | 7.769 × (-5.2632) = -40.89 | 7.769 × (-5.5802) = -43.35 | -42.1 ± 1.2 |
| S67 | Ru3 | 1 | opposed | 7.769 × (-5.8911) = -45.77 | 7.769 × (-5.9778) = -46.44 | -46.1 ± 0.3 |
| S67 | Ru4 | 1 | opposed | 7.769 × (-5.6152) = -43.62 | 7.769 × (-5.7918) = -45.00 | -44.3 ± 0.7 |
| F1-11 | Ru1 | 1 | parallel | 7.769 × (-6.3281) = -49.16 | 7.769 × (-6.2289) = -48.39 | -48.8 ± 0.4 |
| F1-11 | Ru2 | 1 | parallel | 7.769 × (-6.4022) = -49.74 | 7.769 × (-6.3395) = -49.25 | -49.5 ± 0.2 |
| F1-11 | Ru3 | 1 | parallel | 7.769 × (-6.1992) = -48.16 | 7.769 × (-6.1436) = -47.73 | -47.9 ± 0.2 |
| K2RuO4 | Ru1 | 4 | parallel | 7.769 × (-3.8706) = -30.07 | 7.769 × (-3.5931) = -27.91 | -29.0 ± 1.1 |
| K2RuO4 | Ru2 | 4 | parallel | 7.769 × (-3.8754) = -30.11 | 7.769 × (-3.5965) = -27.94 | -29.0 ± 1.1 |

This is only the contact part of the hyperfine field. A measured splitting also holds the orbital and dipolar parts, which aren't included here. For S67 our DFT code started from opposed spins, whereas VASP's hyperfine runs started from parallel ones, so the two programs' fields can differ in what an atom's neighbours add. There is no row for RuO2, which ran without spin.

### Pictures

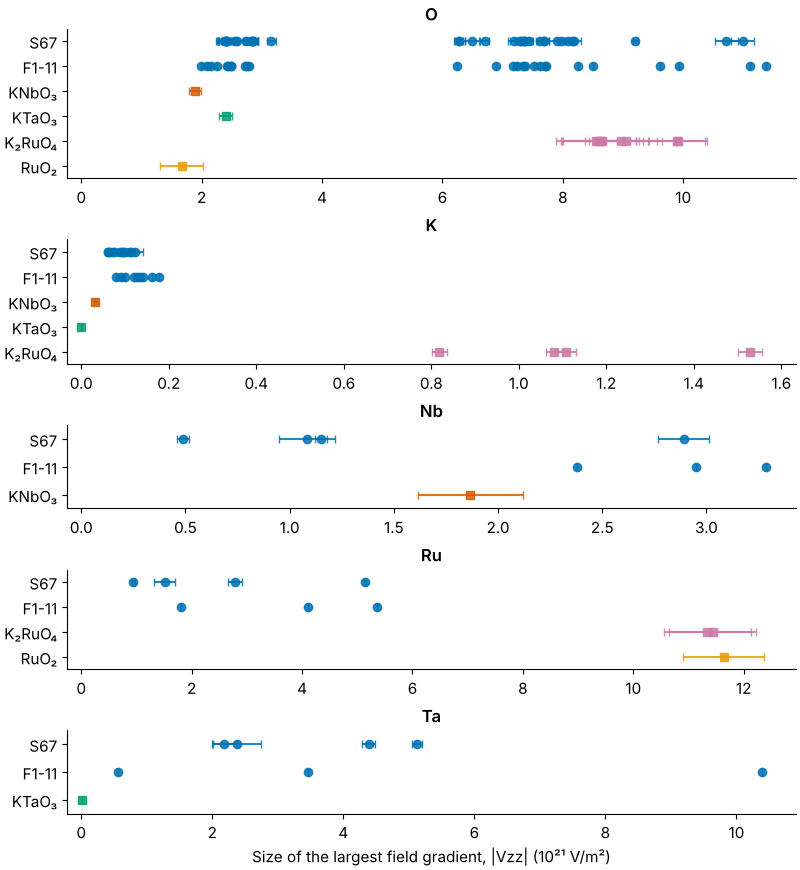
The size of the largest principal field gradient, |Vzz|, at each site of K3TaNbRuO9 (F1), as circles, and of its competing phases, as squares, in VASP's r²SCAN+U (with no U in RuO2). A bar is the change to LAK. Each element has its own scale.


Each is the whole time from the start to the converged result. Like runs can differ several times over from one machine to another.

```
Our DFT code, r²SCAN, densities at the nuclei, K3TaNbRuO9 (S67), 60 atoms, 500 eV, 3×2×2 k-points: 2.9 min on 16 virtual CPU cores (Intel(R) Xeon(R) Processor @ 2.50GHz)
Our DFT code, HSE06, densities at the nuclei, K3TaNbRuO9 (S67), 60 atoms, 500 eV, 2×2×2 k-points: 17.0 min on 16 virtual CPU cores (Intel(R) Xeon(R) Processor)
Our DFT code, r²SCAN, densities at the nuclei, K3TaNbRuO9 (F1-11), 45 atoms, 500 eV, 3×3×3 k-points: 1.3 min on 16 virtual CPU cores (Intel(R) Xeon(R) Processor)
Our DFT code, HSE06, densities at the nuclei, K3TaNbRuO9 (F1-11), 45 atoms, 500 eV, 2×2×2 k-points: 27.3 min on 16 virtual CPU cores (Intel(R) Xeon(R) Processor @ 2.50GHz)
Our DFT code, r²SCAN, densities at the nuclei, K2RuO4, 56 atoms, 500 eV, 3×2×2 k-points: 1.1 min on 16 virtual CPU cores (Intel(R) Xeon(R) Processor)
Our DFT code, HSE06, densities at the nuclei, K2RuO4, 56 atoms, 500 eV, 2×2×2 k-points: 39.3 min on 16 virtual CPU cores (Intel(R) Xeon(R) Processor)
Our DFT code, r²SCAN, densities at the nuclei, RuO2, 6 atoms, 500 eV, 10×7×7 k-points: 0.05 min on 16 virtual CPU cores (Intel(R) Xeon(R) Processor @ 2.50GHz)
Our DFT code, HSE06, densities at the nuclei, RuO2, 6 atoms, 500 eV, 10×7×7 k-points: 0.27 min on 16 virtual CPU cores (Intel(R) Xeon(R) Processor)
```

Further known sources of error: the PAW files or their frozen cores.

## Valence photoemission of K3TaNbRuO9, polymorph F1

An X-ray ejects a valence electron from close to a nucleus, where its orbital is much as in the free atom. So the spectrum is the density of filled states, with each element's s, p, d and f parts weighted by that atomic shell's cross-section: I(E) = Σ (σ/s) × D(E), with s the share that is explained below. The weights fall at different rates as the photons harden, so two photon energies tell the orbitals apart.

The states are from r²SCAN+U, at a cutoff of 500 eV, on the structure that r²SCAN+rVV10 relaxed, and are repeated in LAK, a meta-GGA of another design, for an error bar. Their energies are Kohn–Sham levels, which put localised bands at too small a binding energy. Spin–orbit splitting, satellites, lifetimes and the angle of emission are left out. Spectra are broadened to 0.6 eV at half height.

A cross-section is for a whole electron, while D(E) counts only the part of each state that lies inside the atoms' spheres. So each cross-section is divided by the share of the free atom's orbital that lies inside the same sphere. That is rough where the share is small, as for a cation's empty outer shells.

Nothing bound by more than 34 eV is shown. The line of Ta 4f is missing too, since that shell is frozen, though it would lie among these bands and could be the tallest.

Orderings of polymorph F1: S67, P1, 60 atoms, standing for orderings with 50% of the polymorph's weight at 300 K; F1-11, P1, 45 atoms, standing for orderings with 50% of the polymorph's weight at 300 K. Taken as metals: RuO2.

Spins in S67 are collinear and opposed, the lowest order found in this cell; in F1-11 are parallel (ferromagnetic), as relaxed, which need not be the lowest order; in K2RuO4 are parallel (ferromagnetic), as relaxed, which need not be the lowest order. U − J is 1.8 eV on Ru (set by HSE06's moment), in r²SCAN and LAK alike. The orbitals' filling isn't controlled, so a shell that can be filled in several ways need not be in the lowest, or in the same one in every run. There is no Hubbard U in RuO2, since metals and phases without spin get none, so a comparison between a phase with it and one without mixes two methods, which ± leaves out.

For reference, KNbO3, KTaO3, K2RuO4 and RuO2 are relaxed in the same way and put through the same calculation, but for the U. They made up the lowest mixture of competing phases at 0 K in the learned potential of the structure search. DFT may favour another mixture, so a sample that split could hold other phases, with other spectra.

The cross-sections are calculated for free atoms in their ground configurations, in the Hartree–Fock–Slater model, without relativity. For each electron of a shell l they are σ = (4π²αω/3)[l R(l − 1)² + (l + 1) R(l + 1)²]/(2l + 1), with R the radial dipole integral to the continuum. Each orbital is given the cross-section of the element's outermost shell of that kind. Where the filled s or p shell beneath is in the valence too, states within 6 eV of that deep band's peak are given the deep shell's cross-section instead. A d or f part with no such shell in the valence is mostly the neighbours' tails, and gets no weight.

| Shell | Level in the free atom (eV) | Barns per electron at 1.5 keV | Barns per electron at 6 keV | Radius set for the sphere (Å) | Share inside it |
| --- | --- | --- | --- | --- | --- |
| O 2s | -29.2 | 934 | 18.3 | 0.85 | 0.85 |
| O 2p | -14.2 | 63.5 | 0.31 | 0.85 | 0.778 |
| K 4s | -4.2 | 92.7 | 3.65 | 1.45 | 0.0918 |
| K 3s | -40.2 | 1890 | 75.2 | 1.45 | 0.992 |
| K 4p | -2.7 | 19.1 | 0.226 | 1.45 | 0.0236 |
| K 3p | -23.6 | 799 | 9.34 | 1.45 | 0.975 |
| K 3d | -1.8 | 2.96 | 0.00784 | 1.45 | 0.185 |
| Nb 5s | -5.5 | 205 | 13.2 | 1.45 | 0.221 |
| Nb 5p | -3.0 | 75.9 | 2.58 | 1.45 | 0.0541 |
| Nb 4p | -38.5 | 2550 | 87.4 | 1.45 | 0.991 |
| Nb 4d | -6.1 | 677 | 5.91 | 1.45 | 0.828 |
| Ru 5s | -6.0 | 243 | 16.1 | 1.45 | 0.307 |
| Ru 5p | -3.2 | 83.3 | 3.13 | 1.45 | 0.0803 |
| Ru 4d | -9.4 | 1290 | 13.1 | 1.45 | 0.93 |
| Ta 6s | -6.4 | 252 | 19.2 | 1.45 | 0.276 |
| Ta 6p | -3.3 | 106 | 7.02 | 1.45 | 0.0776 |
| Ta 5d | -8.0 | 1380 | 42.3 | 1.45 | 0.845 |

### K3TaNbRuO9, polymorph F1, ordering S67

In r²SCAN+U, on a 4×4×3 mesh, the highest filled level is at 4.9617 eV. The settings and the last cycles are below, and then, as a sample of VASP's projections, those of the highest filled band of spin up at the first k-point. The atoms are 36 O, 12 K, 4 Nb, 4 Ru, 4 Ta, in that order.

```
ENCUT = 500
ISMEAR = 0
SIGMA = 0.03
ISPIN = 2
LDAU = True
LDAUL = -1 -1 -1 2 -1
LDAUU = 0.0 0.0 0.0 1.8 0.0
METAGGA = R2SCAN
LORBIT = 1
RWIGS = 0.85 1.45 1.45 1.45 1.45

       N       E                     dE             d eps       ncg     rms          rms(c)
DAV:  18    -0.863250525708E+03    0.89149E-04   -0.31195E-04 38025   0.828E-02    0.113E-01
DAV:  19    -0.863250506505E+03    0.19203E-04   -0.82541E-05 23655   0.459E-02
   1 F= -.86325051E+03 E0= -.86325051E+03  d E =-.137005E-15  mag=     0.0000

band   246 # energy    4.96071384 # occ.  1.00000000
ion      s     py     pz     px    dxy    dyz    dz2    dxz  x2-y2  fy3x2   fxyz   fyz2    fz3   fxz2   fzx2    fx3    tot
    1  0.000  0.000  0.000  0.000  0.000  0.000  0.000  0.000  0.000  0.000  0.000  0.000  0.000  0.000  0.000  0.000  0.000
    2  0.000  0.003  0.001  0.000  0.000  0.000  0.000  0.000  0.000  0.000  0.000  0.000  0.000  0.000  0.000  0.000  0.003
    3  0.000  0.000  0.000  0.000  0.000  0.000  0.000  0.000  0.000  0.000  0.000  0.000  0.000  0.000  0.000  0.000  0.000
    4  0.000  0.001  0.005  0.027  0.000  0.000  0.000  0.000  0.000  0.000  0.000  0.000  0.000  0.000  0.000  0.000  0.033
    5  0.000  0.002  0.000  0.000  0.000  0.000  0.000  0.000  0.000  0.000  0.000  0.000  0.000  0.000  0.000  0.000  0.003
    6  0.000  0.000  0.000  0.000  0.000  0.000  0.000  0.000  0.000  0.000  0.000  0.000  0.000  0.000  0.000  0.000  0.000
    7  0.000  0.000  0.000  0.001  0.000  0.000  0.000  0.000  0.000  0.000  0.000  0.000  0.000  0.000  0.000  0.000  0.001
    8  0.000  0.004  0.002  0.001  0.000  0.000  0.000  0.000  0.000  0.000  0.000  0.000  0.000  0.000  0.000  0.000  0.007
    9  0.000  0.000  0.000  0.000  0.000  0.000  0.000  0.000  0.000  0.000  0.000  0.000  0.000  0.000  0.000  0.000  0.000
   10  0.000  0.000  0.002  0.004  0.000  0.000  0.000  0.000  0.000  0.000  0.000  0.000  0.000  0.000  0.000  0.000  0.005
   11  0.000  0.045  0.008  0.000  0.000  0.000  0.000  0.000  0.000  0.000  0.000  0.000  0.000  0.000  0.000  0.000  0.054
   12  0.000  0.000  0.000  0.000  0.000  0.000  0.000  0.000  0.000  0.000  0.000  0.000  0.000  0.000  0.000  0.000  0.000
   13  0.000  0.003  0.008  0.049  0.000  0.000  0.000  0.000  0.000  0.000  0.000  0.000  0.000  0.000  0.000  0.000  0.060
   14  0.000  0.000  0.000  0.000  0.000  0.000  0.000  0.000  0.000  0.000  0.000  0.000  0.000  0.000  0.000  0.000  0.000
   15  0.000  0.000  0.000  0.000  0.000  0.000  0.000  0.000  0.000  0.000  0.000  0.000  0.000  0.000  0.000  0.000  0.000
   16  0.000  0.000  0.001  0.003  0.000  0.000  0.000  0.000  0.000  0.000  0.000  0.000  0.000  0.000  0.000  0.000  0.004
   17  0.000  0.067  0.009  0.001  0.000  0.000  0.000  0.000  0.000  0.000  0.000  0.000  0.000  0.000  0.000  0.000  0.077
   18  0.000  0.000  0.000  0.000  0.000  0.000  0.000  0.000  0.000  0.000  0.000  0.000  0.000  0.000  0.000  0.000  0.000
   19  0.000  0.000  0.000  0.003  0.000  0.000  0.000  0.000  0.000  0.000  0.000  0.000  0.000  0.000  0.000  0.000  0.003
   20  0.000  0.002  0.001  0.000  0.000  0.000  0.000  0.000  0.000  0.000  0.000  0.000  0.000  0.000  0.000  0.000  0.003
   21  0.000  0.000  0.000  0.000  0.000  0.000  0.000  0.000  0.000  0.000  0.000  0.000  0.000  0.000  0.000  0.000  0.000
   22  0.000  0.003  0.008  0.048  0.000  0.000  0.000  0.000  0.000  0.000  0.000  0.000  0.000  0.000  0.000  0.000  0.058
   23  0.000  0.000  0.000  0.000  0.000  0.000  0.000  0.000  0.000  0.000  0.000  0.000  0.000  0.000  0.000  0.000  0.001
   24  0.000  0.000  0.000  0.000  0.000  0.000  0.000  0.000  0.000  0.000  0.000  0.000  0.000  0.000  0.000  0.000  0.000
   25  0.000  0.000  0.000  0.000  0.000  0.000  0.000  0.000  0.000  0.000  0.000  0.000  0.000  0.000  0.000  0.000  0.001
   26  0.000  0.001  0.001  0.000  0.000  0.000  0.000  0.000  0.000  0.000  0.000  0.000  0.000  0.000  0.000  0.000  0.002
   27  0.000  0.000  0.000  0.000  0.000  0.000  0.000  0.000  0.000  0.000  0.000  0.000  0.000  0.000  0.000  0.000  0.000
   28  0.000  0.000  0.000  0.001  0.000  0.000  0.000  0.000  0.000  0.000  0.000  0.000  0.000  0.000  0.000  0.000  0.001
   29  0.000  0.044  0.007  0.000  0.000  0.000  0.000  0.000  0.000  0.000  0.000  0.000  0.000  0.000  0.000  0.000  0.052
   30  0.000  0.000  0.000  0.000  0.000  0.000  0.000  0.000  0.000  0.000  0.000  0.000  0.000  0.000  0.000  0.000  0.000
   31  0.000  0.002  0.009  0.049  0.000  0.000  0.000  0.000  0.000  0.000  0.000  0.000  0.000  0.000  0.000  0.000  0.061
   32  0.000  0.002  0.000  0.000  0.000  0.000  0.000  0.000  0.000  0.000  0.000  0.000  0.000  0.000  0.000  0.000  0.002
   33  0.000  0.000  0.000  0.000  0.000  0.000  0.000  0.000  0.000  0.000  0.000  0.000  0.000  0.000  0.000  0.000  0.000
   34  0.000  0.000  0.001  0.002  0.000  0.000  0.000  0.000  0.000  0.000  0.000  0.000  0.000  0.000  0.000  0.000  0.003
   35  0.000  0.038  0.005  0.000  0.000  0.000  0.000  0.000  0.000  0.000  0.000  0.000  0.000  0.000  0.000  0.000  0.044
   36  0.000  0.000  0.000  0.000  0.000  0.000  0.000  0.000  0.000  0.000  0.000  0.000  0.000  0.000  0.000  0.000  0.000
   37  0.000  0.000  0.000  0.000  0.000  0.000  0.000  0.000  0.000  0.000  0.000  0.000  0.000  0.000  0.000  0.000  0.001
   38  0.000  0.000  0.000  0.000  0.000  0.000  0.000  0.000  0.000  0.000  0.000  0.000  0.000  0.000  0.000  0.000  0.001
   39  0.000  0.000  0.000  0.000  0.000  0.000  0.000  0.000  0.000  0.000  0.000  0.000  0.000  0.000  0.000  0.000  0.001
   40  0.000  0.000  0.000  0.000  0.000  0.000  0.000  0.000  0.000  0.000  0.000  0.000  0.000  0.000  0.000  0.000  0.000
   41  0.000  0.001  0.000  0.001  0.000  0.000  0.000  0.000  0.000  0.000  0.000  0.000  0.000  0.000  0.000  0.000  0.002
   42  0.000  0.000  0.000  0.000  0.000  0.000  0.000  0.000  0.000  0.000  0.000  0.000  0.000  0.000  0.000  0.000  0.001
   43  0.000  0.000  0.000  0.000  0.000  0.000  0.000  0.000  0.000  0.000  0.000  0.000  0.000  0.000  0.000  0.000  0.001
   44  0.000  0.000  0.000  0.000  0.000  0.000  0.000  0.000  0.000  0.000  0.000  0.000  0.000  0.000  0.000  0.000  0.001
   45  0.000  0.000  0.000  0.000  0.000  0.000  0.000  0.000  0.000  0.000  0.000  0.000  0.000  0.000  0.000  0.000  0.001
   46  0.000  0.000  0.000  0.000  0.000  0.000  0.000  0.000  0.000  0.000  0.000  0.000  0.000  0.000  0.000  0.000  0.000
   47  0.000  0.001  0.000  0.001  0.000  0.000  0.000  0.000  0.000  0.000  0.000  0.000  0.000  0.000  0.000  0.000  0.002
   48  0.000  0.000  0.000  0.000  0.000  0.000  0.000  0.000  0.000  0.000  0.000  0.000  0.000  0.000  0.000  0.000  0.001
   49  0.000  0.000  0.000  0.000  0.001  0.000  0.000  0.000  0.000  0.000  0.000  0.000  0.000  0.000  0.000  0.000  0.002
   50  0.000  0.000  0.000  0.000  0.000  0.000  0.000  0.000  0.000  0.000  0.000  0.000  0.000  0.000  0.000  0.001  0.002
   51  0.000  0.000  0.000  0.000  0.000  0.000  0.000  0.000  0.000  0.000  0.000  0.000  0.000  0.000  0.000  0.000  0.001
   52  0.000  0.000  0.000  0.000  0.000  0.000  0.000  0.000  0.000  0.000  0.000  0.000  0.000  0.000  0.000  0.000  0.001
   53  0.000  0.000  0.000  0.000  0.107  0.013  0.014  0.019  0.004  0.000  0.000  0.000  0.000  0.000  0.000  0.000  0.158
   54  0.000  0.000  0.000  0.000  0.000  0.000  0.000  0.000  0.000  0.000  0.000  0.000  0.000  0.000  0.001  0.001  0.002
   55  0.000  0.000  0.000  0.000  0.000  0.000  0.000  0.000  0.000  0.000  0.000  0.000  0.000  0.000  0.000  0.000  0.000
   56  0.000  0.000  0.000  0.000  0.102  0.013  0.014  0.017  0.005  0.000  0.000  0.000  0.000  0.000  0.000  0.000  0.150
   57  0.000  0.000  0.000  0.000  0.000  0.000  0.000  0.000  0.000  0.000  0.000  0.000  0.000  0.000  0.000  0.000  0.001
   58  0.000  0.000  0.000  0.000  0.000  0.000  0.000  0.000  0.000  0.000  0.000  0.000  0.000  0.000  0.000  0.000  0.000
   59  0.000  0.000  0.000  0.000  0.000  0.000  0.000  0.000  0.000  0.000  0.000  0.000  0.000  0.000  0.000  0.000  0.001
   60  0.000  0.000  0.000  0.000  0.000  0.000  0.000  0.000  0.000  0.000  0.000  0.000  0.000  0.000  0.000  0.000  0.001
tot    0.002  0.222  0.071  0.192  0.212  0.027  0.031  0.038  0.010  0.001  0.001  0.001  0.000  0.000  0.002  0.003  0.811
```

In LAK+U, on a 4×4×3 mesh, the highest filled level is at 5.0302 eV. The settings and the last cycles are below, and then, as a sample of VASP's projections, those of the highest filled band of spin up at the first k-point. The atoms are 36 O, 12 K, 4 Nb, 4 Ru, 4 Ta, in that order.

```
ENCUT = 500
ISMEAR = 0
SIGMA = 0.03
ISPIN = 2
LDAU = True
LDAUL = -1 -1 -1 2 -1
LDAUU = 0.0 0.0 0.0 1.8 0.0
METAGGA = LAK
LORBIT = 1
RWIGS = 0.85 1.45 1.45 1.45 1.45

       N       E                     dE             d eps       ncg     rms          rms(c)
DAV:  20     0.176747365131E+01    0.31991E-03   -0.38306E-03 36060   0.156E-01    0.316E-01
DAV:  21     0.176747651532E+01    0.28640E-05   -0.25733E-04 31425   0.645E-02
   1 F= 0.17674765E+01 E0= 0.17674765E+01  d E =-.153915E-31  mag=    -0.0000

band   246 # energy    5.03018874 # occ.  1.00000000
ion      s     py     pz     px    dxy    dyz    dz2    dxz  x2-y2  fy3x2   fxyz   fyz2    fz3   fxz2   fzx2    fx3    tot
    1  0.000  0.000  0.000  0.000  0.000  0.000  0.000  0.000  0.000  0.000  0.000  0.000  0.000  0.000  0.000  0.000  0.000
    2  0.000  0.004  0.001  0.000  0.000  0.000  0.000  0.000  0.000  0.000  0.000  0.000  0.000  0.000  0.000  0.000  0.005
    3  0.000  0.000  0.000  0.000  0.000  0.000  0.000  0.000  0.000  0.000  0.000  0.000  0.000  0.000  0.000  0.000  0.000
    4  0.000  0.000  0.004  0.022  0.000  0.000  0.000  0.000  0.000  0.000  0.000  0.000  0.000  0.000  0.000  0.000  0.026
    5  0.000  0.005  0.001  0.000  0.000  0.000  0.000  0.000  0.000  0.000  0.000  0.000  0.000  0.000  0.000  0.000  0.006
    6  0.000  0.000  0.000  0.000  0.000  0.000  0.000  0.000  0.000  0.000  0.000  0.000  0.000  0.000  0.000  0.000  0.000
    7  0.000  0.000  0.000  0.002  0.000  0.000  0.000  0.000  0.000  0.000  0.000  0.000  0.000  0.000  0.000  0.000  0.003
    8  0.000  0.008  0.004  0.001  0.000  0.000  0.000  0.000  0.000  0.000  0.000  0.000  0.000  0.000  0.000  0.000  0.013
    9  0.000  0.000  0.000  0.000  0.000  0.000  0.000  0.000  0.000  0.000  0.000  0.000  0.000  0.000  0.000  0.000  0.000
   10  0.000  0.000  0.003  0.007  0.000  0.000  0.000  0.000  0.000  0.000  0.000  0.000  0.000  0.000  0.000  0.000  0.010
   11  0.000  0.048  0.008  0.000  0.000  0.000  0.000  0.000  0.000  0.000  0.000  0.000  0.000  0.000  0.000  0.000  0.056
   12  0.000  0.000  0.000  0.000  0.000  0.000  0.000  0.000  0.000  0.000  0.000  0.000  0.000  0.000  0.000  0.000  0.000
   13  0.000  0.003  0.006  0.043  0.000  0.000  0.000  0.000  0.000  0.000  0.000  0.000  0.000  0.000  0.000  0.000  0.053
   14  0.000  0.000  0.000  0.000  0.000  0.000  0.000  0.000  0.000  0.000  0.000  0.000  0.000  0.000  0.000  0.000  0.000
   15  0.000  0.000  0.000  0.000  0.000  0.000  0.000  0.000  0.000  0.000  0.000  0.000  0.000  0.000  0.000  0.000  0.000
   16  0.000  0.000  0.001  0.005  0.000  0.000  0.000  0.000  0.000  0.000  0.000  0.000  0.000  0.000  0.000  0.000  0.006
   17  0.000  0.082  0.011  0.001  0.000  0.000  0.000  0.000  0.000  0.000  0.000  0.000  0.000  0.000  0.000  0.000  0.093
   18  0.000  0.000  0.000  0.000  0.000  0.000  0.000  0.000  0.000  0.000  0.000  0.000  0.000  0.000  0.000  0.000  0.000
   19  0.000  0.000  0.001  0.006  0.000  0.000  0.000  0.000  0.000  0.000  0.000  0.000  0.000  0.000  0.000  0.000  0.007
   20  0.000  0.002  0.000  0.000  0.000  0.000  0.000  0.000  0.000  0.000  0.000  0.000  0.000  0.000  0.000  0.000  0.002
   21  0.000  0.000  0.000  0.000  0.000  0.000  0.000  0.000  0.000  0.000  0.000  0.000  0.000  0.000  0.000  0.000  0.000
   22  0.000  0.003  0.010  0.059  0.000  0.000  0.000  0.000  0.000  0.000  0.000  0.000  0.000  0.000  0.000  0.000  0.073
   23  0.000  0.000  0.000  0.000  0.000  0.000  0.000  0.000  0.000  0.000  0.000  0.000  0.000  0.000  0.000  0.000  0.000
   24  0.000  0.000  0.000  0.000  0.000  0.000  0.000  0.000  0.000  0.000  0.000  0.000  0.000  0.000  0.000  0.000  0.000
   25  0.000  0.000  0.000  0.000  0.000  0.000  0.000  0.000  0.000  0.000  0.000  0.000  0.000  0.000  0.000  0.000  0.000
   26  0.000  0.000  0.000  0.000  0.000  0.000  0.000  0.000  0.000  0.000  0.000  0.000  0.000  0.000  0.000  0.000  0.001
   27  0.000  0.000  0.000  0.000  0.000  0.000  0.000  0.000  0.000  0.000  0.000  0.000  0.000  0.000  0.000  0.000  0.000
   28  0.000  0.000  0.000  0.000  0.000  0.000  0.000  0.000  0.000  0.000  0.000  0.000  0.000  0.000  0.000  0.000  0.000
   29  0.000  0.039  0.006  0.000  0.000  0.000  0.000  0.000  0.000  0.000  0.000  0.000  0.000  0.000  0.000  0.000  0.045
   30  0.000  0.000  0.000  0.000  0.000  0.000  0.000  0.000  0.000  0.000  0.000  0.000  0.000  0.000  0.000  0.000  0.000
   31  0.000  0.002  0.009  0.050  0.000  0.000  0.000  0.000  0.000  0.000  0.000  0.000  0.000  0.000  0.000  0.000  0.062
   32  0.000  0.003  0.001  0.000  0.000  0.000  0.000  0.000  0.000  0.000  0.000  0.000  0.000  0.000  0.000  0.000  0.004
   33  0.000  0.000  0.000  0.000  0.000  0.000  0.000  0.000  0.000  0.000  0.000  0.000  0.000  0.000  0.000  0.000  0.000
   34  0.000  0.000  0.001  0.002  0.000  0.000  0.000  0.000  0.000  0.000  0.000  0.000  0.000  0.000  0.000  0.000  0.002
   35  0.000  0.031  0.004  0.000  0.000  0.000  0.000  0.000  0.000  0.000  0.000  0.000  0.000  0.000  0.000  0.000  0.035
   36  0.000  0.000  0.000  0.000  0.000  0.000  0.000  0.000  0.000  0.000  0.000  0.000  0.000  0.000  0.000  0.000  0.000
   37  0.000  0.000  0.000  0.000  0.000  0.000  0.000  0.000  0.000  0.000  0.000  0.000  0.000  0.000  0.000  0.000  0.001
   38  0.000  0.000  0.000  0.000  0.000  0.000  0.000  0.000  0.000  0.000  0.000  0.000  0.000  0.000  0.000  0.000  0.001
   39  0.000  0.000  0.000  0.000  0.000  0.000  0.000  0.000  0.000  0.000  0.000  0.000  0.000  0.000  0.000  0.000  0.001
   40  0.000  0.000  0.000  0.000  0.000  0.000  0.000  0.000  0.000  0.000  0.000  0.000  0.000  0.000  0.000  0.000  0.000
   41  0.000  0.001  0.000  0.001  0.000  0.000  0.000  0.000  0.000  0.000  0.000  0.000  0.000  0.000  0.000  0.000  0.002
   42  0.000  0.000  0.000  0.000  0.000  0.000  0.000  0.000  0.000  0.000  0.000  0.000  0.000  0.000  0.000  0.000  0.001
   43  0.000  0.000  0.000  0.000  0.000  0.000  0.000  0.000  0.000  0.000  0.000  0.000  0.000  0.000  0.000  0.000  0.001
   44  0.000  0.000  0.000  0.000  0.000  0.000  0.000  0.000  0.000  0.000  0.000  0.000  0.000  0.000  0.000  0.000  0.001
   45  0.000  0.000  0.000  0.000  0.000  0.000  0.000  0.000  0.000  0.000  0.000  0.000  0.000  0.000  0.000  0.000  0.001
   46  0.000  0.000  0.000  0.000  0.000  0.000  0.000  0.000  0.000  0.000  0.000  0.000  0.000  0.000  0.000  0.000  0.000
   47  0.000  0.001  0.000  0.001  0.000  0.000  0.000  0.000  0.000  0.000  0.000  0.000  0.000  0.000  0.000  0.000  0.002
   48  0.000  0.000  0.000  0.000  0.000  0.000  0.000  0.000  0.000  0.000  0.000  0.000  0.000  0.000  0.000  0.000  0.001
   49  0.000  0.000  0.000  0.000  0.001  0.000  0.000  0.000  0.000  0.000  0.000  0.000  0.000  0.000  0.000  0.000  0.002
   50  0.000  0.000  0.000  0.000  0.000  0.000  0.000  0.000  0.000  0.000  0.000  0.000  0.000  0.000  0.000  0.001  0.001
   51  0.000  0.000  0.000  0.000  0.000  0.000  0.000  0.000  0.000  0.000  0.000  0.000  0.000  0.000  0.000  0.000  0.001
   52  0.000  0.000  0.000  0.000  0.000  0.000  0.000  0.000  0.000  0.000  0.000  0.000  0.000  0.000  0.000  0.000  0.001
   53  0.000  0.000  0.000  0.000  0.096  0.011  0.013  0.017  0.004  0.000  0.000  0.000  0.000  0.000  0.000  0.000  0.142
   54  0.000  0.000  0.000  0.000  0.000  0.000  0.000  0.000  0.000  0.000  0.000  0.000  0.000  0.000  0.001  0.001  0.002
   55  0.000  0.000  0.000  0.000  0.000  0.000  0.000  0.000  0.000  0.000  0.000  0.000  0.000  0.000  0.000  0.000  0.000
   56  0.000  0.000  0.000  0.000  0.089  0.011  0.012  0.015  0.004  0.000  0.000  0.000  0.000  0.000  0.000  0.000  0.131
   57  0.000  0.000  0.000  0.000  0.000  0.000  0.000  0.000  0.000  0.000  0.000  0.000  0.000  0.000  0.000  0.000  0.001
   58  0.000  0.000  0.000  0.000  0.000  0.000  0.000  0.000  0.000  0.000  0.000  0.000  0.000  0.000  0.000  0.000  0.000
   59  0.000  0.000  0.000  0.000  0.000  0.000  0.000  0.000  0.000  0.000  0.000  0.000  0.000  0.000  0.000  0.000  0.001
   60  0.000  0.000  0.000  0.000  0.000  0.000  0.000  0.000  0.000  0.000  0.000  0.000  0.000  0.000  0.000  0.000  0.001
tot    0.001  0.235  0.073  0.203  0.188  0.024  0.027  0.033  0.009  0.001  0.001  0.000  0.000  0.000  0.001  0.003  0.800
```

The filled states of r²SCAN+U, per eV and atom, summed from VASP's projections with a Gaussian of standard deviation 0.15 eV, and the two spectra in barns per eV and atom, are below. Rows with next to no filled states are left out.

| Binding energy (eV) | O s | O p | K s | K p | K d | Nb s | Nb p | Nb d | Nb f | Ru s | Ru p | Ru d | Ru f | Ta s | Ta p | Ta d | Ta f | At 1.5 keV | At 6 keV |
| --- | --- | --- | --- | --- | --- | --- | --- | --- | --- | --- | --- | --- | --- | --- | --- | --- | --- | --- | --- |
| -0.2 | 0.000 | 0.006 | 0.000 | 0.000 | 0.000 | 0.000 | 0.000 | 0.000 | 0.000 | 0.000 | 0.000 | 0.003 | 0.000 | 0.000 | 0.000 | 0.000 | 0.000 | 21.2 | 0.209 |
| 0.0 | 0.000 | 0.063 | 0.000 | 0.000 | 0.001 | 0.000 | 0.000 | 0.001 | 0.000 | 0.000 | 0.000 | 0.025 | 0.000 | 0.000 | 0.000 | 0.000 | 0.000 | 62.1 | 0.613 |
| 0.2 | 0.000 | 0.271 | 0.000 | 0.001 | 0.002 | 0.000 | 0.000 | 0.002 | 0.001 | 0.000 | 0.000 | 0.078 | 0.001 | 0.000 | 0.000 | 0.002 | 0.001 | 115 | 1.14 |
| 0.4 | 0.000 | 0.438 | 0.000 | 0.002 | 0.003 | 0.000 | 0.000 | 0.004 | 0.003 | 0.000 | 0.000 | 0.096 | 0.002 | 0.000 | 0.000 | 0.003 | 0.002 | 142 | 1.41 |
| 0.6 | 0.001 | 0.418 | 0.000 | 0.002 | 0.003 | 0.000 | 0.000 | 0.004 | 0.003 | 0.000 | 0.000 | 0.058 | 0.003 | 0.000 | 0.000 | 0.003 | 0.002 | 125 | 1.26 |
| 0.8 | 0.001 | 0.397 | 0.000 | 0.002 | 0.003 | 0.000 | 0.001 | 0.003 | 0.003 | 0.000 | 0.000 | 0.025 | 0.003 | 0.000 | 0.001 | 0.002 | 0.003 | 95.7 | 0.995 |
| 1.0 | 0.001 | 0.482 | 0.000 | 0.003 | 0.004 | 0.000 | 0.001 | 0.003 | 0.005 | 0.000 | 0.001 | 0.012 | 0.006 | 0.000 | 0.001 | 0.002 | 0.006 | 86.9 | 0.986 |
| 1.2 | 0.003 | 0.648 | 0.000 | 0.006 | 0.006 | 0.000 | 0.002 | 0.006 | 0.010 | 0.000 | 0.002 | 0.012 | 0.011 | 0.000 | 0.002 | 0.005 | 0.010 | 100 | 1.27 |
| 1.4 | 0.004 | 0.740 | 0.001 | 0.010 | 0.007 | 0.000 | 0.003 | 0.009 | 0.012 | 0.000 | 0.003 | 0.017 | 0.014 | 0.000 | 0.003 | 0.008 | 0.013 | 117 | 1.65 |
| 1.6 | 0.004 | 0.632 | 0.001 | 0.011 | 0.006 | 0.001 | 0.004 | 0.010 | 0.011 | 0.000 | 0.003 | 0.018 | 0.013 | 0.000 | 0.004 | 0.009 | 0.011 | 122 | 1.92 |
| 1.8 | 0.003 | 0.455 | 0.002 | 0.008 | 0.004 | 0.001 | 0.005 | 0.010 | 0.008 | 0.001 | 0.004 | 0.016 | 0.010 | 0.000 | 0.005 | 0.009 | 0.008 | 113 | 2.07 |
| 2.0 | 0.002 | 0.311 | 0.002 | 0.004 | 0.002 | 0.001 | 0.006 | 0.010 | 0.006 | 0.001 | 0.006 | 0.013 | 0.007 | 0.001 | 0.006 | 0.008 | 0.006 | 101 | 2.16 |
| 2.2 | 0.001 | 0.218 | 0.001 | 0.002 | 0.001 | 0.001 | 0.006 | 0.011 | 0.005 | 0.001 | 0.006 | 0.011 | 0.004 | 0.001 | 0.007 | 0.008 | 0.005 | 95.8 | 2.29 |
| 2.4 | 0.001 | 0.205 | 0.001 | 0.002 | 0.002 | 0.002 | 0.006 | 0.014 | 0.004 | 0.001 | 0.006 | 0.012 | 0.004 | 0.001 | 0.007 | 0.011 | 0.004 | 104 | 2.61 |
| 2.6 | 0.001 | 0.236 | 0.000 | 0.003 | 0.003 | 0.002 | 0.008 | 0.019 | 0.004 | 0.002 | 0.007 | 0.014 | 0.004 | 0.001 | 0.008 | 0.016 | 0.004 | 129 | 3.27 |
| 2.8 | 0.001 | 0.313 | 0.000 | 0.005 | 0.004 | 0.002 | 0.012 | 0.027 | 0.004 | 0.002 | 0.011 | 0.017 | 0.003 | 0.001 | 0.013 | 0.021 | 0.003 | 170 | 4.3 |
| 3.0 | 0.002 | 0.409 | 0.001 | 0.010 | 0.005 | 0.002 | 0.015 | 0.040 | 0.004 | 0.002 | 0.015 | 0.024 | 0.003 | 0.002 | 0.017 | 0.033 | 0.003 | 217 | 5.34 |
| 3.2 | 0.002 | 0.438 | 0.001 | 0.013 | 0.005 | 0.002 | 0.014 | 0.048 | 0.004 | 0.003 | 0.015 | 0.034 | 0.003 | 0.002 | 0.014 | 0.043 | 0.003 | 249 | 5.87 |
| 3.4 | 0.002 | 0.392 | 0.001 | 0.013 | 0.005 | 0.003 | 0.011 | 0.045 | 0.003 | 0.003 | 0.012 | 0.045 | 0.003 | 0.002 | 0.011 | 0.042 | 0.003 | 257 | 5.78 |
| 3.6 | 0.002 | 0.336 | 0.002 | 0.013 | 0.003 | 0.003 | 0.008 | 0.041 | 0.003 | 0.002 | 0.011 | 0.050 | 0.003 | 0.002 | 0.008 | 0.037 | 0.002 | 250 | 5.44 |
| 3.8 | 0.002 | 0.313 | 0.002 | 0.013 | 0.003 | 0.004 | 0.006 | 0.039 | 0.002 | 0.003 | 0.014 | 0.050 | 0.003 | 0.003 | 0.007 | 0.035 | 0.002 | 243 | 5.2 |
| 4.0 | 0.002 | 0.299 | 0.002 | 0.013 | 0.002 | 0.005 | 0.005 | 0.038 | 0.002 | 0.003 | 0.013 | 0.054 | 0.003 | 0.003 | 0.006 | 0.035 | 0.002 | 234 | 5.02 |
| 4.2 | 0.002 | 0.270 | 0.003 | 0.010 | 0.002 | 0.004 | 0.004 | 0.035 | 0.001 | 0.004 | 0.010 | 0.054 | 0.002 | 0.004 | 0.005 | 0.034 | 0.001 | 215 | 4.67 |
| 4.4 | 0.002 | 0.210 | 0.002 | 0.005 | 0.001 | 0.004 | 0.004 | 0.028 | 0.001 | 0.004 | 0.008 | 0.041 | 0.002 | 0.004 | 0.004 | 0.028 | 0.001 | 184 | 4.19 |
| 4.6 | 0.002 | 0.169 | 0.001 | 0.002 | 0.001 | 0.006 | 0.004 | 0.025 | 0.001 | 0.005 | 0.009 | 0.022 | 0.002 | 0.005 | 0.004 | 0.025 | 0.001 | 154 | 3.8 |
| 4.8 | 0.002 | 0.151 | 0.000 | 0.001 | 0.000 | 0.006 | 0.003 | 0.026 | 0.001 | 0.005 | 0.009 | 0.015 | 0.002 | 0.006 | 0.003 | 0.023 | 0.001 | 140 | 3.6 |
| 5.0 | 0.002 | 0.131 | 0.000 | 0.001 | 0.000 | 0.004 | 0.002 | 0.024 | 0.001 | 0.005 | 0.007 | 0.016 | 0.002 | 0.007 | 0.003 | 0.024 | 0.001 | 161 | 3.74 |
| 5.2 | 0.001 | 0.133 | 0.000 | 0.003 | 0.000 | 0.003 | 0.002 | 0.019 | 0.001 | 0.008 | 0.004 | 0.071 | 0.001 | 0.006 | 0.002 | 0.023 | 0.001 | 240 | 4.54 |
| 5.4 | 0.001 | 0.209 | 0.001 | 0.009 | 0.001 | 0.004 | 0.002 | 0.024 | 0.001 | 0.014 | 0.003 | 0.215 | 0.001 | 0.007 | 0.002 | 0.028 | 0.001 | 337 | 5.66 |
| 5.6 | 0.001 | 0.231 | 0.002 | 0.007 | 0.001 | 0.004 | 0.002 | 0.031 | 0.001 | 0.015 | 0.002 | 0.215 | 0.001 | 0.007 | 0.002 | 0.032 | 0.000 | 354 | 5.86 |
| 5.8 | 0.001 | 0.172 | 0.001 | 0.002 | 0.000 | 0.004 | 0.002 | 0.030 | 0.001 | 0.011 | 0.002 | 0.102 | 0.000 | 0.007 | 0.002 | 0.025 | 0.000 | 285 | 4.91 |
| 6.0 | 0.001 | 0.136 | 0.000 | 0.001 | 0.000 | 0.003 | 0.001 | 0.025 | 0.000 | 0.007 | 0.001 | 0.072 | 0.000 | 0.005 | 0.001 | 0.019 | 0.000 | 223 | 3.88 |
| 6.2 | 0.001 | 0.138 | 0.000 | 0.001 | 0.000 | 0.003 | 0.001 | 0.024 | 0.000 | 0.004 | 0.000 | 0.094 | 0.000 | 0.005 | 0.001 | 0.017 | 0.000 | 199 | 3.28 |
| 6.4 | 0.001 | 0.135 | 0.000 | 0.000 | 0.000 | 0.002 | 0.001 | 0.022 | 0.000 | 0.002 | 0.000 | 0.109 | 0.000 | 0.005 | 0.001 | 0.014 | 0.000 | 169 | 2.6 |
| 6.6 | 0.001 | 0.055 | 0.000 | 0.000 | 0.000 | 0.001 | 0.000 | 0.008 | 0.000 | 0.001 | 0.000 | 0.048 | 0.000 | 0.002 | 0.000 | 0.005 | 0.000 | 103 | 1.53 |
| 6.8 | 0.000 | 0.006 | 0.000 | 0.000 | 0.000 | 0.000 | 0.000 | 0.001 | 0.000 | 0.000 | 0.000 | 0.005 | 0.000 | 0.000 | 0.000 | 0.001 | 0.000 | 39.8 | 0.571 |
| 10.6 | 0.000 | 0.000 | 0.000 | 0.001 | 0.000 | 0.000 | 0.000 | 0.000 | 0.000 | 0.000 | 0.000 | 0.000 | 0.000 | 0.000 | 0.000 | 0.000 | 0.000 | 50 | 0.59 |
| 10.8 | 0.000 | 0.000 | 0.000 | 0.040 | 0.000 | 0.000 | 0.000 | 0.000 | 0.000 | 0.000 | 0.000 | 0.000 | 0.000 | 0.000 | 0.000 | 0.000 | 0.000 | 260 | 3.07 |
| 11.0 | 0.006 | 0.002 | 0.000 | 0.637 | 0.000 | 0.000 | 0.000 | 0.000 | 0.000 | 0.000 | 0.000 | 0.000 | 0.000 | 0.000 | 0.000 | 0.000 | 0.000 | 764 | 9.02 |
| 11.2 | 0.020 | 0.010 | 0.000 | 2.253 | 0.000 | 0.000 | 0.000 | 0.001 | 0.000 | 0.000 | 0.000 | 0.002 | 0.000 | 0.000 | 0.000 | 0.001 | 0.000 | 1270 | 15 |
| 11.4 | 0.015 | 0.013 | 0.000 | 1.967 | 0.000 | 0.000 | 0.000 | 0.001 | 0.000 | 0.000 | 0.000 | 0.002 | 0.000 | 0.000 | 0.000 | 0.001 | 0.000 | 1220 | 14.4 |
| 11.6 | 0.003 | 0.005 | 0.000 | 0.497 | 0.000 | 0.000 | 0.000 | 0.001 | 0.000 | 0.000 | 0.000 | 0.001 | 0.000 | 0.000 | 0.000 | 0.001 | 0.000 | 676 | 7.97 |
| 11.8 | 0.000 | 0.001 | 0.000 | 0.041 | 0.000 | 0.000 | 0.000 | 0.000 | 0.000 | 0.000 | 0.000 | 0.000 | 0.000 | 0.000 | 0.000 | 0.000 | 0.000 | 220 | 2.59 |
| 12.0 | 0.000 | 0.000 | 0.000 | 0.001 | 0.000 | 0.000 | 0.000 | 0.000 | 0.000 | 0.000 | 0.000 | 0.000 | 0.000 | 0.000 | 0.000 | 0.000 | 0.000 | 42.2 | 0.498 |
| 16.8 | 0.003 | 0.000 | 0.000 | 0.000 | 0.000 | 0.000 | 0.000 | 0.000 | 0.000 | 0.000 | 0.000 | 0.000 | 0.000 | 0.000 | 0.000 | 0.000 | 0.000 | 65 | 1.43 |
| 17.0 | 0.085 | 0.000 | 0.000 | 0.001 | 0.000 | 0.000 | 0.003 | 0.000 | 0.001 | 0.000 | 0.001 | 0.001 | 0.001 | 0.000 | 0.003 | 0.000 | 0.001 | 229 | 5.04 |
| 17.2 | 0.454 | 0.000 | 0.000 | 0.003 | 0.000 | 0.001 | 0.017 | 0.003 | 0.005 | 0.000 | 0.007 | 0.004 | 0.003 | 0.000 | 0.015 | 0.002 | 0.005 | 479 | 10.5 |
| 17.4 | 0.639 | 0.001 | 0.001 | 0.005 | 0.000 | 0.001 | 0.022 | 0.005 | 0.006 | 0.001 | 0.009 | 0.007 | 0.004 | 0.001 | 0.019 | 0.005 | 0.006 | 655 | 14.2 |
| 17.6 | 0.504 | 0.001 | 0.000 | 0.003 | 0.000 | 0.001 | 0.011 | 0.008 | 0.003 | 0.001 | 0.011 | 0.008 | 0.004 | 0.001 | 0.010 | 0.009 | 0.003 | 708 | 15.1 |
| 17.8 | 0.604 | 0.001 | 0.000 | 0.003 | 0.000 | 0.002 | 0.006 | 0.015 | 0.002 | 0.001 | 0.014 | 0.017 | 0.006 | 0.001 | 0.006 | 0.016 | 0.002 | 735 | 15.3 |
| 18.0 | 0.633 | 0.000 | 0.000 | 0.002 | 0.000 | 0.004 | 0.004 | 0.019 | 0.001 | 0.002 | 0.010 | 0.024 | 0.004 | 0.002 | 0.004 | 0.020 | 0.001 | 727 | 15 |
| 18.2 | 0.501 | 0.000 | 0.000 | 0.003 | 0.000 | 0.006 | 0.002 | 0.014 | 0.001 | 0.004 | 0.005 | 0.020 | 0.002 | 0.005 | 0.002 | 0.014 | 0.001 | 639 | 13.4 |
| 18.4 | 0.404 | 0.000 | 0.001 | 0.004 | 0.000 | 0.007 | 0.002 | 0.008 | 0.000 | 0.009 | 0.003 | 0.012 | 0.001 | 0.008 | 0.001 | 0.007 | 0.000 | 508 | 10.9 |
| 18.6 | 0.307 | 0.000 | 0.001 | 0.004 | 0.000 | 0.004 | 0.001 | 0.005 | 0.000 | 0.012 | 0.001 | 0.005 | 0.000 | 0.009 | 0.001 | 0.004 | 0.000 | 358 | 7.9 |
| 18.8 | 0.137 | 0.000 | 0.001 | 0.002 | 0.000 | 0.002 | 0.000 | 0.002 | 0.000 | 0.007 | 0.000 | 0.001 | 0.000 | 0.004 | 0.000 | 0.001 | 0.000 | 199 | 4.49 |
| 19.0 | 0.020 | 0.000 | 0.000 | 0.000 | 0.000 | 0.000 | 0.000 | 0.000 | 0.000 | 0.001 | 0.000 | 0.000 | 0.000 | 0.001 | 0.000 | 0.000 | 0.000 | 76.7 | 1.75 |
| 19.2 | 0.001 | 0.000 | 0.000 | 0.000 | 0.000 | 0.000 | 0.000 | 0.000 | 0.000 | 0.000 | 0.000 | 0.000 | 0.000 | 0.000 | 0.000 | 0.000 | 0.000 | 18.7 | 0.429 |
| 28.0 | 0.000 | 0.000 | 0.007 | 0.000 | 0.000 | 0.000 | 0.000 | 0.000 | 0.000 | 0.000 | 0.000 | 0.000 | 0.000 | 0.000 | 0.000 | 0.000 | 0.000 | 201 | 7.98 |
| 28.2 | 0.000 | 0.000 | 0.193 | 0.000 | 0.000 | 0.000 | 0.000 | 0.000 | 0.000 | 0.000 | 0.000 | 0.000 | 0.000 | 0.000 | 0.000 | 0.000 | 0.000 | 631 | 25.1 |
| 28.4 | 0.000 | 0.000 | 0.881 | 0.000 | 0.000 | 0.000 | 0.000 | 0.000 | 0.000 | 0.000 | 0.000 | 0.000 | 0.000 | 0.000 | 0.000 | 0.000 | 0.000 | 1080 | 42.8 |
| 28.6 | 0.000 | 0.000 | 0.704 | 0.000 | 0.000 | 0.000 | 0.000 | 0.000 | 0.000 | 0.000 | 0.000 | 0.000 | 0.000 | 0.000 | 0.000 | 0.000 | 0.000 | 994 | 39.5 |
| 28.8 | 0.000 | 0.000 | 0.099 | 0.000 | 0.000 | 0.000 | 0.000 | 0.000 | 0.000 | 0.000 | 0.000 | 0.000 | 0.000 | 0.000 | 0.000 | 0.000 | 0.000 | 499 | 19.8 |
| 29.0 | 0.000 | 0.000 | 0.002 | 0.000 | 0.000 | 0.000 | 0.000 | 0.000 | 0.000 | 0.000 | 0.000 | 0.000 | 0.000 | 0.000 | 0.000 | 0.000 | 0.000 | 136 | 5.4 |
| 31.8 | 0.000 | 0.000 | 0.000 | 0.000 | 0.000 | 0.000 | 0.011 | 0.000 | 0.000 | 0.000 | 0.000 | 0.000 | 0.000 | 0.000 | 0.000 | 0.000 | 0.000 | 303 | 10.3 |
| 32.0 | 0.003 | 0.002 | 0.000 | 0.000 | 0.000 | 0.000 | 0.232 | 0.000 | 0.000 | 0.000 | 0.000 | 0.000 | 0.000 | 0.000 | 0.000 | 0.000 | 0.000 | 900 | 30.8 |
| 32.2 | 0.012 | 0.006 | 0.000 | 0.000 | 0.000 | 0.000 | 0.899 | 0.000 | 0.000 | 0.000 | 0.000 | 0.000 | 0.000 | 0.000 | 0.000 | 0.000 | 0.000 | 1460 | 50.1 |
| 32.4 | 0.009 | 0.004 | 0.000 | 0.000 | 0.000 | 0.000 | 0.646 | 0.000 | 0.000 | 0.000 | 0.000 | 0.000 | 0.000 | 0.000 | 0.000 | 0.000 | 0.000 | 1300 | 44.5 |
| 32.6 | 0.001 | 0.001 | 0.000 | 0.000 | 0.000 | 0.000 | 0.086 | 0.000 | 0.000 | 0.000 | 0.000 | 0.000 | 0.000 | 0.000 | 0.000 | 0.000 | 0.000 | 631 | 21.6 |
| 32.8 | 0.000 | 0.000 | 0.000 | 0.000 | 0.000 | 0.000 | 0.002 | 0.000 | 0.000 | 0.000 | 0.000 | 0.000 | 0.000 | 0.000 | 0.000 | 0.000 | 0.000 | 167 | 5.72 |

The peaks at 1.5 keV are below. A peak's place in LAK is the energy that has the same share of the electrons above it.

| Phase | Binding energy (eV) | In LAK (eV) | Height (b/eV per atom) | Made of |
| --- | --- | --- | --- | --- |
| S67 | 0.4 ± 0.1 | 0.3 | 142 | Ru d 72%, O p 21% |
| S67 | 1.6 ± 0.1 | 1.5 | 122 | O p 40%, Ru d 19%, Ta d 12% |
| S67 | 3.4 ± 0.1 | 3.3 | 257 | Ta d 26%, Ru d 23%, Nb d 14%, O p 12% |
| S67 | 5.5 ± <0.1 | 5.5 | 359 | Ru d 67%, Ta d 13% |
| S67 | 11.3 ± 0.2 | 11.5 | 1340 | K p 99% |
| S67 | 17.9 ± 0.4 | 18.3 | 740 | O s 87% |
| S67 | 28.5 ± 0.5 | 29.0 | 1120 | K s 100% |
| S67 | 32.3 ± 0.3 | 32.6 | 1490 | Nb p 99% |

### K3TaNbRuO9, polymorph F1, ordering F1-11

In r²SCAN+U, on a 4×4×4 mesh, the highest filled level is at 5.0021 eV. The settings and the last cycles are below, and then, as a sample of VASP's projections, those of the highest filled band of spin up at the first k-point. The atoms are 27 O, 9 K, 3 Nb, 3 Ru, 3 Ta, in that order.

```
ENCUT = 500
ISMEAR = 0
SIGMA = 0.03
ISPIN = 2
LDAU = True
LDAUL = -1 -1 -1 2 -1
LDAUU = 0.0 0.0 0.0 1.8 0.0
METAGGA = R2SCAN
LORBIT = 1
RWIGS = 0.85 1.45 1.45 1.45 1.45

       N       E                     dE             d eps       ncg     rms          rms(c)
DAV:  19    -0.646979869168E+03    0.55051E-04   -0.27638E-04 38656   0.658E-02    0.862E-02
DAV:  20    -0.646979847994E+03    0.21173E-04   -0.23667E-05 22152   0.333E-02
   1 F= -.64697985E+03 E0= -.64697985E+03  d E =-.711215E-12  mag=     9.0000

band   189 # energy    4.97762599 # occ.  1.00000000
ion      s     py     pz     px    dxy    dyz    dz2    dxz  x2-y2  fy3x2   fxyz   fyz2    fz3   fxz2   fzx2    fx3    tot
    1  0.000  0.003  0.035  0.010  0.000  0.000  0.000  0.000  0.000  0.000  0.000  0.000  0.000  0.000  0.000  0.000  0.048
    2  0.000  0.072  0.005  0.000  0.000  0.000  0.000  0.000  0.000  0.000  0.000  0.000  0.000  0.000  0.000  0.000  0.077
    3  0.000  0.000  0.000  0.000  0.000  0.000  0.000  0.000  0.000  0.000  0.000  0.000  0.000  0.000  0.000  0.000  0.000
    4  0.000  0.000  0.000  0.001  0.000  0.000  0.000  0.000  0.000  0.000  0.000  0.000  0.000  0.000  0.000  0.000  0.001
    5  0.000  0.003  0.000  0.000  0.000  0.000  0.000  0.000  0.000  0.000  0.000  0.000  0.000  0.000  0.000  0.000  0.003
    6  0.000  0.000  0.000  0.000  0.000  0.000  0.000  0.000  0.000  0.000  0.000  0.000  0.000  0.000  0.000  0.000  0.000
    7  0.000  0.001  0.040  0.015  0.000  0.000  0.000  0.000  0.000  0.000  0.000  0.000  0.000  0.000  0.000  0.000  0.056
    8  0.000  0.086  0.005  0.001  0.000  0.000  0.000  0.000  0.000  0.000  0.000  0.000  0.000  0.000  0.000  0.000  0.092
    9  0.000  0.001  0.000  0.000  0.000  0.000  0.000  0.000  0.000  0.000  0.000  0.000  0.000  0.000  0.000  0.000  0.001
   10  0.000  0.000  0.000  0.000  0.000  0.000  0.000  0.000  0.000  0.000  0.000  0.000  0.000  0.000  0.000  0.000  0.000
   11  0.000  0.000  0.000  0.003  0.000  0.000  0.000  0.000  0.000  0.000  0.000  0.000  0.000  0.000  0.000  0.000  0.004
   12  0.000  0.000  0.000  0.000  0.000  0.000  0.000  0.000  0.000  0.000  0.000  0.000  0.000  0.000  0.000  0.000  0.001
   13  0.000  0.000  0.013  0.004  0.000  0.000  0.000  0.000  0.000  0.000  0.000  0.000  0.000  0.000  0.000  0.000  0.018
   14  0.000  0.038  0.007  0.001  0.000  0.000  0.000  0.000  0.000  0.000  0.000  0.000  0.000  0.000  0.000  0.000  0.046
   15  0.000  0.000  0.003  0.001  0.000  0.000  0.000  0.000  0.000  0.000  0.000  0.000  0.000  0.000  0.000  0.000  0.004
   16  0.000  0.001  0.012  0.006  0.000  0.000  0.000  0.000  0.000  0.000  0.000  0.000  0.000  0.000  0.000  0.000  0.019
   17  0.000  0.005  0.000  0.000  0.000  0.000  0.000  0.000  0.000  0.000  0.000  0.000  0.000  0.000  0.000  0.000  0.005
   18  0.000  0.000  0.006  0.001  0.000  0.000  0.000  0.000  0.000  0.000  0.000  0.000  0.000  0.000  0.000  0.000  0.007
   19  0.000  0.001  0.003  0.003  0.000  0.000  0.000  0.000  0.000  0.000  0.000  0.000  0.000  0.000  0.000  0.000  0.007
   20  0.000  0.017  0.001  0.000  0.000  0.000  0.000  0.000  0.000  0.000  0.000  0.000  0.000  0.000  0.000  0.000  0.018
   21  0.000  0.000  0.002  0.001  0.000  0.000  0.000  0.000  0.000  0.000  0.000  0.000  0.000  0.000  0.000  0.000  0.004
   22  0.000  0.001  0.021  0.007  0.000  0.000  0.000  0.000  0.000  0.000  0.000  0.000  0.000  0.000  0.000  0.000  0.030
   23  0.000  0.016  0.001  0.000  0.000  0.000  0.000  0.000  0.000  0.000  0.000  0.000  0.000  0.000  0.000  0.000  0.018
   24  0.000  0.000  0.001  0.000  0.000  0.000  0.000  0.000  0.000  0.000  0.000  0.000  0.000  0.000  0.000  0.000  0.001
   25  0.000  0.000  0.002  0.000  0.000  0.000  0.000  0.000  0.000  0.000  0.000  0.000  0.000  0.000  0.000  0.000  0.002
   26  0.000  0.000  0.000  0.000  0.000  0.000  0.000  0.000  0.000  0.000  0.000  0.000  0.000  0.000  0.000  0.000  0.000
   27  0.000  0.000  0.000  0.000  0.000  0.000  0.000  0.000  0.000  0.000  0.000  0.000  0.000  0.000  0.000  0.000  0.000
   28  0.000  0.000  0.000  0.000  0.000  0.000  0.000  0.000  0.000  0.000  0.000  0.000  0.000  0.000  0.000  0.000  0.001
   29  0.000  0.000  0.000  0.000  0.000  0.000  0.000  0.000  0.000  0.000  0.000  0.000  0.000  0.000  0.000  0.000  0.002
   30  0.000  0.000  0.000  0.001  0.000  0.000  0.000  0.000  0.000  0.000  0.000  0.000  0.000  0.000  0.000  0.000  0.002
   31  0.000  0.000  0.000  0.000  0.000  0.000  0.000  0.000  0.000  0.000  0.000  0.000  0.000  0.000  0.000  0.000  0.002
   32  0.000  0.000  0.000  0.000  0.000  0.000  0.000  0.000  0.000  0.000  0.000  0.000  0.000  0.000  0.000  0.000  0.001
   33  0.000  0.000  0.000  0.000  0.000  0.000  0.000  0.000  0.000  0.000  0.000  0.000  0.000  0.000  0.000  0.000  0.001
   34  0.000  0.000  0.000  0.000  0.000  0.000  0.000  0.000  0.000  0.000  0.000  0.000  0.000  0.000  0.000  0.000  0.001
   35  0.000  0.000  0.000  0.001  0.000  0.000  0.000  0.000  0.000  0.000  0.000  0.000  0.000  0.000  0.000  0.000  0.002
   36  0.000  0.000  0.000  0.001  0.000  0.000  0.000  0.000  0.000  0.000  0.000  0.000  0.000  0.000  0.000  0.000  0.002
   37  0.000  0.000  0.000  0.000  0.000  0.000  0.000  0.000  0.000  0.000  0.000  0.000  0.000  0.000  0.000  0.000  0.001
   38  0.000  0.000  0.000  0.000  0.001  0.001  0.000  0.000  0.000  0.000  0.000  0.000  0.000  0.000  0.000  0.000  0.003
   39  0.000  0.000  0.000  0.000  0.000  0.000  0.000  0.000  0.000  0.000  0.000  0.000  0.000  0.000  0.000  0.000  0.001
   40  0.000  0.000  0.000  0.000  0.043  0.100  0.019  0.002  0.005  0.000  0.000  0.000  0.000  0.000  0.000  0.000  0.168
   41  0.000  0.000  0.000  0.000  0.030  0.085  0.031  0.000  0.001  0.000  0.000  0.000  0.000  0.000  0.000  0.000  0.148
   42  0.000  0.000  0.000  0.000  0.004  0.005  0.001  0.005  0.003  0.000  0.000  0.000  0.000  0.000  0.000  0.000  0.019
   43  0.000  0.000  0.000  0.000  0.000  0.000  0.000  0.000  0.000  0.000  0.000  0.000  0.000  0.000  0.000  0.000  0.001
   44  0.000  0.000  0.000  0.000  0.000  0.001  0.000  0.000  0.000  0.000  0.000  0.000  0.000  0.000  0.000  0.000  0.002
   45  0.000  0.000  0.000  0.000  0.000  0.001  0.000  0.000  0.000  0.000  0.000  0.000  0.000  0.000  0.000  0.000  0.002
tot    0.002  0.248  0.159  0.058  0.080  0.195  0.052  0.009  0.010  0.000  0.001  0.001  0.000  0.000  0.001  0.000  0.816
```

The run in LAK gave nothing, since the electrons didn't settle.

The filled states of r²SCAN+U, per eV and atom, summed from VASP's projections with a Gaussian of standard deviation 0.15 eV, and the two spectra in barns per eV and atom, are below. Rows with next to no filled states are left out.

| Binding energy (eV) | O s | O p | K s | K p | K d | Nb s | Nb p | Nb d | Nb f | Ru s | Ru p | Ru d | Ru f | Ta s | Ta p | Ta d | Ta f | At 1.5 keV | At 6 keV |
| --- | --- | --- | --- | --- | --- | --- | --- | --- | --- | --- | --- | --- | --- | --- | --- | --- | --- | --- | --- |
| -0.4 | 0.000 | 0.000 | 0.000 | 0.000 | 0.000 | 0.000 | 0.000 | 0.000 | 0.000 | 0.000 | 0.000 | 0.000 | 0.000 | 0.000 | 0.000 | 0.000 | 0.000 | 7.45 | 0.0733 |
| -0.2 | 0.000 | 0.012 | 0.000 | 0.000 | 0.000 | 0.000 | 0.000 | 0.000 | 0.000 | 0.000 | 0.000 | 0.007 | 0.000 | 0.000 | 0.000 | 0.000 | 0.000 | 28.5 | 0.28 |
| 0.0 | 0.000 | 0.088 | 0.000 | 0.001 | 0.001 | 0.000 | 0.000 | 0.000 | 0.000 | 0.000 | 0.000 | 0.042 | 0.000 | 0.000 | 0.000 | 0.000 | 0.000 | 66.4 | 0.651 |
| 0.2 | 0.000 | 0.215 | 0.000 | 0.001 | 0.002 | 0.000 | 0.000 | 0.001 | 0.001 | 0.000 | 0.000 | 0.072 | 0.001 | 0.000 | 0.000 | 0.001 | 0.001 | 102 | 1 |
| 0.4 | 0.000 | 0.317 | 0.000 | 0.001 | 0.002 | 0.000 | 0.000 | 0.002 | 0.002 | 0.000 | 0.000 | 0.069 | 0.001 | 0.000 | 0.000 | 0.002 | 0.002 | 117 | 1.15 |
| 0.6 | 0.001 | 0.397 | 0.000 | 0.002 | 0.003 | 0.000 | 0.000 | 0.002 | 0.002 | 0.000 | 0.000 | 0.052 | 0.003 | 0.000 | 0.000 | 0.002 | 0.002 | 112 | 1.11 |
| 0.8 | 0.001 | 0.433 | 0.000 | 0.002 | 0.003 | 0.000 | 0.001 | 0.003 | 0.003 | 0.000 | 0.001 | 0.036 | 0.004 | 0.000 | 0.001 | 0.003 | 0.003 | 99.9 | 1.03 |
| 1.0 | 0.001 | 0.483 | 0.000 | 0.003 | 0.004 | 0.000 | 0.001 | 0.003 | 0.005 | 0.000 | 0.001 | 0.021 | 0.007 | 0.000 | 0.001 | 0.003 | 0.005 | 93.3 | 1.05 |
| 1.2 | 0.002 | 0.595 | 0.000 | 0.006 | 0.006 | 0.000 | 0.002 | 0.005 | 0.008 | 0.000 | 0.002 | 0.013 | 0.010 | 0.000 | 0.002 | 0.004 | 0.009 | 98 | 1.22 |
| 1.4 | 0.003 | 0.691 | 0.001 | 0.008 | 0.007 | 0.000 | 0.003 | 0.008 | 0.011 | 0.000 | 0.002 | 0.014 | 0.012 | 0.000 | 0.003 | 0.007 | 0.012 | 110 | 1.52 |
| 1.6 | 0.004 | 0.656 | 0.001 | 0.010 | 0.006 | 0.001 | 0.004 | 0.009 | 0.012 | 0.000 | 0.003 | 0.016 | 0.012 | 0.000 | 0.003 | 0.009 | 0.012 | 116 | 1.79 |
| 1.8 | 0.003 | 0.501 | 0.002 | 0.009 | 0.005 | 0.001 | 0.004 | 0.010 | 0.009 | 0.000 | 0.003 | 0.016 | 0.010 | 0.000 | 0.004 | 0.009 | 0.009 | 113 | 2 |
| 2.0 | 0.002 | 0.357 | 0.002 | 0.005 | 0.003 | 0.001 | 0.006 | 0.010 | 0.007 | 0.001 | 0.005 | 0.014 | 0.007 | 0.001 | 0.006 | 0.009 | 0.006 | 107 | 2.19 |
| 2.2 | 0.002 | 0.265 | 0.001 | 0.003 | 0.002 | 0.001 | 0.007 | 0.011 | 0.006 | 0.001 | 0.006 | 0.013 | 0.005 | 0.001 | 0.008 | 0.010 | 0.005 | 103 | 2.39 |
| 2.4 | 0.002 | 0.223 | 0.001 | 0.002 | 0.002 | 0.001 | 0.007 | 0.013 | 0.005 | 0.001 | 0.006 | 0.013 | 0.004 | 0.001 | 0.008 | 0.012 | 0.004 | 107 | 2.65 |
| 2.6 | 0.001 | 0.226 | 0.001 | 0.002 | 0.002 | 0.002 | 0.008 | 0.016 | 0.004 | 0.002 | 0.006 | 0.014 | 0.003 | 0.001 | 0.008 | 0.015 | 0.003 | 125 | 3.14 |
| 2.8 | 0.001 | 0.282 | 0.000 | 0.004 | 0.003 | 0.002 | 0.012 | 0.022 | 0.004 | 0.002 | 0.008 | 0.017 | 0.003 | 0.001 | 0.011 | 0.021 | 0.003 | 160 | 4 |
| 3.0 | 0.002 | 0.376 | 0.001 | 0.008 | 0.005 | 0.002 | 0.016 | 0.032 | 0.004 | 0.002 | 0.013 | 0.026 | 0.003 | 0.002 | 0.014 | 0.032 | 0.003 | 206 | 5.01 |
| 3.2 | 0.002 | 0.425 | 0.001 | 0.011 | 0.005 | 0.003 | 0.014 | 0.042 | 0.004 | 0.002 | 0.016 | 0.037 | 0.003 | 0.002 | 0.013 | 0.041 | 0.003 | 243 | 5.7 |
| 3.4 | 0.002 | 0.410 | 0.001 | 0.013 | 0.005 | 0.003 | 0.010 | 0.045 | 0.003 | 0.003 | 0.016 | 0.045 | 0.003 | 0.002 | 0.012 | 0.042 | 0.003 | 258 | 5.83 |
| 3.6 | 0.002 | 0.365 | 0.002 | 0.013 | 0.004 | 0.003 | 0.008 | 0.045 | 0.003 | 0.003 | 0.014 | 0.048 | 0.003 | 0.002 | 0.009 | 0.038 | 0.003 | 254 | 5.59 |
| 3.8 | 0.002 | 0.326 | 0.002 | 0.013 | 0.003 | 0.004 | 0.007 | 0.044 | 0.002 | 0.003 | 0.013 | 0.046 | 0.003 | 0.003 | 0.008 | 0.037 | 0.002 | 243 | 5.29 |
| 4.0 | 0.002 | 0.303 | 0.002 | 0.013 | 0.002 | 0.004 | 0.006 | 0.041 | 0.002 | 0.003 | 0.012 | 0.045 | 0.002 | 0.003 | 0.007 | 0.037 | 0.002 | 229 | 5.02 |
| 4.2 | 0.002 | 0.272 | 0.003 | 0.010 | 0.002 | 0.005 | 0.005 | 0.038 | 0.002 | 0.004 | 0.011 | 0.042 | 0.002 | 0.004 | 0.006 | 0.034 | 0.002 | 208 | 4.63 |
| 4.4 | 0.002 | 0.213 | 0.002 | 0.006 | 0.001 | 0.005 | 0.004 | 0.030 | 0.001 | 0.004 | 0.009 | 0.034 | 0.002 | 0.004 | 0.005 | 0.026 | 0.001 | 179 | 4.12 |
| 4.6 | 0.002 | 0.175 | 0.001 | 0.003 | 0.001 | 0.005 | 0.003 | 0.028 | 0.001 | 0.005 | 0.008 | 0.026 | 0.002 | 0.004 | 0.004 | 0.023 | 0.001 | 158 | 3.76 |
| 4.8 | 0.002 | 0.158 | 0.001 | 0.001 | 0.001 | 0.005 | 0.003 | 0.025 | 0.001 | 0.007 | 0.007 | 0.023 | 0.001 | 0.005 | 0.004 | 0.022 | 0.001 | 157 | 3.73 |
| 5.0 | 0.002 | 0.148 | 0.000 | 0.001 | 0.000 | 0.006 | 0.003 | 0.023 | 0.001 | 0.007 | 0.005 | 0.043 | 0.001 | 0.006 | 0.003 | 0.022 | 0.001 | 188 | 4.07 |
| 5.2 | 0.002 | 0.161 | 0.000 | 0.003 | 0.001 | 0.005 | 0.002 | 0.024 | 0.001 | 0.007 | 0.005 | 0.106 | 0.001 | 0.006 | 0.003 | 0.025 | 0.001 | 247 | 4.71 |
| 5.4 | 0.002 | 0.192 | 0.000 | 0.005 | 0.001 | 0.005 | 0.002 | 0.031 | 0.001 | 0.009 | 0.004 | 0.142 | 0.001 | 0.008 | 0.002 | 0.031 | 0.001 | 300 | 5.33 |
| 5.6 | 0.002 | 0.204 | 0.001 | 0.006 | 0.001 | 0.004 | 0.002 | 0.034 | 0.001 | 0.011 | 0.003 | 0.153 | 0.001 | 0.008 | 0.002 | 0.032 | 0.000 | 316 | 5.46 |
| 5.8 | 0.001 | 0.178 | 0.001 | 0.005 | 0.001 | 0.003 | 0.001 | 0.027 | 0.000 | 0.012 | 0.002 | 0.138 | 0.000 | 0.007 | 0.001 | 0.025 | 0.000 | 293 | 5.01 |
| 6.0 | 0.001 | 0.160 | 0.001 | 0.002 | 0.000 | 0.003 | 0.001 | 0.025 | 0.000 | 0.009 | 0.001 | 0.107 | 0.000 | 0.006 | 0.001 | 0.023 | 0.000 | 254 | 4.31 |
| 6.2 | 0.001 | 0.151 | 0.000 | 0.001 | 0.000 | 0.003 | 0.001 | 0.025 | 0.000 | 0.005 | 0.001 | 0.100 | 0.000 | 0.006 | 0.001 | 0.020 | 0.000 | 216 | 3.58 |
| 6.4 | 0.001 | 0.118 | 0.000 | 0.001 | 0.000 | 0.002 | 0.001 | 0.018 | 0.000 | 0.003 | 0.000 | 0.090 | 0.000 | 0.004 | 0.001 | 0.013 | 0.000 | 171 | 2.7 |
| 6.6 | 0.001 | 0.066 | 0.000 | 0.000 | 0.000 | 0.001 | 0.000 | 0.008 | 0.000 | 0.001 | 0.000 | 0.059 | 0.000 | 0.002 | 0.000 | 0.007 | 0.000 | 112 | 1.69 |
| 6.8 | 0.000 | 0.021 | 0.000 | 0.000 | 0.000 | 0.000 | 0.000 | 0.002 | 0.000 | 0.000 | 0.000 | 0.021 | 0.000 | 0.001 | 0.000 | 0.002 | 0.000 | 54.9 | 0.801 |
| 7.0 | 0.000 | 0.002 | 0.000 | 0.000 | 0.000 | 0.000 | 0.000 | 0.000 | 0.000 | 0.000 | 0.000 | 0.002 | 0.000 | 0.000 | 0.000 | 0.000 | 0.000 | 18.2 | 0.26 |
| 10.8 | 0.000 | 0.000 | 0.000 | 0.012 | 0.000 | 0.000 | 0.000 | 0.000 | 0.000 | 0.000 | 0.000 | 0.000 | 0.000 | 0.000 | 0.000 | 0.000 | 0.000 | 163 | 1.93 |
| 11.0 | 0.003 | 0.001 | 0.000 | 0.309 | 0.000 | 0.000 | 0.000 | 0.000 | 0.000 | 0.000 | 0.000 | 0.000 | 0.000 | 0.000 | 0.000 | 0.000 | 0.000 | 576 | 6.79 |
| 11.2 | 0.016 | 0.007 | 0.000 | 1.760 | 0.000 | 0.000 | 0.000 | 0.001 | 0.000 | 0.000 | 0.000 | 0.001 | 0.000 | 0.000 | 0.000 | 0.001 | 0.000 | 1150 | 13.6 |
| 11.4 | 0.019 | 0.014 | 0.000 | 2.374 | 0.000 | 0.000 | 0.000 | 0.001 | 0.000 | 0.000 | 0.000 | 0.003 | 0.000 | 0.000 | 0.000 | 0.001 | 0.000 | 1310 | 15.5 |
| 11.6 | 0.006 | 0.008 | 0.000 | 0.876 | 0.000 | 0.000 | 0.000 | 0.001 | 0.000 | 0.000 | 0.000 | 0.001 | 0.000 | 0.000 | 0.000 | 0.001 | 0.000 | 867 | 10.2 |
| 11.8 | 0.001 | 0.001 | 0.000 | 0.102 | 0.000 | 0.000 | 0.000 | 0.000 | 0.000 | 0.000 | 0.000 | 0.000 | 0.000 | 0.000 | 0.000 | 0.000 | 0.000 | 334 | 3.94 |
| 12.0 | 0.000 | 0.000 | 0.000 | 0.004 | 0.000 | 0.000 | 0.000 | 0.000 | 0.000 | 0.000 | 0.000 | 0.000 | 0.000 | 0.000 | 0.000 | 0.000 | 0.000 | 75.9 | 0.894 |
| 16.8 | 0.002 | 0.000 | 0.000 | 0.000 | 0.000 | 0.000 | 0.000 | 0.000 | 0.000 | 0.000 | 0.000 | 0.000 | 0.000 | 0.000 | 0.000 | 0.000 | 0.000 | 47.9 | 1.06 |
| 17.0 | 0.058 | 0.000 | 0.000 | 0.000 | 0.000 | 0.000 | 0.002 | 0.000 | 0.001 | 0.000 | 0.001 | 0.000 | 0.000 | 0.000 | 0.002 | 0.000 | 0.001 | 180 | 3.97 |
| 17.2 | 0.341 | 0.000 | 0.000 | 0.003 | 0.000 | 0.000 | 0.013 | 0.002 | 0.004 | 0.000 | 0.005 | 0.002 | 0.002 | 0.000 | 0.011 | 0.002 | 0.004 | 412 | 9.03 |
| 17.4 | 0.606 | 0.001 | 0.000 | 0.004 | 0.000 | 0.001 | 0.021 | 0.005 | 0.006 | 0.001 | 0.011 | 0.007 | 0.004 | 0.001 | 0.016 | 0.005 | 0.005 | 623 | 13.5 |
| 17.6 | 0.578 | 0.001 | 0.000 | 0.004 | 0.000 | 0.001 | 0.015 | 0.008 | 0.004 | 0.001 | 0.011 | 0.012 | 0.004 | 0.001 | 0.013 | 0.007 | 0.004 | 710 | 15.2 |
| 17.8 | 0.560 | 0.001 | 0.000 | 0.003 | 0.000 | 0.002 | 0.008 | 0.013 | 0.002 | 0.002 | 0.010 | 0.015 | 0.004 | 0.001 | 0.010 | 0.013 | 0.003 | 724 | 15.3 |
| 18.0 | 0.593 | 0.001 | 0.000 | 0.002 | 0.000 | 0.003 | 0.005 | 0.018 | 0.001 | 0.002 | 0.010 | 0.018 | 0.004 | 0.002 | 0.005 | 0.019 | 0.002 | 715 | 14.9 |
| 18.2 | 0.546 | 0.000 | 0.000 | 0.003 | 0.000 | 0.006 | 0.003 | 0.016 | 0.001 | 0.004 | 0.007 | 0.019 | 0.003 | 0.003 | 0.002 | 0.017 | 0.001 | 660 | 13.8 |
| 18.4 | 0.441 | 0.000 | 0.001 | 0.004 | 0.000 | 0.007 | 0.002 | 0.009 | 0.000 | 0.007 | 0.004 | 0.014 | 0.002 | 0.007 | 0.001 | 0.010 | 0.000 | 548 | 11.7 |
| 18.6 | 0.330 | 0.000 | 0.001 | 0.004 | 0.000 | 0.005 | 0.001 | 0.005 | 0.000 | 0.010 | 0.002 | 0.007 | 0.001 | 0.010 | 0.001 | 0.005 | 0.000 | 399 | 8.72 |
| 18.8 | 0.178 | 0.000 | 0.001 | 0.002 | 0.000 | 0.002 | 0.001 | 0.002 | 0.000 | 0.008 | 0.001 | 0.003 | 0.000 | 0.006 | 0.000 | 0.002 | 0.000 | 239 | 5.34 |
| 19.0 | 0.051 | 0.000 | 0.000 | 0.001 | 0.000 | 0.000 | 0.000 | 0.000 | 0.000 | 0.003 | 0.000 | 0.001 | 0.000 | 0.001 | 0.000 | 0.000 | 0.000 | 108 | 2.44 |
| 19.2 | 0.005 | 0.000 | 0.000 | 0.000 | 0.000 | 0.000 | 0.000 | 0.000 | 0.000 | 0.000 | 0.000 | 0.000 | 0.000 | 0.000 | 0.000 | 0.000 | 0.000 | 33.4 | 0.764 |
| 28.0 | 0.000 | 0.000 | 0.002 | 0.000 | 0.000 | 0.000 | 0.000 | 0.000 | 0.000 | 0.000 | 0.000 | 0.000 | 0.000 | 0.000 | 0.000 | 0.000 | 0.000 | 121 | 4.83 |
| 28.2 | 0.000 | 0.000 | 0.081 | 0.000 | 0.000 | 0.000 | 0.000 | 0.000 | 0.000 | 0.000 | 0.000 | 0.000 | 0.000 | 0.000 | 0.000 | 0.000 | 0.000 | 465 | 18.5 |
| 28.4 | 0.000 | 0.000 | 0.651 | 0.000 | 0.000 | 0.000 | 0.000 | 0.000 | 0.000 | 0.000 | 0.000 | 0.000 | 0.000 | 0.000 | 0.000 | 0.000 | 0.000 | 968 | 38.5 |
| 28.6 | 0.000 | 0.000 | 0.916 | 0.000 | 0.000 | 0.000 | 0.000 | 0.000 | 0.000 | 0.000 | 0.000 | 0.000 | 0.000 | 0.000 | 0.000 | 0.000 | 0.000 | 1090 | 43.4 |
| 28.8 | 0.000 | 0.000 | 0.226 | 0.000 | 0.000 | 0.000 | 0.000 | 0.000 | 0.000 | 0.000 | 0.000 | 0.000 | 0.000 | 0.000 | 0.000 | 0.000 | 0.000 | 667 | 26.5 |
| 29.0 | 0.000 | 0.000 | 0.010 | 0.000 | 0.000 | 0.000 | 0.000 | 0.000 | 0.000 | 0.000 | 0.000 | 0.000 | 0.000 | 0.000 | 0.000 | 0.000 | 0.000 | 221 | 8.8 |
| 31.8 | 0.000 | 0.000 | 0.000 | 0.000 | 0.000 | 0.000 | 0.003 | 0.000 | 0.000 | 0.000 | 0.000 | 0.000 | 0.000 | 0.000 | 0.000 | 0.000 | 0.000 | 183 | 6.27 |
| 32.0 | 0.001 | 0.001 | 0.000 | 0.000 | 0.000 | 0.000 | 0.101 | 0.000 | 0.000 | 0.000 | 0.000 | 0.000 | 0.000 | 0.000 | 0.000 | 0.000 | 0.000 | 668 | 22.8 |
| 32.2 | 0.009 | 0.005 | 0.000 | 0.000 | 0.000 | 0.000 | 0.689 | 0.000 | 0.000 | 0.000 | 0.000 | 0.000 | 0.000 | 0.000 | 0.000 | 0.000 | 0.000 | 1330 | 45.4 |
| 32.4 | 0.012 | 0.006 | 0.000 | 0.000 | 0.000 | 0.000 | 0.866 | 0.000 | 0.000 | 0.000 | 0.000 | 0.000 | 0.000 | 0.000 | 0.000 | 0.000 | 0.000 | 1440 | 49.4 |
| 32.6 | 0.003 | 0.001 | 0.000 | 0.000 | 0.000 | 0.000 | 0.208 | 0.000 | 0.000 | 0.000 | 0.000 | 0.000 | 0.000 | 0.000 | 0.000 | 0.000 | 0.000 | 861 | 29.4 |
| 32.8 | 0.000 | 0.000 | 0.000 | 0.000 | 0.000 | 0.000 | 0.010 | 0.000 | 0.000 | 0.000 | 0.000 | 0.000 | 0.000 | 0.000 | 0.000 | 0.000 | 0.000 | 282 | 9.63 |

The peaks at 1.5 keV are below.

| Phase | Binding energy (eV) | In LAK (eV) | Height (b/eV per atom) | Made of |
| --- | --- | --- | --- | --- |
| F1-11 | 0.4 | none | 117 | Ru d 73%, O p 21% |
| F1-11 | 3.4 | none | 258 | Ta d 25%, Ru d 23%, Nb d 14%, O p 12% |
| F1-11 | 5.6 | none | 316 | Ru d 62%, Ta d 15% |
| F1-11 | 11.3 | none | 1320 | K p 99% |
| F1-11 | 17.8 | none | 724 | O s 87% |
| F1-11 | 28.5 | none | 1110 | K s 100% |
| F1-11 | 32.3 | none | 1490 | Nb p 99% |

### KNbO3, a competing phase

In r²SCAN, on a 7×7×7 mesh, the highest filled level is at 4.4752 eV. The settings and the last cycles are below, and then, as a sample of VASP's projections, those of the highest filled band at the first k-point. The atoms are 3 O, 1 K, 1 Nb, in that order.

```
ENCUT = 500
ISMEAR = 0
SIGMA = 0.03
METAGGA = R2SCAN
LORBIT = 1
RWIGS = 0.85 1.45 1.45

       N       E                     dE             d eps       ncg     rms          rms(c)
DAV:   6    -0.665893466809E+02    0.77356E-04   -0.44024E-04  3832   0.195E-01    0.774E-02
DAV:   7    -0.665893473291E+02   -0.64818E-06   -0.22916E-05  3568   0.542E-02
   1 F= -.66589347E+02 E0= -.66589347E+02  d E =-.330978E-18

band    20 # energy    3.58382331 # occ.  2.00000000
ion      s     py     pz     px    dxy    dyz    dz2    dxz  x2-y2  fy3x2   fxyz   fyz2    fz3   fxz2   fzx2    fx3    tot
    1  0.002  0.015  0.000  0.277  0.000  0.000  0.000  0.000  0.000  0.000  0.000  0.000  0.000  0.000  0.000  0.000  0.294
    2  0.002  0.015  0.000  0.277  0.000  0.000  0.000  0.000  0.000  0.000  0.000  0.000  0.000  0.000  0.000  0.000  0.294
    3  0.000  0.000  0.000  0.098  0.000  0.000  0.000  0.000  0.000  0.000  0.000  0.000  0.000  0.000  0.000  0.000  0.099
    4  0.000  0.000  0.000  0.008  0.000  0.000  0.000  0.000  0.000  0.000  0.000  0.000  0.000  0.000  0.000  0.000  0.009
    5  0.000  0.000  0.000  0.022  0.058  0.000  0.000  0.008  0.000  0.000  0.049  0.000  0.000  0.018  0.000  0.000  0.155
tot    0.004  0.030  0.000  0.682  0.058  0.000  0.000  0.009  0.000  0.000  0.049  0.000  0.000  0.018  0.000  0.000  0.852
```

In LAK, on a 7×7×7 mesh, the highest filled level is at 4.6273 eV. The settings and the last cycles are below, and then, as a sample of VASP's projections, those of the highest filled band at the first k-point. The atoms are 3 O, 1 K, 1 Nb, in that order.

```
ENCUT = 500
ISMEAR = 0
SIGMA = 0.03
METAGGA = LAK
LORBIT = 1
RWIGS = 0.85 1.45 1.45

       N       E                     dE             d eps       ncg     rms          rms(c)
DAV:   8    -0.146204777157E+02    0.59454E-05   -0.51602E-05  3812   0.736E-02    0.115E-02
DAV:   9    -0.146204755538E+02    0.21619E-05   -0.15352E-06  2096   0.162E-02
   1 F= -.14620476E+02 E0= -.14620476E+02  d E =-.410981E-16

band    20 # energy    3.70254134 # occ.  2.00000000
ion      s     py     pz     px    dxy    dyz    dz2    dxz  x2-y2  fy3x2   fxyz   fyz2    fz3   fxz2   fzx2    fx3    tot
    1  0.002  0.013  0.000  0.273  0.000  0.000  0.000  0.000  0.000  0.000  0.000  0.000  0.000  0.000  0.000  0.000  0.290
    2  0.002  0.013  0.000  0.273  0.000  0.000  0.000  0.000  0.000  0.000  0.000  0.000  0.000  0.000  0.000  0.000  0.290
    3  0.000  0.000  0.000  0.104  0.000  0.000  0.000  0.000  0.000  0.000  0.000  0.000  0.000  0.000  0.000  0.000  0.105
    4  0.000  0.000  0.000  0.009  0.000  0.000  0.000  0.000  0.000  0.000  0.000  0.000  0.000  0.000  0.000  0.000  0.009
    5  0.000  0.000  0.000  0.020  0.057  0.000  0.000  0.009  0.000  0.000  0.049  0.000  0.000  0.018  0.000  0.000  0.152
tot    0.004  0.027  0.001  0.680  0.057  0.000  0.000  0.010  0.000  0.000  0.049  0.000  0.000  0.018  0.000  0.000  0.846
```

The filled states of r²SCAN, per eV and atom, summed from VASP's projections with a Gaussian of standard deviation 0.15 eV, and the two spectra in barns per eV and atom, are below. Rows with next to no filled states are left out.

| Binding energy (eV) | O s | O p | K s | K p | K d | Nb s | Nb p | Nb d | Nb f | At 1.5 keV | At 6 keV |
| --- | --- | --- | --- | --- | --- | --- | --- | --- | --- | --- | --- |
| -0.4 | 0.000 | 0.002 | 0.000 | 0.000 | 0.000 | 0.000 | 0.000 | 0.000 | 0.000 | 2.22 | 0.0123 |
| -0.2 | 0.000 | 0.048 | 0.000 | 0.000 | 0.000 | 0.000 | 0.000 | 0.000 | 0.001 | 7.69 | 0.0442 |
| 0.0 | 0.000 | 0.200 | 0.000 | 0.000 | 0.001 | 0.000 | 0.000 | 0.000 | 0.002 | 17.5 | 0.108 |
| 0.2 | 0.000 | 0.319 | 0.000 | 0.001 | 0.002 | 0.000 | 0.001 | 0.002 | 0.005 | 29.3 | 0.201 |
| 0.4 | 0.001 | 0.463 | 0.000 | 0.001 | 0.003 | 0.000 | 0.002 | 0.003 | 0.009 | 40.5 | 0.326 |
| 0.6 | 0.001 | 0.356 | 0.000 | 0.001 | 0.003 | 0.000 | 0.002 | 0.004 | 0.010 | 57.6 | 0.585 |
| 0.8 | 0.002 | 0.612 | 0.000 | 0.005 | 0.005 | 0.002 | 0.009 | 0.016 | 0.030 | 90.2 | 1.09 |
| 1.0 | 0.004 | 1.034 | 0.001 | 0.010 | 0.009 | 0.003 | 0.020 | 0.034 | 0.054 | 120 | 1.6 |
| 1.2 | 0.003 | 0.687 | 0.001 | 0.009 | 0.005 | 0.003 | 0.022 | 0.029 | 0.037 | 121 | 1.78 |
| 1.4 | 0.002 | 0.453 | 0.001 | 0.007 | 0.003 | 0.003 | 0.020 | 0.024 | 0.023 | 107 | 1.78 |
| 1.6 | 0.003 | 0.391 | 0.002 | 0.005 | 0.004 | 0.005 | 0.019 | 0.028 | 0.018 | 104 | 1.96 |
| 1.8 | 0.002 | 0.353 | 0.001 | 0.003 | 0.003 | 0.010 | 0.027 | 0.037 | 0.016 | 116 | 2.38 |
| 2.0 | 0.002 | 0.383 | 0.001 | 0.003 | 0.003 | 0.011 | 0.039 | 0.048 | 0.016 | 131 | 2.73 |
| 2.2 | 0.001 | 0.330 | 0.000 | 0.005 | 0.003 | 0.005 | 0.036 | 0.055 | 0.010 | 147 | 2.85 |
| 2.4 | 0.001 | 0.390 | 0.001 | 0.007 | 0.005 | 0.004 | 0.038 | 0.089 | 0.010 | 168 | 2.96 |
| 2.6 | 0.001 | 0.435 | 0.001 | 0.009 | 0.006 | 0.005 | 0.034 | 0.123 | 0.010 | 190 | 3.09 |
| 2.8 | 0.002 | 0.433 | 0.001 | 0.012 | 0.005 | 0.008 | 0.028 | 0.136 | 0.009 | 204 | 3.16 |
| 3.0 | 0.002 | 0.447 | 0.002 | 0.015 | 0.005 | 0.011 | 0.025 | 0.149 | 0.010 | 205 | 3.11 |
| 3.2 | 0.002 | 0.404 | 0.002 | 0.015 | 0.004 | 0.012 | 0.017 | 0.142 | 0.008 | 188 | 2.84 |
| 3.4 | 0.002 | 0.281 | 0.002 | 0.012 | 0.002 | 0.010 | 0.010 | 0.103 | 0.005 | 166 | 2.6 |
| 3.6 | 0.002 | 0.267 | 0.002 | 0.010 | 0.002 | 0.015 | 0.011 | 0.099 | 0.005 | 166 | 2.79 |
| 3.8 | 0.003 | 0.335 | 0.003 | 0.010 | 0.002 | 0.024 | 0.017 | 0.129 | 0.006 | 186 | 3.25 |
| 4.0 | 0.003 | 0.385 | 0.003 | 0.008 | 0.002 | 0.023 | 0.021 | 0.172 | 0.007 | 189 | 3.24 |
| 4.2 | 0.002 | 0.250 | 0.002 | 0.004 | 0.001 | 0.012 | 0.012 | 0.122 | 0.005 | 150 | 2.52 |
| 4.4 | 0.001 | 0.097 | 0.001 | 0.001 | 0.000 | 0.007 | 0.004 | 0.049 | 0.002 | 107 | 1.84 |
| 4.6 | 0.000 | 0.113 | 0.000 | 0.001 | 0.000 | 0.018 | 0.002 | 0.055 | 0.001 | 111 | 1.93 |
| 4.8 | 0.001 | 0.243 | 0.000 | 0.001 | 0.000 | 0.024 | 0.004 | 0.152 | 0.002 | 152 | 2.38 |
| 5.0 | 0.001 | 0.308 | 0.000 | 0.001 | 0.000 | 0.018 | 0.005 | 0.220 | 0.003 | 162 | 2.25 |
| 5.2 | 0.001 | 0.133 | 0.000 | 0.000 | 0.000 | 0.004 | 0.002 | 0.104 | 0.001 | 109 | 1.37 |
| 5.4 | 0.000 | 0.016 | 0.000 | 0.000 | 0.000 | 0.000 | 0.000 | 0.013 | 0.000 | 44.3 | 0.512 |
| 5.6 | 0.000 | 0.000 | 0.000 | 0.000 | 0.000 | 0.000 | 0.000 | 0.000 | 0.000 | 10.5 | 0.113 |
| 10.6 | 0.000 | 0.000 | 0.000 | 0.027 | 0.000 | 0.000 | 0.000 | 0.000 | 0.000 | 239 | 2.82 |
| 10.8 | 0.005 | 0.002 | 0.000 | 0.547 | 0.000 | 0.000 | 0.000 | 0.001 | 0.000 | 741 | 8.74 |
| 11.0 | 0.019 | 0.010 | 0.000 | 2.268 | 0.000 | 0.000 | 0.001 | 0.004 | 0.001 | 1290 | 15.1 |
| 11.2 | 0.015 | 0.012 | 0.000 | 2.101 | 0.000 | 0.000 | 0.000 | 0.004 | 0.001 | 1260 | 14.8 |
| 11.4 | 0.003 | 0.004 | 0.000 | 0.484 | 0.000 | 0.000 | 0.000 | 0.001 | 0.000 | 696 | 8.19 |
| 11.6 | 0.000 | 0.000 | 0.000 | 0.030 | 0.000 | 0.000 | 0.000 | 0.000 | 0.000 | 220 | 2.59 |
| 16.2 | 0.001 | 0.000 | 0.000 | 0.000 | 0.000 | 0.000 | 0.000 | 0.000 | 0.000 | 53.6 | 1.13 |
| 16.4 | 0.053 | 0.000 | 0.000 | 0.000 | 0.000 | 0.000 | 0.005 | 0.001 | 0.002 | 213 | 4.47 |
| 16.6 | 0.432 | 0.000 | 0.000 | 0.003 | 0.000 | 0.002 | 0.040 | 0.007 | 0.012 | 488 | 10.2 |
| 16.8 | 0.691 | 0.001 | 0.001 | 0.005 | 0.001 | 0.003 | 0.062 | 0.016 | 0.019 | 714 | 14.8 |
| 17.0 | 0.641 | 0.001 | 0.000 | 0.004 | 0.000 | 0.005 | 0.043 | 0.035 | 0.013 | 782 | 16.1 |
| 17.2 | 0.616 | 0.001 | 0.000 | 0.003 | 0.000 | 0.007 | 0.033 | 0.043 | 0.010 | 755 | 15.3 |
| 17.4 | 0.542 | 0.001 | 0.000 | 0.002 | 0.000 | 0.007 | 0.016 | 0.054 | 0.005 | 711 | 14.3 |
| 17.6 | 0.596 | 0.001 | 0.000 | 0.004 | 0.001 | 0.018 | 0.012 | 0.053 | 0.004 | 651 | 13.3 |
| 17.8 | 0.465 | 0.000 | 0.001 | 0.005 | 0.000 | 0.026 | 0.007 | 0.027 | 0.003 | 508 | 10.6 |
| 18.0 | 0.210 | 0.000 | 0.001 | 0.003 | 0.000 | 0.015 | 0.002 | 0.009 | 0.001 | 295 | 6.27 |
| 18.2 | 0.031 | 0.000 | 0.000 | 0.000 | 0.000 | 0.002 | 0.000 | 0.001 | 0.000 | 115 | 2.49 |
| 18.4 | 0.001 | 0.000 | 0.000 | 0.000 | 0.000 | 0.000 | 0.000 | 0.000 | 0.000 | 28.2 | 0.615 |
| 27.8 | 0.000 | 0.000 | 0.004 | 0.000 | 0.000 | 0.000 | 0.000 | 0.000 | 0.000 | 171 | 6.8 |
| 28.0 | 0.000 | 0.000 | 0.146 | 0.000 | 0.000 | 0.000 | 0.000 | 0.000 | 0.000 | 576 | 22.9 |
| 28.2 | 0.000 | 0.000 | 0.820 | 0.000 | 0.000 | 0.000 | 0.001 | 0.000 | 0.000 | 1050 | 41.8 |
| 28.4 | 0.000 | 0.000 | 0.785 | 0.000 | 0.000 | 0.000 | 0.001 | 0.000 | 0.000 | 1040 | 41.1 |
| 28.6 | 0.000 | 0.000 | 0.128 | 0.000 | 0.000 | 0.000 | 0.000 | 0.000 | 0.000 | 551 | 21.9 |
| 28.8 | 0.000 | 0.000 | 0.004 | 0.000 | 0.000 | 0.000 | 0.000 | 0.000 | 0.000 | 159 | 6.3 |
| 31.2 | 0.000 | 0.000 | 0.000 | 0.000 | 0.000 | 0.000 | 0.002 | 0.000 | 0.000 | 283 | 9.68 |
| 31.4 | 0.001 | 0.001 | 0.000 | 0.000 | 0.000 | 0.000 | 0.102 | 0.000 | 0.000 | 1270 | 43.6 |
| 31.6 | 0.013 | 0.010 | 0.000 | 0.000 | 0.000 | 0.000 | 1.167 | 0.000 | 0.000 | 3190 | 109 |
| 31.8 | 0.041 | 0.020 | 0.000 | 0.000 | 0.000 | 0.000 | 2.778 | 0.001 | 0.001 | 4440 | 152 |
| 32.0 | 0.026 | 0.008 | 0.000 | 0.000 | 0.000 | 0.000 | 1.423 | 0.000 | 0.001 | 3440 | 118 |
| 32.2 | 0.003 | 0.001 | 0.000 | 0.000 | 0.000 | 0.000 | 0.152 | 0.000 | 0.000 | 1480 | 50.7 |
| 32.4 | 0.000 | 0.000 | 0.000 | 0.000 | 0.000 | 0.000 | 0.003 | 0.000 | 0.000 | 356 | 12.2 |

The peaks at 1.5 keV are below. A peak's place in LAK is the energy that has the same share of the electrons above it.

| Phase | Binding energy (eV) | In LAK (eV) | Height (b/eV per atom) | Made of |
| --- | --- | --- | --- | --- |
| KNbO3 | 1.1 ± <0.1 | 1.1 | 124 | O p 50%, Nb p 21%, Nb d 18% |
| KNbO3 | 2.9 ± <0.1 | 2.9 | 206 | Nb d 54%, Nb p 18%, O p 17% |
| KNbO3 | 3.9 ± <0.1 | 3.9 | 192 | Nb d 58%, O p 14%, Nb p 12% |
| KNbO3 | 4.9 ± <0.1 | 4.9 | 165 | Nb d 75%, O p 11% |
| KNbO3 | 11.1 ± 0.3 | 11.4 | 1360 | K p 99% |
| KNbO3 | 17.0 ± 0.5 | 17.5 | 782 | O s 88% |
| KNbO3 | 28.3 ± 0.6 | 28.9 | 1130 | K s 100% |
| KNbO3 | 31.8 ± 0.3 | 32.1 | 4440 | Nb p 99% |

### KTaO3, a competing phase

In r²SCAN, on a 7×7×7 mesh, the highest filled level is at 4.6484 eV. The settings and the last cycles are below, and then, as a sample of VASP's projections, those of the highest filled band at the first k-point. The atoms are 3 O, 1 K, 1 Ta, in that order.

```
ENCUT = 500
ISMEAR = 0
SIGMA = 0.03
METAGGA = R2SCAN
LORBIT = 1
RWIGS = 0.85 1.45 1.45

       N       E                     dE             d eps       ncg     rms          rms(c)
DAV:   6    -0.922789414102E+02    0.52978E-05   -0.16019E-05  3148   0.457E-02    0.513E-02
DAV:   7    -0.922789370226E+02    0.43876E-05   -0.33547E-06  2600   0.263E-02
   1 F= -.92278937E+02 E0= -.92278937E+02  d E =-.244435E-12

band    20 # energy    4.06091046 # occ.  2.00000000
ion      s     py     pz     px    dxy    dyz    dz2    dxz  x2-y2  fy3x2   fxyz   fyz2    fz3   fxz2   fzx2    fx3    tot
    1  0.000  0.003  0.005  0.266  0.000  0.000  0.000  0.000  0.000  0.000  0.000  0.000  0.000  0.000  0.000  0.000  0.274
    2  0.000  0.003  0.005  0.266  0.000  0.000  0.000  0.000  0.000  0.000  0.000  0.000  0.000  0.000  0.000  0.000  0.274
    3  0.000  0.000  0.000  0.181  0.000  0.000  0.000  0.000  0.000  0.000  0.000  0.000  0.000  0.000  0.000  0.000  0.181
    4  0.000  0.000  0.000  0.010  0.000  0.000  0.000  0.000  0.000  0.000  0.000  0.000  0.000  0.000  0.000  0.000  0.010
    5  0.000  0.000  0.000  0.026  0.000  0.000  0.000  0.000  0.000  0.000  0.064  0.000  0.000  0.013  0.000  0.000  0.103
tot    0.000  0.005  0.011  0.748  0.000  0.000  0.000  0.000  0.000  0.000  0.065  0.000  0.000  0.013  0.000  0.000  0.842
```

In LAK, on a 7×7×7 mesh, the highest filled level is at 4.8194 eV. The settings and the last cycles are below, and then, as a sample of VASP's projections, those of the highest filled band at the first k-point. The atoms are 3 O, 1 K, 1 Ta, in that order.

```
ENCUT = 500
ISMEAR = 0
SIGMA = 0.03
METAGGA = LAK
LORBIT = 1
RWIGS = 0.85 1.45 1.45

       N       E                     dE             d eps       ncg     rms          rms(c)
DAV:   7     0.155315434348E+02   -0.15446E-04   -0.31233E-05  3380   0.482E-02    0.111E-01
DAV:   8     0.155315431200E+02   -0.31489E-06   -0.96295E-06  3312   0.282E-02
   1 F= 0.15531543E+02 E0= 0.15531543E+02  d E =-.147243E-16

band    20 # energy    4.19033725 # occ.  2.00000000
ion      s     py     pz     px    dxy    dyz    dz2    dxz  x2-y2  fy3x2   fxyz   fyz2    fz3   fxz2   fzx2    fx3    tot
    1  0.000  0.206  0.000  0.001  0.000  0.000  0.000  0.000  0.000  0.000  0.000  0.000  0.000  0.000  0.000  0.000  0.208
    2  0.000  0.206  0.000  0.001  0.000  0.000  0.000  0.000  0.000  0.000  0.000  0.000  0.000  0.000  0.000  0.000  0.208
    3  0.000  0.293  0.015  0.000  0.000  0.000  0.000  0.000  0.000  0.000  0.000  0.000  0.000  0.000  0.000  0.000  0.308
    4  0.000  0.010  0.000  0.000  0.000  0.000  0.000  0.000  0.000  0.000  0.000  0.000  0.000  0.000  0.000  0.000  0.011
    5  0.000  0.023  0.000  0.000  0.000  0.000  0.000  0.000  0.000  0.000  0.000  0.013  0.000  0.000  0.063  0.000  0.100
tot    0.000  0.739  0.016  0.003  0.000  0.000  0.000  0.000  0.000  0.000  0.000  0.013  0.000  0.000  0.064  0.000  0.835
```

The filled states of r²SCAN, per eV and atom, summed from VASP's projections with a Gaussian of standard deviation 0.15 eV, and the two spectra in barns per eV and atom, are below. Rows with next to no filled states are left out.

| Binding energy (eV) | O s | O p | K s | K p | K d | Ta s | Ta p | Ta d | Ta f | At 1.5 keV | At 6 keV |
| --- | --- | --- | --- | --- | --- | --- | --- | --- | --- | --- | --- |
| -0.4 | 0.000 | 0.003 | 0.000 | 0.000 | 0.000 | 0.000 | 0.000 | 0.000 | 0.000 | 2.4 | 0.0142 |
| -0.2 | 0.000 | 0.055 | 0.000 | 0.000 | 0.000 | 0.000 | 0.000 | 0.000 | 0.000 | 8.1 | 0.0529 |
| 0.0 | 0.000 | 0.209 | 0.000 | 0.000 | 0.001 | 0.000 | 0.000 | 0.000 | 0.001 | 18.1 | 0.139 |
| 0.2 | 0.000 | 0.328 | 0.000 | 0.001 | 0.002 | 0.000 | 0.001 | 0.001 | 0.003 | 30.4 | 0.289 |
| 0.4 | 0.001 | 0.470 | 0.000 | 0.001 | 0.003 | 0.000 | 0.002 | 0.002 | 0.007 | 43 | 0.541 |
| 0.6 | 0.001 | 0.392 | 0.000 | 0.002 | 0.003 | 0.000 | 0.004 | 0.003 | 0.013 | 62.1 | 1.04 |
| 0.8 | 0.002 | 0.621 | 0.000 | 0.005 | 0.005 | 0.000 | 0.009 | 0.013 | 0.030 | 95.3 | 1.87 |
| 1.0 | 0.005 | 1.010 | 0.001 | 0.011 | 0.010 | 0.001 | 0.014 | 0.028 | 0.050 | 122 | 2.61 |
| 1.2 | 0.004 | 0.677 | 0.001 | 0.009 | 0.006 | 0.001 | 0.013 | 0.021 | 0.036 | 118 | 2.76 |
| 1.4 | 0.002 | 0.412 | 0.001 | 0.007 | 0.003 | 0.001 | 0.016 | 0.013 | 0.023 | 98.1 | 2.61 |
| 1.6 | 0.002 | 0.326 | 0.002 | 0.005 | 0.003 | 0.002 | 0.015 | 0.013 | 0.018 | 87.6 | 2.59 |
| 1.8 | 0.002 | 0.270 | 0.002 | 0.003 | 0.003 | 0.004 | 0.010 | 0.029 | 0.015 | 89.3 | 2.79 |
| 2.0 | 0.001 | 0.201 | 0.001 | 0.002 | 0.002 | 0.003 | 0.008 | 0.031 | 0.010 | 105 | 3.51 |
| 2.2 | 0.001 | 0.233 | 0.000 | 0.002 | 0.003 | 0.004 | 0.023 | 0.036 | 0.010 | 153 | 5.5 |
| 2.4 | 0.003 | 0.478 | 0.000 | 0.008 | 0.005 | 0.008 | 0.053 | 0.079 | 0.016 | 228 | 8.32 |
| 2.6 | 0.002 | 0.531 | 0.001 | 0.010 | 0.007 | 0.006 | 0.053 | 0.107 | 0.013 | 286 | 10.3 |
| 2.8 | 0.002 | 0.488 | 0.000 | 0.011 | 0.007 | 0.006 | 0.055 | 0.107 | 0.011 | 311 | 11 |
| 3.0 | 0.002 | 0.529 | 0.001 | 0.019 | 0.006 | 0.005 | 0.052 | 0.129 | 0.009 | 304 | 10.4 |
| 3.2 | 0.001 | 0.382 | 0.002 | 0.016 | 0.005 | 0.003 | 0.022 | 0.111 | 0.005 | 257 | 8.24 |
| 3.4 | 0.001 | 0.230 | 0.003 | 0.012 | 0.002 | 0.002 | 0.004 | 0.079 | 0.004 | 197 | 5.88 |
| 3.6 | 0.001 | 0.183 | 0.002 | 0.014 | 0.002 | 0.002 | 0.001 | 0.070 | 0.003 | 166 | 4.79 |
| 3.8 | 0.001 | 0.169 | 0.003 | 0.011 | 0.001 | 0.002 | 0.001 | 0.067 | 0.002 | 192 | 5.88 |
| 4.0 | 0.003 | 0.288 | 0.004 | 0.009 | 0.002 | 0.014 | 0.013 | 0.111 | 0.005 | 276 | 9.3 |
| 4.2 | 0.007 | 0.526 | 0.003 | 0.006 | 0.002 | 0.044 | 0.045 | 0.199 | 0.012 | 337 | 11.9 |
| 4.4 | 0.004 | 0.342 | 0.002 | 0.003 | 0.001 | 0.028 | 0.030 | 0.131 | 0.007 | 267 | 9.63 |
| 4.6 | 0.001 | 0.047 | 0.000 | 0.000 | 0.000 | 0.003 | 0.004 | 0.018 | 0.001 | 127 | 4.6 |
| 4.8 | 0.000 | 0.002 | 0.000 | 0.000 | 0.000 | 0.000 | 0.000 | 0.001 | 0.000 | 60.3 | 2.13 |
| 5.0 | 0.000 | 0.026 | 0.000 | 0.000 | 0.000 | 0.004 | 0.000 | 0.014 | 0.000 | 119 | 4.16 |
| 5.2 | 0.001 | 0.260 | 0.000 | 0.001 | 0.000 | 0.040 | 0.003 | 0.144 | 0.001 | 256 | 8.93 |
| 5.4 | 0.002 | 0.447 | 0.000 | 0.001 | 0.001 | 0.071 | 0.006 | 0.243 | 0.002 | 308 | 10.8 |
| 5.6 | 0.001 | 0.131 | 0.000 | 0.000 | 0.000 | 0.022 | 0.002 | 0.070 | 0.001 | 200 | 7.02 |
| 5.8 | 0.000 | 0.007 | 0.000 | 0.000 | 0.000 | 0.001 | 0.000 | 0.003 | 0.000 | 70.5 | 2.48 |
| 10.6 | 0.000 | 0.000 | 0.000 | 0.027 | 0.000 | 0.000 | 0.000 | 0.000 | 0.000 | 236 | 2.79 |
| 10.8 | 0.005 | 0.002 | 0.000 | 0.538 | 0.000 | 0.000 | 0.000 | 0.001 | 0.000 | 730 | 8.66 |
| 11.0 | 0.019 | 0.010 | 0.000 | 2.216 | 0.000 | 0.000 | 0.000 | 0.003 | 0.001 | 1270 | 15.1 |
| 11.2 | 0.016 | 0.013 | 0.000 | 2.101 | 0.000 | 0.000 | 0.000 | 0.004 | 0.001 | 1260 | 14.9 |
| 11.4 | 0.003 | 0.004 | 0.000 | 0.525 | 0.000 | 0.000 | 0.000 | 0.002 | 0.000 | 710 | 8.43 |
| 11.6 | 0.000 | 0.000 | 0.000 | 0.039 | 0.000 | 0.000 | 0.000 | 0.000 | 0.000 | 232 | 2.75 |
| 11.8 | 0.000 | 0.000 | 0.000 | 0.001 | 0.000 | 0.000 | 0.000 | 0.000 | 0.000 | 43.9 | 0.522 |
| 16.4 | 0.001 | 0.000 | 0.000 | 0.000 | 0.000 | 0.000 | 0.000 | 0.000 | 0.000 | 49.2 | 1.18 |
| 16.6 | 0.047 | 0.000 | 0.000 | 0.000 | 0.000 | 0.000 | 0.004 | 0.000 | 0.001 | 199 | 4.77 |
| 16.8 | 0.411 | 0.000 | 0.000 | 0.003 | 0.000 | 0.001 | 0.034 | 0.004 | 0.011 | 464 | 11.1 |
| 17.0 | 0.683 | 0.001 | 0.001 | 0.005 | 0.001 | 0.001 | 0.054 | 0.010 | 0.018 | 683 | 16.2 |
| 17.2 | 0.579 | 0.001 | 0.000 | 0.003 | 0.000 | 0.002 | 0.033 | 0.029 | 0.011 | 756 | 17.7 |
| 17.4 | 0.622 | 0.001 | 0.000 | 0.003 | 0.001 | 0.005 | 0.027 | 0.043 | 0.009 | 738 | 17 |
| 17.6 | 0.503 | 0.001 | 0.000 | 0.002 | 0.000 | 0.005 | 0.012 | 0.050 | 0.004 | 675 | 15.3 |
| 17.8 | 0.462 | 0.001 | 0.000 | 0.002 | 0.000 | 0.010 | 0.006 | 0.047 | 0.002 | 597 | 13.6 |
| 18.0 | 0.398 | 0.001 | 0.000 | 0.004 | 0.000 | 0.022 | 0.005 | 0.026 | 0.002 | 511 | 11.8 |
| 18.2 | 0.358 | 0.000 | 0.001 | 0.004 | 0.000 | 0.027 | 0.003 | 0.016 | 0.001 | 398 | 9.34 |
| 18.4 | 0.187 | 0.000 | 0.001 | 0.002 | 0.000 | 0.017 | 0.001 | 0.006 | 0.000 | 245 | 5.83 |
| 18.6 | 0.036 | 0.000 | 0.000 | 0.000 | 0.000 | 0.004 | 0.000 | 0.001 | 0.000 | 104 | 2.5 |
| 18.8 | 0.002 | 0.000 | 0.000 | 0.000 | 0.000 | 0.000 | 0.000 | 0.000 | 0.000 | 28.2 | 0.678 |
| 27.8 | 0.000 | 0.000 | 0.005 | 0.000 | 0.000 | 0.000 | 0.000 | 0.000 | 0.000 | 176 | 7.01 |
| 28.0 | 0.000 | 0.000 | 0.154 | 0.000 | 0.000 | 0.000 | 0.000 | 0.000 | 0.000 | 587 | 23.3 |
| 28.2 | 0.000 | 0.000 | 0.833 | 0.000 | 0.000 | 0.000 | 0.000 | 0.000 | 0.000 | 1060 | 42 |
| 28.4 | 0.000 | 0.000 | 0.770 | 0.000 | 0.000 | 0.000 | 0.000 | 0.000 | 0.000 | 1030 | 40.8 |
| 28.6 | 0.000 | 0.000 | 0.121 | 0.000 | 0.000 | 0.000 | 0.000 | 0.000 | 0.000 | 540 | 21.5 |
| 28.8 | 0.000 | 0.000 | 0.003 | 0.000 | 0.000 | 0.000 | 0.000 | 0.000 | 0.000 | 154 | 6.11 |

The peaks at 1.5 keV are below. A peak's place in LAK is the energy that has the same share of the electrons above it.

| Phase | Binding energy (eV) | In LAK (eV) | Height (b/eV per atom) | Made of |
| --- | --- | --- | --- | --- |
| KTaO3 | 1.1 ± <0.1 | 1.1 | 124 | O p 48%, Ta d 27%, Ta p 14% |
| KTaO3 | 2.9 ± <0.1 | 2.9 | 312 | Ta d 60%, Ta p 21%, O p 13% |
| KTaO3 | 4.2 ± <0.1 | 4.2 | 337 | Ta d 68%, Ta p 11% |
| KTaO3 | 5.4 ± <0.1 | 5.4 | 308 | Ta d 78%, Ta s 13% |
| KTaO3 | 11.1 ± 0.3 | 11.4 | 1360 | K p 98% |
| KTaO3 | 17.2 ± 0.5 | 17.7 | 756 | O s 87% |
| KTaO3 | 28.3 ± 0.6 | 28.9 | 1120 | K s 100% |

### K2RuO4, a competing phase

In r²SCAN+U, on a 4×3×3 mesh, the highest filled level is at 3.4599 eV. The settings and the last cycles are below, and then, as a sample of VASP's projections, those of the highest filled band of spin up at the first k-point. The atoms are 32 O, 16 K, 8 Ru, in that order.

```
ENCUT = 500
ISMEAR = 0
SIGMA = 0.03
ISPIN = 2
LDAU = True
LDAUL = -1 -1 2
LDAUU = 0.0 0.0 1.8
METAGGA = R2SCAN
LORBIT = 1
RWIGS = 0.85 1.45 1.45

       N       E                     dE             d eps       ncg     rms          rms(c)
DAV:  17    -0.598344474611E+03   -0.19564E-03   -0.63357E-04 23232   0.935E-02    0.613E-02
DAV:  18    -0.598344526782E+03   -0.52172E-04   -0.41535E-05 11664   0.397E-02
   1 F= -.59834453E+03 E0= -.59834453E+03  d E =-.321716E-23  mag=    16.0012

band   240 # energy    3.45992559 # occ.  1.00000000
ion      s     py     pz     px    dxy    dyz    dz2    dxz  x2-y2  fy3x2   fxyz   fyz2    fz3   fxz2   fzx2    fx3    tot
    1  0.000  0.002  0.001  0.000  0.000  0.000  0.000  0.000  0.000  0.000  0.000  0.000  0.000  0.000  0.000  0.000  0.003
    2  0.000  0.002  0.001  0.000  0.000  0.000  0.000  0.000  0.000  0.000  0.000  0.000  0.000  0.000  0.000  0.000  0.003
    3  0.000  0.002  0.001  0.000  0.000  0.000  0.000  0.000  0.000  0.000  0.000  0.000  0.000  0.000  0.000  0.000  0.003
    4  0.000  0.002  0.001  0.000  0.000  0.000  0.000  0.000  0.000  0.000  0.000  0.000  0.000  0.000  0.000  0.000  0.003
    5  0.000  0.002  0.000  0.000  0.000  0.000  0.000  0.000  0.000  0.000  0.000  0.000  0.000  0.000  0.000  0.000  0.002
    6  0.000  0.002  0.000  0.000  0.000  0.000  0.000  0.000  0.000  0.000  0.000  0.000  0.000  0.000  0.000  0.000  0.002
    7  0.000  0.002  0.000  0.000  0.000  0.000  0.000  0.000  0.000  0.000  0.000  0.000  0.000  0.000  0.000  0.000  0.002
    8  0.000  0.002  0.000  0.000  0.000  0.000  0.000  0.000  0.000  0.000  0.000  0.000  0.000  0.000  0.000  0.000  0.002
    9  0.000  0.006  0.000  0.000  0.000  0.000  0.000  0.000  0.000  0.000  0.000  0.000  0.000  0.000  0.000  0.000  0.007
   10  0.000  0.006  0.000  0.000  0.000  0.000  0.000  0.000  0.000  0.000  0.000  0.000  0.000  0.000  0.000  0.000  0.007
   11  0.000  0.006  0.000  0.000  0.000  0.000  0.000  0.000  0.000  0.000  0.000  0.000  0.000  0.000  0.000  0.000  0.007
   12  0.000  0.006  0.000  0.000  0.000  0.000  0.000  0.000  0.000  0.000  0.000  0.000  0.000  0.000  0.000  0.000  0.007
   13  0.000  0.002  0.000  0.000  0.000  0.000  0.000  0.000  0.000  0.000  0.000  0.000  0.000  0.000  0.000  0.000  0.002
   14  0.000  0.002  0.000  0.000  0.000  0.000  0.000  0.000  0.000  0.000  0.000  0.000  0.000  0.000  0.000  0.000  0.002
   15  0.000  0.002  0.000  0.000  0.000  0.000  0.000  0.000  0.000  0.000  0.000  0.000  0.000  0.000  0.000  0.000  0.002
   16  0.000  0.002  0.000  0.000  0.000  0.000  0.000  0.000  0.000  0.000  0.000  0.000  0.000  0.000  0.000  0.000  0.002
   17  0.000  0.005  0.000  0.000  0.000  0.000  0.000  0.000  0.000  0.000  0.000  0.000  0.000  0.000  0.000  0.000  0.005
   18  0.000  0.005  0.000  0.000  0.000  0.000  0.000  0.000  0.000  0.000  0.000  0.000  0.000  0.000  0.000  0.000  0.005
   19  0.000  0.005  0.000  0.000  0.000  0.000  0.000  0.000  0.000  0.000  0.000  0.000  0.000  0.000  0.000  0.000  0.005
   20  0.000  0.005  0.000  0.000  0.000  0.000  0.000  0.000  0.000  0.000  0.000  0.000  0.000  0.000  0.000  0.000  0.005
   21  0.000  0.003  0.001  0.000  0.000  0.000  0.000  0.000  0.000  0.000  0.000  0.000  0.000  0.000  0.000  0.000  0.003
   22  0.000  0.003  0.001  0.000  0.000  0.000  0.000  0.000  0.000  0.000  0.000  0.000  0.000  0.000  0.000  0.000  0.003
   23  0.000  0.003  0.001  0.000  0.000  0.000  0.000  0.000  0.000  0.000  0.000  0.000  0.000  0.000  0.000  0.000  0.003
   24  0.000  0.003  0.001  0.000  0.000  0.000  0.000  0.000  0.000  0.000  0.000  0.000  0.000  0.000  0.000  0.000  0.003
   25  0.000  0.000  0.000  0.041  0.000  0.000  0.000  0.000  0.000  0.000  0.000  0.000  0.000  0.000  0.000  0.000  0.042
   26  0.000  0.000  0.000  0.041  0.000  0.000  0.000  0.000  0.000  0.000  0.000  0.000  0.000  0.000  0.000  0.000  0.042
   27  0.000  0.000  0.000  0.041  0.000  0.000  0.000  0.000  0.000  0.000  0.000  0.000  0.000  0.000  0.000  0.000  0.042
   28  0.000  0.000  0.000  0.041  0.000  0.000  0.000  0.000  0.000  0.000  0.000  0.000  0.000  0.000  0.000  0.000  0.042
   29  0.000  0.000  0.000  0.036  0.000  0.000  0.000  0.000  0.000  0.000  0.000  0.000  0.000  0.000  0.000  0.000  0.036
   30  0.000  0.000  0.000  0.036  0.000  0.000  0.000  0.000  0.000  0.000  0.000  0.000  0.000  0.000  0.000  0.000  0.036
   31  0.000  0.000  0.000  0.036  0.000  0.000  0.000  0.000  0.000  0.000  0.000  0.000  0.000  0.000  0.000  0.000  0.036
   32  0.000  0.000  0.000  0.036  0.000  0.000  0.000  0.000  0.000  0.000  0.000  0.000  0.000  0.000  0.000  0.000  0.036
   33  0.000  0.000  0.000  0.001  0.000  0.000  0.000  0.000  0.000  0.000  0.000  0.000  0.000  0.000  0.000  0.000  0.001
   34  0.000  0.000  0.000  0.001  0.000  0.000  0.000  0.000  0.000  0.000  0.000  0.000  0.000  0.000  0.000  0.000  0.001
   35  0.000  0.000  0.000  0.001  0.000  0.000  0.000  0.000  0.000  0.000  0.000  0.000  0.000  0.000  0.000  0.000  0.001
   36  0.000  0.000  0.000  0.001  0.000  0.000  0.000  0.000  0.000  0.000  0.000  0.000  0.000  0.000  0.000  0.000  0.001
   37  0.000  0.000  0.000  0.001  0.000  0.000  0.000  0.000  0.000  0.000  0.000  0.000  0.000  0.000  0.000  0.000  0.001
   38  0.000  0.000  0.000  0.001  0.000  0.000  0.000  0.000  0.000  0.000  0.000  0.000  0.000  0.000  0.000  0.000  0.001
   39  0.000  0.000  0.000  0.001  0.000  0.000  0.000  0.000  0.000  0.000  0.000  0.000  0.000  0.000  0.000  0.000  0.001
   40  0.000  0.000  0.000  0.001  0.000  0.000  0.000  0.000  0.000  0.000  0.000  0.000  0.000  0.000  0.000  0.000  0.001
   41  0.000  0.000  0.000  0.001  0.000  0.000  0.000  0.000  0.000  0.000  0.000  0.000  0.000  0.000  0.000  0.000  0.001
   42  0.000  0.000  0.000  0.001  0.000  0.000  0.000  0.000  0.000  0.000  0.000  0.000  0.000  0.000  0.000  0.000  0.001
   43  0.000  0.000  0.000  0.001  0.000  0.000  0.000  0.000  0.000  0.000  0.000  0.000  0.000  0.000  0.000  0.000  0.001
   44  0.000  0.000  0.000  0.001  0.000  0.000  0.000  0.000  0.000  0.000  0.000  0.000  0.000  0.000  0.000  0.000  0.001
   45  0.000  0.000  0.000  0.001  0.000  0.000  0.000  0.000  0.000  0.000  0.000  0.000  0.000  0.000  0.000  0.000  0.001
   46  0.000  0.000  0.000  0.001  0.000  0.000  0.000  0.000  0.000  0.000  0.000  0.000  0.000  0.000  0.000  0.000  0.001
   47  0.000  0.000  0.000  0.001  0.000  0.000  0.000  0.000  0.000  0.000  0.000  0.000  0.000  0.000  0.000  0.000  0.001
   48  0.000  0.000  0.000  0.001  0.000  0.000  0.000  0.000  0.000  0.000  0.000  0.000  0.000  0.000  0.000  0.000  0.001
   49  0.000  0.000  0.000  0.000  0.046  0.000  0.000  0.006  0.000  0.000  0.000  0.000  0.000  0.000  0.000  0.000  0.053
   50  0.000  0.000  0.000  0.000  0.046  0.000  0.000  0.006  0.000  0.000  0.000  0.000  0.000  0.000  0.000  0.000  0.053
   51  0.000  0.000  0.000  0.000  0.046  0.000  0.000  0.006  0.000  0.000  0.000  0.000  0.000  0.000  0.000  0.000  0.053
   52  0.000  0.000  0.000  0.000  0.046  0.000  0.000  0.006  0.000  0.000  0.000  0.000  0.000  0.000  0.000  0.000  0.053
   53  0.000  0.000  0.000  0.000  0.041  0.000  0.000  0.005  0.000  0.000  0.000  0.000  0.000  0.000  0.000  0.000  0.046
   54  0.000  0.000  0.000  0.000  0.041  0.000  0.000  0.005  0.000  0.000  0.000  0.000  0.000  0.000  0.000  0.000  0.046
   55  0.000  0.000  0.000  0.000  0.041  0.000  0.000  0.005  0.000  0.000  0.000  0.000  0.000  0.000  0.000  0.000  0.046
   56  0.000  0.000  0.000  0.000  0.041  0.000  0.000  0.005  0.000  0.000  0.000  0.000  0.000  0.000  0.000  0.000  0.046
tot    0.003  0.082  0.008  0.319  0.349  0.002  0.001  0.049  0.001  0.001  0.000  0.001  0.001  0.000  0.000  0.000  0.818
```

In LAK+U, on a 4×3×3 mesh, the highest filled level is at 3.4384 eV. The settings and the last cycles are below, and then, as a sample of VASP's projections, those of the highest filled band of spin up at the first k-point. The atoms are 32 O, 16 K, 8 Ru, in that order.

```
ENCUT = 500
ISMEAR = 0
SIGMA = 0.03
ISPIN = 2
LDAU = True
LDAUL = -1 -1 2
LDAUU = 0.0 0.0 1.8
METAGGA = LAK
LORBIT = 1
RWIGS = 0.85 1.45 1.45

       N       E                     dE             d eps       ncg     rms          rms(c)
DAV:  17    -0.719527817285E+02    0.22685E-03   -0.12482E-03 24472   0.117E-01    0.688E-02
DAV:  18    -0.719527928354E+02   -0.11107E-04   -0.18088E-04 14184   0.665E-02
   1 F= -.71952793E+02 E0= -.71952793E+02  d E =-.141088E-30  mag=    16.0013

band   240 # energy    3.43843997 # occ.  1.00000000
ion      s     py     pz     px    dxy    dyz    dz2    dxz  x2-y2  fy3x2   fxyz   fyz2    fz3   fxz2   fzx2    fx3    tot
    1  0.000  0.002  0.001  0.000  0.000  0.000  0.000  0.000  0.000  0.000  0.000  0.000  0.000  0.000  0.000  0.000  0.003
    2  0.000  0.002  0.001  0.000  0.000  0.000  0.000  0.000  0.000  0.000  0.000  0.000  0.000  0.000  0.000  0.000  0.003
    3  0.000  0.002  0.001  0.000  0.000  0.000  0.000  0.000  0.000  0.000  0.000  0.000  0.000  0.000  0.000  0.000  0.003
    4  0.000  0.002  0.001  0.000  0.000  0.000  0.000  0.000  0.000  0.000  0.000  0.000  0.000  0.000  0.000  0.000  0.003
    5  0.000  0.002  0.000  0.000  0.000  0.000  0.000  0.000  0.000  0.000  0.000  0.000  0.000  0.000  0.000  0.000  0.002
    6  0.000  0.002  0.000  0.000  0.000  0.000  0.000  0.000  0.000  0.000  0.000  0.000  0.000  0.000  0.000  0.000  0.002
    7  0.000  0.002  0.000  0.000  0.000  0.000  0.000  0.000  0.000  0.000  0.000  0.000  0.000  0.000  0.000  0.000  0.002
    8  0.000  0.002  0.000  0.000  0.000  0.000  0.000  0.000  0.000  0.000  0.000  0.000  0.000  0.000  0.000  0.000  0.002
    9  0.000  0.005  0.000  0.000  0.000  0.000  0.000  0.000  0.000  0.000  0.000  0.000  0.000  0.000  0.000  0.000  0.006
   10  0.000  0.005  0.000  0.000  0.000  0.000  0.000  0.000  0.000  0.000  0.000  0.000  0.000  0.000  0.000  0.000  0.006
   11  0.000  0.005  0.000  0.000  0.000  0.000  0.000  0.000  0.000  0.000  0.000  0.000  0.000  0.000  0.000  0.000  0.006
   12  0.000  0.005  0.000  0.000  0.000  0.000  0.000  0.000  0.000  0.000  0.000  0.000  0.000  0.000  0.000  0.000  0.006
   13  0.000  0.002  0.000  0.000  0.000  0.000  0.000  0.000  0.000  0.000  0.000  0.000  0.000  0.000  0.000  0.000  0.002
   14  0.000  0.002  0.000  0.000  0.000  0.000  0.000  0.000  0.000  0.000  0.000  0.000  0.000  0.000  0.000  0.000  0.002
   15  0.000  0.002  0.000  0.000  0.000  0.000  0.000  0.000  0.000  0.000  0.000  0.000  0.000  0.000  0.000  0.000  0.002
   16  0.000  0.002  0.000  0.000  0.000  0.000  0.000  0.000  0.000  0.000  0.000  0.000  0.000  0.000  0.000  0.000  0.002
   17  0.000  0.005  0.000  0.000  0.000  0.000  0.000  0.000  0.000  0.000  0.000  0.000  0.000  0.000  0.000  0.000  0.005
   18  0.000  0.005  0.000  0.000  0.000  0.000  0.000  0.000  0.000  0.000  0.000  0.000  0.000  0.000  0.000  0.000  0.005
   19  0.000  0.005  0.000  0.000  0.000  0.000  0.000  0.000  0.000  0.000  0.000  0.000  0.000  0.000  0.000  0.000  0.005
   20  0.000  0.005  0.000  0.000  0.000  0.000  0.000  0.000  0.000  0.000  0.000  0.000  0.000  0.000  0.000  0.000  0.005
   21  0.000  0.003  0.001  0.000  0.000  0.000  0.000  0.000  0.000  0.000  0.000  0.000  0.000  0.000  0.000  0.000  0.003
   22  0.000  0.003  0.001  0.000  0.000  0.000  0.000  0.000  0.000  0.000  0.000  0.000  0.000  0.000  0.000  0.000  0.003
   23  0.000  0.003  0.001  0.000  0.000  0.000  0.000  0.000  0.000  0.000  0.000  0.000  0.000  0.000  0.000  0.000  0.003
   24  0.000  0.003  0.001  0.000  0.000  0.000  0.000  0.000  0.000  0.000  0.000  0.000  0.000  0.000  0.000  0.000  0.003
   25  0.000  0.000  0.000  0.043  0.000  0.000  0.000  0.000  0.000  0.000  0.000  0.000  0.000  0.000  0.000  0.000  0.043
   26  0.000  0.000  0.000  0.043  0.000  0.000  0.000  0.000  0.000  0.000  0.000  0.000  0.000  0.000  0.000  0.000  0.043
   27  0.000  0.000  0.000  0.043  0.000  0.000  0.000  0.000  0.000  0.000  0.000  0.000  0.000  0.000  0.000  0.000  0.043
   28  0.000  0.000  0.000  0.043  0.000  0.000  0.000  0.000  0.000  0.000  0.000  0.000  0.000  0.000  0.000  0.000  0.043
   29  0.000  0.000  0.000  0.039  0.000  0.000  0.000  0.000  0.000  0.000  0.000  0.000  0.000  0.000  0.000  0.000  0.040
   30  0.000  0.000  0.000  0.039  0.000  0.000  0.000  0.000  0.000  0.000  0.000  0.000  0.000  0.000  0.000  0.000  0.040
   31  0.000  0.000  0.000  0.039  0.000  0.000  0.000  0.000  0.000  0.000  0.000  0.000  0.000  0.000  0.000  0.000  0.040
   32  0.000  0.000  0.000  0.039  0.000  0.000  0.000  0.000  0.000  0.000  0.000  0.000  0.000  0.000  0.000  0.000  0.040
   33  0.000  0.000  0.000  0.001  0.000  0.000  0.000  0.000  0.000  0.000  0.000  0.000  0.000  0.000  0.000  0.000  0.001
   34  0.000  0.000  0.000  0.001  0.000  0.000  0.000  0.000  0.000  0.000  0.000  0.000  0.000  0.000  0.000  0.000  0.001
   35  0.000  0.000  0.000  0.001  0.000  0.000  0.000  0.000  0.000  0.000  0.000  0.000  0.000  0.000  0.000  0.000  0.001
   36  0.000  0.000  0.000  0.001  0.000  0.000  0.000  0.000  0.000  0.000  0.000  0.000  0.000  0.000  0.000  0.000  0.001
   37  0.000  0.000  0.000  0.001  0.000  0.000  0.000  0.000  0.000  0.000  0.000  0.000  0.000  0.000  0.000  0.000  0.001
   38  0.000  0.000  0.000  0.001  0.000  0.000  0.000  0.000  0.000  0.000  0.000  0.000  0.000  0.000  0.000  0.000  0.001
   39  0.000  0.000  0.000  0.001  0.000  0.000  0.000  0.000  0.000  0.000  0.000  0.000  0.000  0.000  0.000  0.000  0.001
   40  0.000  0.000  0.000  0.001  0.000  0.000  0.000  0.000  0.000  0.000  0.000  0.000  0.000  0.000  0.000  0.000  0.001
   41  0.000  0.000  0.000  0.001  0.000  0.000  0.000  0.000  0.000  0.000  0.000  0.000  0.000  0.000  0.000  0.000  0.001
   42  0.000  0.000  0.000  0.001  0.000  0.000  0.000  0.000  0.000  0.000  0.000  0.000  0.000  0.000  0.000  0.000  0.001
   43  0.000  0.000  0.000  0.001  0.000  0.000  0.000  0.000  0.000  0.000  0.000  0.000  0.000  0.000  0.000  0.000  0.001
   44  0.000  0.000  0.000  0.001  0.000  0.000  0.000  0.000  0.000  0.000  0.000  0.000  0.000  0.000  0.000  0.000  0.001
   45  0.000  0.000  0.000  0.001  0.000  0.000  0.000  0.000  0.000  0.000  0.000  0.000  0.000  0.000  0.000  0.000  0.001
   46  0.000  0.000  0.000  0.001  0.000  0.000  0.000  0.000  0.000  0.000  0.000  0.000  0.000  0.000  0.000  0.000  0.001
   47  0.000  0.000  0.000  0.001  0.000  0.000  0.000  0.000  0.000  0.000  0.000  0.000  0.000  0.000  0.000  0.000  0.001
   48  0.000  0.000  0.000  0.001  0.000  0.000  0.000  0.000  0.000  0.000  0.000  0.000  0.000  0.000  0.000  0.000  0.001
   49  0.000  0.000  0.000  0.000  0.043  0.000  0.000  0.006  0.000  0.000  0.000  0.000  0.000  0.000  0.000  0.000  0.049
   50  0.000  0.000  0.000  0.000  0.043  0.000  0.000  0.006  0.000  0.000  0.000  0.000  0.000  0.000  0.000  0.000  0.049
   51  0.000  0.000  0.000  0.000  0.043  0.000  0.000  0.006  0.000  0.000  0.000  0.000  0.000  0.000  0.000  0.000  0.049
   52  0.000  0.000  0.000  0.000  0.043  0.000  0.000  0.006  0.000  0.000  0.000  0.000  0.000  0.000  0.000  0.000  0.049
   53  0.000  0.000  0.000  0.000  0.040  0.000  0.000  0.005  0.000  0.000  0.000  0.000  0.000  0.000  0.000  0.000  0.046
   54  0.000  0.000  0.000  0.000  0.040  0.000  0.000  0.005  0.000  0.000  0.000  0.000  0.000  0.000  0.000  0.000  0.046
   55  0.000  0.000  0.000  0.000  0.040  0.000  0.000  0.005  0.000  0.000  0.000  0.000  0.000  0.000  0.000  0.000  0.046
   56  0.000  0.000  0.000  0.000  0.040  0.000  0.000  0.005  0.000  0.000  0.000  0.000  0.000  0.000  0.000  0.000  0.046
tot    0.003  0.076  0.007  0.339  0.331  0.002  0.001  0.047  0.001  0.001  0.000  0.001  0.001  0.000  0.000  0.000  0.810
```

The filled states of r²SCAN+U, per eV and atom, summed from VASP's projections with a Gaussian of standard deviation 0.15 eV, and the two spectra in barns per eV and atom, are below. Rows with next to no filled states are left out.

| Binding energy (eV) | O s | O p | K s | K p | K d | Ru s | Ru p | Ru d | Ru f | At 1.5 keV | At 6 keV |
| --- | --- | --- | --- | --- | --- | --- | --- | --- | --- | --- | --- |
| -0.2 | 0.000 | 0.006 | 0.000 | 0.000 | 0.000 | 0.000 | 0.000 | 0.006 | 0.000 | 21.5 | 0.216 |
| 0.0 | 0.000 | 0.032 | 0.000 | 0.001 | 0.000 | 0.000 | 0.000 | 0.033 | 0.000 | 53.3 | 0.537 |
| 0.2 | 0.000 | 0.061 | 0.001 | 0.001 | 0.001 | 0.000 | 0.000 | 0.059 | 0.001 | 99.8 | 1.01 |
| 0.4 | 0.000 | 0.134 | 0.001 | 0.002 | 0.002 | 0.000 | 0.001 | 0.098 | 0.003 | 158 | 1.59 |
| 0.6 | 0.000 | 0.280 | 0.001 | 0.003 | 0.003 | 0.000 | 0.002 | 0.163 | 0.007 | 196 | 1.98 |
| 0.8 | 0.000 | 0.296 | 0.001 | 0.003 | 0.004 | 0.000 | 0.002 | 0.127 | 0.009 | 174 | 1.75 |
| 1.0 | 0.000 | 0.285 | 0.001 | 0.003 | 0.003 | 0.000 | 0.003 | 0.038 | 0.013 | 112 | 1.13 |
| 1.2 | 0.000 | 0.297 | 0.001 | 0.003 | 0.003 | 0.000 | 0.003 | 0.007 | 0.012 | 68.4 | 0.718 |
| 1.4 | 0.001 | 0.419 | 0.001 | 0.004 | 0.004 | 0.001 | 0.005 | 0.009 | 0.017 | 60.2 | 0.694 |
| 1.6 | 0.002 | 0.464 | 0.001 | 0.005 | 0.004 | 0.003 | 0.008 | 0.014 | 0.020 | 62.9 | 0.791 |
| 1.8 | 0.002 | 0.337 | 0.001 | 0.004 | 0.003 | 0.003 | 0.005 | 0.012 | 0.015 | 59.2 | 0.789 |
| 2.0 | 0.002 | 0.226 | 0.001 | 0.003 | 0.002 | 0.003 | 0.004 | 0.009 | 0.011 | 57.2 | 0.79 |
| 2.2 | 0.003 | 0.410 | 0.001 | 0.006 | 0.004 | 0.003 | 0.006 | 0.009 | 0.023 | 69.5 | 1.01 |
| 2.4 | 0.003 | 0.596 | 0.002 | 0.009 | 0.006 | 0.004 | 0.013 | 0.010 | 0.034 | 95.1 | 1.58 |
| 2.6 | 0.003 | 0.570 | 0.002 | 0.009 | 0.005 | 0.004 | 0.039 | 0.016 | 0.022 | 127 | 2.45 |
| 2.8 | 0.004 | 0.657 | 0.003 | 0.011 | 0.006 | 0.004 | 0.070 | 0.023 | 0.015 | 150 | 3.15 |
| 3.0 | 0.003 | 0.548 | 0.003 | 0.009 | 0.005 | 0.003 | 0.066 | 0.023 | 0.010 | 143 | 3.09 |
| 3.2 | 0.002 | 0.330 | 0.002 | 0.005 | 0.004 | 0.002 | 0.041 | 0.019 | 0.005 | 111 | 2.41 |
| 3.4 | 0.002 | 0.168 | 0.001 | 0.002 | 0.002 | 0.002 | 0.022 | 0.011 | 0.002 | 84.6 | 1.84 |
| 3.6 | 0.002 | 0.144 | 0.000 | 0.002 | 0.001 | 0.008 | 0.019 | 0.026 | 0.002 | 87 | 1.89 |
| 3.8 | 0.002 | 0.187 | 0.000 | 0.002 | 0.001 | 0.017 | 0.022 | 0.043 | 0.003 | 106 | 2.4 |
| 4.0 | 0.004 | 0.196 | 0.001 | 0.003 | 0.001 | 0.030 | 0.015 | 0.048 | 0.004 | 118 | 2.9 |
| 4.2 | 0.005 | 0.196 | 0.000 | 0.003 | 0.001 | 0.048 | 0.007 | 0.037 | 0.005 | 119 | 3.05 |
| 4.4 | 0.004 | 0.139 | 0.000 | 0.002 | 0.001 | 0.032 | 0.003 | 0.039 | 0.004 | 126 | 2.86 |
| 4.6 | 0.005 | 0.157 | 0.000 | 0.003 | 0.001 | 0.023 | 0.003 | 0.079 | 0.004 | 149 | 2.71 |
| 4.8 | 0.005 | 0.175 | 0.001 | 0.004 | 0.001 | 0.019 | 0.004 | 0.109 | 0.004 | 174 | 2.65 |
| 5.0 | 0.004 | 0.136 | 0.001 | 0.003 | 0.001 | 0.010 | 0.002 | 0.102 | 0.003 | 193 | 2.61 |
| 5.2 | 0.008 | 0.149 | 0.001 | 0.003 | 0.001 | 0.010 | 0.002 | 0.127 | 0.004 | 239 | 2.92 |
| 5.4 | 0.008 | 0.167 | 0.000 | 0.003 | 0.001 | 0.006 | 0.003 | 0.185 | 0.004 | 342 | 3.84 |
| 5.6 | 0.013 | 0.266 | 0.000 | 0.006 | 0.002 | 0.002 | 0.004 | 0.338 | 0.004 | 482 | 5.15 |
| 5.8 | 0.016 | 0.333 | 0.001 | 0.009 | 0.002 | 0.001 | 0.003 | 0.425 | 0.002 | 589 | 6.16 |
| 6.0 | 0.014 | 0.302 | 0.001 | 0.009 | 0.001 | 0.001 | 0.003 | 0.408 | 0.002 | 630 | 6.56 |
| 6.2 | 0.014 | 0.322 | 0.001 | 0.010 | 0.001 | 0.001 | 0.003 | 0.465 | 0.002 | 604 | 6.28 |
| 6.4 | 0.006 | 0.210 | 0.001 | 0.007 | 0.001 | 0.001 | 0.002 | 0.334 | 0.002 | 491 | 5.1 |
| 6.6 | 0.001 | 0.125 | 0.001 | 0.004 | 0.000 | 0.002 | 0.001 | 0.221 | 0.001 | 328 | 3.43 |
| 6.8 | 0.000 | 0.056 | 0.000 | 0.001 | 0.000 | 0.002 | 0.001 | 0.096 | 0.001 | 179 | 1.88 |
| 7.0 | 0.000 | 0.020 | 0.000 | 0.000 | 0.000 | 0.001 | 0.000 | 0.031 | 0.000 | 76.4 | 0.82 |
| 7.2 | 0.000 | 0.004 | 0.000 | 0.000 | 0.000 | 0.000 | 0.000 | 0.006 | 0.000 | 25 | 0.273 |
| 11.8 | 0.000 | 0.000 | 0.000 | 0.001 | 0.000 | 0.000 | 0.000 | 0.000 | 0.000 | 56.5 | 0.663 |
| 12.0 | 0.000 | 0.000 | 0.000 | 0.061 | 0.000 | 0.000 | 0.000 | 0.000 | 0.000 | 267 | 3.14 |
| 12.2 | 0.003 | 0.002 | 0.000 | 0.711 | 0.000 | 0.000 | 0.000 | 0.001 | 0.000 | 739 | 8.68 |
| 12.4 | 0.008 | 0.007 | 0.000 | 1.985 | 0.000 | 0.001 | 0.000 | 0.003 | 0.000 | 1250 | 14.8 |
| 12.6 | 0.010 | 0.007 | 0.000 | 1.946 | 0.000 | 0.001 | 0.001 | 0.004 | 0.000 | 1440 | 16.9 |
| 12.8 | 0.010 | 0.007 | 0.000 | 1.643 | 0.000 | 0.001 | 0.001 | 0.004 | 0.000 | 1240 | 14.6 |
| 13.0 | 0.007 | 0.005 | 0.000 | 1.026 | 0.000 | 0.000 | 0.000 | 0.003 | 0.000 | 847 | 9.99 |
| 13.2 | 0.003 | 0.002 | 0.000 | 0.393 | 0.000 | 0.000 | 0.000 | 0.001 | 0.000 | 438 | 5.17 |
| 13.4 | 0.001 | 0.000 | 0.000 | 0.080 | 0.000 | 0.000 | 0.000 | 0.000 | 0.000 | 164 | 1.93 |
| 13.6 | 0.000 | 0.000 | 0.000 | 0.004 | 0.000 | 0.000 | 0.000 | 0.000 | 0.000 | 41.6 | 0.491 |
| 17.2 | 0.002 | 0.000 | 0.000 | 0.000 | 0.000 | 0.000 | 0.000 | 0.000 | 0.000 | 21.7 | 0.442 |
| 17.4 | 0.034 | 0.000 | 0.000 | 0.000 | 0.000 | 0.000 | 0.002 | 0.000 | 0.001 | 72.1 | 1.46 |
| 17.6 | 0.128 | 0.000 | 0.000 | 0.001 | 0.000 | 0.000 | 0.008 | 0.003 | 0.003 | 159 | 3.17 |
| 17.8 | 0.221 | 0.001 | 0.000 | 0.002 | 0.000 | 0.001 | 0.011 | 0.010 | 0.005 | 262 | 5.14 |
| 18.0 | 0.271 | 0.001 | 0.000 | 0.002 | 0.000 | 0.001 | 0.010 | 0.024 | 0.004 | 381 | 7.37 |
| 18.2 | 0.364 | 0.002 | 0.000 | 0.003 | 0.000 | 0.002 | 0.015 | 0.042 | 0.004 | 554 | 10.7 |
| 18.4 | 0.648 | 0.005 | 0.001 | 0.006 | 0.000 | 0.001 | 0.044 | 0.074 | 0.008 | 748 | 14.6 |
| 18.6 | 0.674 | 0.006 | 0.001 | 0.006 | 0.000 | 0.002 | 0.051 | 0.073 | 0.010 | 846 | 16.7 |
| 18.8 | 0.667 | 0.006 | 0.001 | 0.006 | 0.000 | 0.015 | 0.042 | 0.066 | 0.014 | 801 | 16.2 |
| 19.0 | 0.501 | 0.006 | 0.001 | 0.005 | 0.000 | 0.037 | 0.016 | 0.037 | 0.017 | 648 | 13.6 |
| 19.2 | 0.353 | 0.005 | 0.000 | 0.003 | 0.000 | 0.040 | 0.002 | 0.017 | 0.016 | 448 | 9.74 |
| 19.4 | 0.184 | 0.002 | 0.000 | 0.002 | 0.000 | 0.022 | 0.000 | 0.007 | 0.008 | 251 | 5.61 |
| 19.6 | 0.030 | 0.000 | 0.000 | 0.000 | 0.000 | 0.004 | 0.000 | 0.001 | 0.001 | 101 | 2.29 |
| 19.8 | 0.001 | 0.000 | 0.000 | 0.000 | 0.000 | 0.000 | 0.000 | 0.000 | 0.000 | 25.9 | 0.59 |
| 29.2 | 0.000 | 0.000 | 0.001 | 0.000 | 0.000 | 0.000 | 0.000 | 0.000 | 0.000 | 95.4 | 3.79 |
| 29.4 | 0.000 | 0.000 | 0.064 | 0.000 | 0.000 | 0.000 | 0.000 | 0.000 | 0.000 | 381 | 15.1 |
| 29.6 | 0.000 | 0.000 | 0.496 | 0.000 | 0.000 | 0.000 | 0.000 | 0.000 | 0.000 | 887 | 35.3 |
| 29.8 | 0.000 | 0.000 | 0.859 | 0.000 | 0.000 | 0.000 | 0.000 | 0.000 | 0.000 | 1290 | 51.2 |
| 30.0 | 0.000 | 0.000 | 0.801 | 0.000 | 0.000 | 0.000 | 0.000 | 0.000 | 0.000 | 1240 | 49.4 |
| 30.2 | 0.000 | 0.000 | 0.419 | 0.000 | 0.000 | 0.000 | 0.000 | 0.000 | 0.000 | 806 | 32.1 |
| 30.4 | 0.000 | 0.000 | 0.055 | 0.000 | 0.000 | 0.000 | 0.000 | 0.000 | 0.000 | 333 | 13.3 |
| 30.6 | 0.000 | 0.000 | 0.001 | 0.000 | 0.000 | 0.000 | 0.000 | 0.000 | 0.000 | 82.2 | 3.27 |

The peaks at 1.5 keV are below. A peak's place in LAK is the energy that has the same share of the electrons above it.

| Phase | Binding energy (eV) | In LAK (eV) | Height (b/eV per atom) | Made of |
| --- | --- | --- | --- | --- |
| K2RuO4 | 0.6 ± <0.1 | 0.6 | 196 | Ru d 88% |
| K2RuO4 | 2.9 ± 0.1 | 2.8 | 151 | Ru p 40%, O p 30%, Ru d 19% |
| K2RuO4 | 6.0 ± <0.1 | 6.0 | 630 | Ru d 92% |
| K2RuO4 | 12.6 ± 0.1 | 12.7 | 1440 | K p 99% |
| K2RuO4 | 18.6 ± 0.4 | 19.0 | 846 | O s 82%, Ru d 11% |
| K2RuO4 | 29.9 ± 0.4 | 30.3 | 1330 | K s 100% |

### RuO2, a competing phase

In r²SCAN, on a 12×8×8 mesh, the Fermi level is at 7.2381 eV. The settings and the last cycles are below, and then, as a sample of VASP's projections, those of the highest filled band at the first k-point. The atoms are 4 O, 2 Ru, in that order.

```
ENCUT = 500
ISMEAR = 0
SIGMA = 0.1
METAGGA = R2SCAN
LORBIT = 1
RWIGS = 0.85 1.45

       N       E                     dE             d eps       ncg     rms          rms(c)
DAV:   6    -0.815137790592E+02    0.56057E-05   -0.29063E-04 11220   0.175E-01    0.120E-02
DAV:   7    -0.815137829623E+02   -0.39031E-05   -0.55687E-06  5048   0.345E-02
   1 F= -.81513783E+02 E0= -.81505303E+02  d E =-.169596E-01

band    29 # energy    6.33271480 # occ.  2.00000000
ion      s     py     pz     px    dxy    dyz    dz2    dxz  x2-y2  fy3x2   fxyz   fyz2    fz3   fxz2   fzx2    fx3    tot
    1  0.002  0.012  0.000  0.012  0.001  0.000  0.002  0.000  0.000  0.000  0.000  0.000  0.000  0.000  0.000  0.000  0.029
    2  0.002  0.012  0.000  0.012  0.001  0.000  0.002  0.000  0.000  0.000  0.000  0.000  0.000  0.000  0.000  0.000  0.029
    3  0.002  0.012  0.000  0.012  0.001  0.000  0.002  0.000  0.000  0.000  0.000  0.000  0.000  0.000  0.000  0.000  0.029
    4  0.002  0.012  0.000  0.012  0.001  0.000  0.002  0.000  0.000  0.000  0.000  0.000  0.000  0.000  0.000  0.000  0.029
    5  0.046  0.000  0.000  0.000  0.028  0.000  0.324  0.000  0.000  0.000  0.000  0.000  0.000  0.000  0.000  0.000  0.399
    6  0.046  0.000  0.000  0.000  0.028  0.000  0.324  0.000  0.000  0.000  0.000  0.000  0.000  0.000  0.000  0.000  0.399
tot    0.099  0.048  0.000  0.048  0.060  0.000  0.657  0.000  0.000  0.000  0.000  0.000  0.000  0.000  0.000  0.000  0.912
```

In LAK, on a 12×8×8 mesh, the Fermi level is at 7.4021 eV. The settings and the last cycles are below, and then, as a sample of VASP's projections, those of the highest filled band at the first k-point. The atoms are 4 O, 2 Ru, in that order.

```
ENCUT = 500
ISMEAR = 0
SIGMA = 0.1
METAGGA = LAK
LORBIT = 1
RWIGS = 0.85 1.45

       N       E                     dE             d eps       ncg     rms          rms(c)
DAV:   7     0.125702813957E+02   -0.12557E-04   -0.67388E-06  5780   0.415E-02    0.616E-03
DAV:   8     0.125702785614E+02   -0.28344E-05   -0.35224E-06  4856   0.229E-02
   1 F= 0.12570279E+02 E0= 0.12578069E+02  d E =-.155801E-01

band    29 # energy    6.51633882 # occ.  2.00000000
ion      s     py     pz     px    dxy    dyz    dz2    dxz  x2-y2  fy3x2   fxyz   fyz2    fz3   fxz2   fzx2    fx3    tot
    1  0.001  0.013  0.000  0.013  0.001  0.000  0.002  0.000  0.000  0.000  0.000  0.000  0.000  0.000  0.000  0.000  0.030
    2  0.001  0.013  0.000  0.013  0.001  0.000  0.002  0.000  0.000  0.000  0.000  0.000  0.000  0.000  0.000  0.000  0.030
    3  0.001  0.013  0.000  0.013  0.001  0.000  0.002  0.000  0.000  0.000  0.000  0.000  0.000  0.000  0.000  0.000  0.030
    4  0.001  0.013  0.000  0.013  0.001  0.000  0.002  0.000  0.000  0.000  0.000  0.000  0.000  0.000  0.000  0.000  0.030
    5  0.045  0.000  0.000  0.000  0.032  0.000  0.322  0.000  0.000  0.000  0.000  0.000  0.000  0.000  0.000  0.000  0.399
    6  0.045  0.000  0.000  0.000  0.032  0.000  0.322  0.000  0.000  0.000  0.000  0.000  0.000  0.000  0.000  0.000  0.399
tot    0.096  0.051  0.000  0.051  0.066  0.000  0.651  0.000  0.000  0.000  0.000  0.000  0.000  0.000  0.000  0.000  0.916
```

The filled states of r²SCAN, per eV and atom, summed from VASP's projections with a Gaussian of standard deviation 0.15 eV, and the two spectra in barns per eV and atom, are below. Rows with next to no filled states are left out.

| Binding energy (eV) | O s | O p | O d | Ru s | Ru p | Ru d | Ru f | At 1.5 keV | At 6 keV |
| --- | --- | --- | --- | --- | --- | --- | --- | --- | --- |
| -0.4 | 0.000 | 0.001 | 0.000 | 0.000 | 0.000 | 0.003 | 0.000 | 39.3 | 0.43 |
| -0.2 | 0.000 | 0.015 | 0.000 | 0.000 | 0.002 | 0.044 | 0.001 | 148 | 1.63 |
| 0.0 | 0.000 | 0.071 | 0.002 | 0.002 | 0.008 | 0.214 | 0.005 | 378 | 4.16 |
| 0.2 | 0.001 | 0.134 | 0.004 | 0.006 | 0.015 | 0.471 | 0.010 | 713 | 7.86 |
| 0.4 | 0.002 | 0.169 | 0.006 | 0.014 | 0.018 | 0.777 | 0.012 | 1060 | 11.6 |
| 0.6 | 0.003 | 0.162 | 0.007 | 0.017 | 0.015 | 1.035 | 0.011 | 1260 | 13.7 |
| 0.8 | 0.003 | 0.129 | 0.007 | 0.011 | 0.011 | 0.913 | 0.009 | 1180 | 12.7 |
| 1.0 | 0.002 | 0.090 | 0.006 | 0.006 | 0.007 | 0.588 | 0.007 | 934 | 9.95 |
| 1.2 | 0.001 | 0.065 | 0.005 | 0.004 | 0.005 | 0.493 | 0.005 | 692 | 7.32 |
| 1.4 | 0.001 | 0.038 | 0.004 | 0.003 | 0.003 | 0.358 | 0.003 | 465 | 4.9 |
| 1.6 | 0.000 | 0.011 | 0.001 | 0.001 | 0.001 | 0.121 | 0.001 | 241 | 2.53 |
| 1.8 | 0.000 | 0.008 | 0.000 | 0.000 | 0.000 | 0.014 | 0.000 | 85.2 | 0.892 |
| 2.0 | 0.000 | 0.031 | 0.000 | 0.000 | 0.000 | 0.001 | 0.000 | 23.3 | 0.236 |
| 2.2 | 0.000 | 0.064 | 0.000 | 0.000 | 0.000 | 0.002 | 0.001 | 14 | 0.137 |
| 2.4 | 0.000 | 0.106 | 0.000 | 0.000 | 0.001 | 0.005 | 0.003 | 24.3 | 0.265 |
| 2.6 | 0.001 | 0.199 | 0.000 | 0.001 | 0.004 | 0.013 | 0.009 | 46.7 | 0.553 |
| 2.8 | 0.001 | 0.340 | 0.000 | 0.002 | 0.008 | 0.029 | 0.020 | 77.7 | 0.97 |
| 3.0 | 0.002 | 0.400 | 0.001 | 0.003 | 0.012 | 0.046 | 0.026 | 110 | 1.44 |
| 3.2 | 0.002 | 0.376 | 0.001 | 0.004 | 0.015 | 0.061 | 0.026 | 141 | 1.93 |
| 3.4 | 0.002 | 0.400 | 0.001 | 0.005 | 0.023 | 0.082 | 0.027 | 169 | 2.44 |
| 3.6 | 0.002 | 0.390 | 0.001 | 0.005 | 0.031 | 0.088 | 0.024 | 194 | 2.88 |
| 3.8 | 0.002 | 0.377 | 0.001 | 0.006 | 0.034 | 0.099 | 0.022 | 222 | 3.31 |
| 4.0 | 0.002 | 0.404 | 0.001 | 0.007 | 0.035 | 0.133 | 0.024 | 260 | 3.82 |
| 4.2 | 0.002 | 0.430 | 0.001 | 0.007 | 0.040 | 0.156 | 0.026 | 302 | 4.46 |
| 4.4 | 0.004 | 0.499 | 0.001 | 0.010 | 0.053 | 0.171 | 0.031 | 338 | 5.16 |
| 4.6 | 0.005 | 0.542 | 0.001 | 0.014 | 0.062 | 0.181 | 0.033 | 356 | 5.63 |
| 4.8 | 0.005 | 0.514 | 0.001 | 0.016 | 0.062 | 0.173 | 0.031 | 341 | 5.53 |
| 5.0 | 0.005 | 0.398 | 0.001 | 0.014 | 0.046 | 0.142 | 0.024 | 300 | 4.89 |
| 5.2 | 0.005 | 0.309 | 0.001 | 0.015 | 0.032 | 0.117 | 0.019 | 259 | 4.25 |
| 5.4 | 0.005 | 0.290 | 0.001 | 0.018 | 0.028 | 0.114 | 0.017 | 239 | 3.97 |
| 5.6 | 0.005 | 0.284 | 0.001 | 0.021 | 0.024 | 0.118 | 0.016 | 236 | 4 |
| 5.8 | 0.005 | 0.292 | 0.001 | 0.027 | 0.022 | 0.123 | 0.015 | 234 | 4.07 |
| 6.0 | 0.005 | 0.269 | 0.001 | 0.029 | 0.021 | 0.112 | 0.013 | 219 | 3.91 |
| 6.2 | 0.004 | 0.226 | 0.000 | 0.027 | 0.017 | 0.096 | 0.010 | 192 | 3.41 |
| 6.4 | 0.003 | 0.150 | 0.000 | 0.017 | 0.010 | 0.073 | 0.006 | 181 | 2.95 |
| 6.6 | 0.001 | 0.131 | 0.000 | 0.008 | 0.010 | 0.086 | 0.003 | 252 | 3.57 |
| 6.8 | 0.001 | 0.328 | 0.001 | 0.015 | 0.024 | 0.247 | 0.005 | 435 | 5.78 |
| 7.0 | 0.001 | 0.617 | 0.002 | 0.031 | 0.043 | 0.472 | 0.007 | 609 | 8.05 |
| 7.2 | 0.001 | 0.556 | 0.002 | 0.027 | 0.043 | 0.418 | 0.005 | 630 | 8.43 |
| 7.4 | 0.002 | 0.395 | 0.001 | 0.025 | 0.031 | 0.298 | 0.005 | 533 | 7.31 |
| 7.6 | 0.002 | 0.336 | 0.001 | 0.030 | 0.023 | 0.256 | 0.005 | 415 | 5.9 |
| 7.8 | 0.001 | 0.218 | 0.000 | 0.023 | 0.014 | 0.167 | 0.003 | 302 | 4.45 |
| 8.0 | 0.001 | 0.135 | 0.000 | 0.018 | 0.008 | 0.104 | 0.002 | 213 | 3.24 |
| 8.2 | 0.001 | 0.115 | 0.000 | 0.017 | 0.005 | 0.091 | 0.002 | 162 | 2.5 |
| 8.4 | 0.001 | 0.096 | 0.000 | 0.015 | 0.003 | 0.081 | 0.001 | 130 | 1.99 |
| 8.6 | 0.000 | 0.071 | 0.000 | 0.011 | 0.001 | 0.063 | 0.000 | 92 | 1.38 |
| 8.8 | 0.000 | 0.024 | 0.000 | 0.003 | 0.000 | 0.022 | 0.000 | 48.6 | 0.715 |
| 9.0 | 0.000 | 0.002 | 0.000 | 0.000 | 0.000 | 0.002 | 0.000 | 16.9 | 0.244 |
| 19.0 | 0.001 | 0.000 | 0.000 | 0.000 | 0.000 | 0.000 | 0.000 | 31 | 0.638 |
| 19.2 | 0.031 | 0.000 | 0.000 | 0.000 | 0.003 | 0.001 | 0.002 | 140 | 2.87 |
| 19.4 | 0.222 | 0.000 | 0.000 | 0.000 | 0.019 | 0.007 | 0.011 | 411 | 8.35 |
| 19.6 | 0.694 | 0.001 | 0.000 | 0.002 | 0.057 | 0.037 | 0.027 | 790 | 15.9 |
| 19.8 | 1.027 | 0.001 | 0.000 | 0.005 | 0.076 | 0.076 | 0.033 | 1040 | 20.7 |
| 20.0 | 0.750 | 0.001 | 0.000 | 0.009 | 0.044 | 0.076 | 0.017 | 1030 | 20.5 |
| 20.2 | 0.715 | 0.001 | 0.000 | 0.023 | 0.027 | 0.087 | 0.009 | 914 | 18.3 |
| 20.4 | 0.610 | 0.001 | 0.000 | 0.032 | 0.021 | 0.065 | 0.007 | 739 | 15.1 |
| 20.6 | 0.356 | 0.001 | 0.000 | 0.031 | 0.012 | 0.025 | 0.004 | 515 | 10.9 |
| 20.8 | 0.222 | 0.000 | 0.000 | 0.026 | 0.006 | 0.011 | 0.002 | 320 | 7.08 |
| 21.0 | 0.127 | 0.000 | 0.000 | 0.018 | 0.003 | 0.004 | 0.001 | 185 | 4.26 |
| 21.2 | 0.064 | 0.000 | 0.000 | 0.010 | 0.001 | 0.001 | 0.000 | 96.5 | 2.29 |
| 21.4 | 0.021 | 0.000 | 0.000 | 0.004 | 0.000 | 0.000 | 0.000 | 41.8 | 1.01 |
| 21.6 | 0.003 | 0.000 | 0.000 | 0.000 | 0.000 | 0.000 | 0.000 | 13.4 | 0.329 |

The peaks at 1.5 keV are below. A peak's place in LAK is the energy that has the same share of the electrons above it.

| Phase | Binding energy (eV) | In LAK (eV) | Height (b/eV per atom) | Made of |
| --- | --- | --- | --- | --- |
| RuO2 | 0.6 ± <0.1 | 0.6 | 1260 | Ru d 97% |
| RuO2 | 4.6 ± 0.1 | 4.5 | 356 | Ru d 67%, Ru p 17%, O p 12% |
| RuO2 | 7.1 ± 0.1 | 7.0 | 641 | Ru d 84% |
| RuO2 | 19.9 ± 0.5 | 20.4 | 1060 | O s 85% |

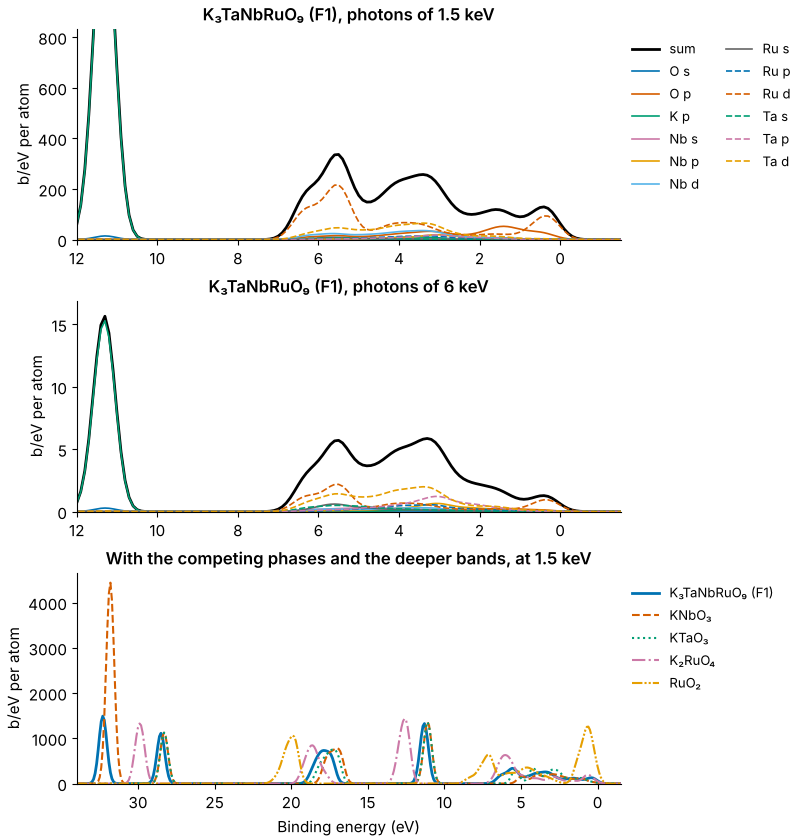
The valence photoemission of K3TaNbRuO9 (F1) in r²SCAN+U (with no U in RuO2) without spin–orbit coupling, by orbital at two photon energies, and beside its competing phases. Each crystal's energies are counted from its own valence top, or Fermi level if it has no gap, and lines are drawn 0.6 eV wide. The first two panels are scaled to the upper band, so a deeper peak may run off them.


Each is the whole time from the start to the converged result. Like runs can differ several times over from one machine to another.

```
```

